# Simulated properties of Cs8Sr2Mn2HgPb3Br24, polymorph F3

The nominal charges in Cs8Sr2Mn2HgPb3Br24 are Cs +1, Sr +2, Mn +2, Hg +2, Pb +2 and Br -1. A structure search gave the polymorphs and their orderings their names. “The learned potential” is the interatomic potential of that search. Our DFT code, like VASP, is a plane-wave DFT code. r²SCAN+EpsX is a hybrid whose share of exact exchange is set by the crystal's calculated ε∞. These logs supplement a report on the compound, whose other calculations supply the inputs that aren't derived here.

F3-199, an ordering of polymorph F3, as relaxed in r²SCAN+rVV10 with no U, in fractional coordinates:
P1; a 8.899, b 10.609, c 17.083, α 84.3, β 75.0, γ 65.4
Cs 0.074 0.428 0.172
Cs 0.422 0.589 0.826
Cs 0.757 0.931 0.326
Cs 0.747 0.089 0.667
Cs 0.581 0.425 0.173
Cs 0.912 0.598 0.826
Cs 0.243 0.928 0.324
Cs 0.248 0.096 0.663
Sr 0.317 0.171 0.938
Sr 0.268 0.667 0.559
Mn 0.732 0.345 0.443
Mn 0.179 0.839 0.059
Hg 0.759 0.677 0.548
Pb 0.673 0.850 0.063
Pb 0.827 0.165 0.936
Pb 0.236 0.344 0.435
Br 0.021 0.180 0.494
Br 0.457 0.852 0.492
Br 0.517 0.684 0.003
Br 0.943 0.357 0.998
Br 0.609 0.467 0.592
Br 0.881 0.540 0.401
Br 0.201 0.957 0.901
Br 0.278 0.032 0.105
Br 0.864 0.233 0.302
Br 0.627 0.792 0.694
Br 0.665 0.713 0.214
Br 0.834 0.305 0.784
Br 0.553 0.186 0.496
Br 0.958 0.835 0.492
Br 0.052 0.682 0.001
Br 0.457 0.339 0.005
Br 0.073 0.480 0.605
Br 0.441 0.529 0.392
Br 0.688 0.972 0.883
Br 0.847 0.027 0.108
Br 0.385 0.203 0.278
Br 0.118 0.813 0.716
Br 0.170 0.718 0.198
Br 0.328 0.312 0.780
Cs has 9 Br at 3.57–4.17 Å; Sr has 6 Br at 2.94–3.09 Å; Mn has 6 Br at 2.56–2.85 Å; Hg has 6 Br at 2.64–3.04 Å; Pb has 6 Br at 2.84–3.21 Å.
By those neighbours, the Cs polyhedra share corners, edges and faces with one another and form a three-dimensional network; no two Sr share an anion; no two Mn share an anion; no two Hg share an anion; the Pb polyhedra share edges with one another and form isolated groups. All the bonds between cations and anions together form a three-dimensional network.

F3-105, an ordering of polymorph F3, as relaxed in r²SCAN+rVV10 with no U, in fractional coordinates:
P1; a 8.944, b 10.662, c 17.026, α 84.7, β 74.8, γ 65.3
Cs 0.485 0.432 0.838
Cs 0.996 0.580 0.169
Cs 0.317 0.922 0.679
Cs 0.163 0.088 0.322
Cs 0.993 0.439 0.833
Cs 0.496 0.591 0.168
Cs 0.829 0.922 0.678
Cs 0.671 0.086 0.323
Sr 0.470 0.860 0.946
Sr 0.072 0.663 0.439
Mn 0.986 0.849 0.957
Mn 0.007 0.172 0.058
Hg 0.514 0.185 0.051
Pb 0.915 0.343 0.567
Pb 0.572 0.663 0.438
Pb 0.425 0.333 0.565
Br 0.798 0.159 0.500
Br 0.696 0.840 0.506
Br 0.793 0.702 0.007
Br 0.726 0.344 0.001
Br 0.953 0.463 0.385
Br 0.533 0.540 0.619
Br 0.853 0.989 0.097
Br 0.666 0.052 0.911
Br 0.906 0.213 0.721
Br 0.579 0.804 0.286
Br 0.624 0.712 0.787
Br 0.870 0.294 0.199
Br 0.285 0.162 0.500
Br 0.205 0.842 0.503
Br 0.267 0.681 0.004
Br 0.192 0.324 0.999
Br 0.444 0.462 0.386
Br 0.053 0.544 0.613
Br 0.292 0.996 0.109
Br 0.127 0.040 0.907
Br 0.412 0.203 0.722
Br 0.078 0.802 0.283
Br 0.095 0.741 0.813
Br 0.384 0.288 0.196
Cs has 9 Br at 3.56–4.16 Å; Sr has 6 Br at 2.93–3.14 Å; Mn has 6 Br at 2.57–3.04 Å; Hg has 4 Br at 2.56–2.97 Å; Pb has 6 Br at 2.85–3.23 Å.
By those neighbours, the Cs polyhedra share corners, edges and faces with one another and form a three-dimensional network; no two Sr share an anion; the Mn polyhedra share edges with one another and form isolated groups; no two Hg share an anion; the Pb polyhedra share edges with one another and form chains. All the bonds between cations and anions together form a three-dimensional network.

F3-21, an ordering of polymorph F3, as relaxed in r²SCAN+rVV10 with no U, in fractional coordinates:
P1; a 8.921, b 10.618, c 17.045, α 84.5, β 75.0, γ 65.3
Cs 0.492 0.420 0.834
Cs 0.990 0.589 0.172
Cs 0.320 0.932 0.679
Cs 0.153 0.098 0.330
Cs 0.000 0.429 0.832
Cs 0.496 0.590 0.171
Cs 0.820 0.928 0.678
Cs 0.667 0.090 0.330
Sr 0.560 0.673 0.443
Sr 0.071 0.666 0.443
Mn 0.012 0.174 0.055
Mn 0.421 0.342 0.563
Hg 0.982 0.845 0.949
Pb 0.479 0.845 0.938
Pb 0.505 0.167 0.063
Pb 0.913 0.349 0.569
Br 0.760 0.184 0.508
Br 0.698 0.840 0.512
Br 0.784 0.683 0.006
Br 0.725 0.332 0.002
Br 0.934 0.475 0.391
Br 0.519 0.532 0.610
Br 0.867 0.975 0.095
Br 0.665 0.038 0.890
Br 0.909 0.211 0.720
Br 0.571 0.815 0.284
Br 0.631 0.698 0.782
Br 0.874 0.288 0.197
Br 0.294 0.186 0.506
Br 0.189 0.859 0.506
Br 0.290 0.663 0.004
Br 0.190 0.334 0.004
Br 0.442 0.461 0.405
Br 0.087 0.531 0.611
Br 0.294 0.991 0.107
Br 0.141 0.053 0.903
Br 0.411 0.224 0.702
Br 0.079 0.806 0.286
Br 0.113 0.728 0.805
Br 0.362 0.309 0.219
Cs has 9 Br at 3.56–4.06 Å; Sr has 6 Br at 2.93–3.10 Å; Mn has 6 Br at 2.57–2.87 Å; Hg has 6 Br at 2.61–3.07 Å; Pb has 6 Br at 2.84–3.20 Å.
By those neighbours, the Cs polyhedra share corners, edges and faces with one another and form a three-dimensional network; the Sr polyhedra share edges with one another and form chains; no two Mn share an anion; no two Hg share an anion; the Pb polyhedra share edges with one another and form isolated groups. All the bonds between cations and anions together form a three-dimensional network.

F3-1, one ordering of polymorph F3, as relaxed in r²SCAN+rVV10 with no U, in fractional coordinates:
P1; a 8.951, b 10.648, c 17.027, α 84.6, β 74.8, γ 65.2
Cs 0.920 0.582 0.320
Cs 0.243 0.923 0.834
Cs 0.587 0.413 0.673
Cs 0.254 0.081 0.165
Cs 0.429 0.578 0.319
Cs 0.752 0.927 0.831
Cs 0.074 0.415 0.676
Cs 0.754 0.071 0.165
Sr 0.179 0.829 0.562
Sr 0.227 0.352 0.943
Mn 0.766 0.661 0.056
Mn 0.744 0.339 0.954
Hg 0.275 0.677 0.048
Pb 0.674 0.840 0.563
Pb 0.826 0.159 0.435
Pb 0.329 0.160 0.433
Br 0.554 0.658 0.496
Br 0.811 0.034 0.614
Br 0.426 0.542 0.909
Br 0.708 0.958 0.379
Br 0.836 0.291 0.282
Br 0.852 0.232 0.811
Br 0.663 0.706 0.716
Br 0.483 0.835 0.999
Br 0.960 0.337 0.497
Br 0.026 0.171 0.001
Br 0.628 0.785 0.196
Br 0.048 0.484 0.107
Br 0.041 0.658 0.495
Br 0.291 0.035 0.613
Br 0.882 0.531 0.905
Br 0.202 0.953 0.386
Br 0.336 0.298 0.280
Br 0.381 0.204 0.785
Br 0.171 0.690 0.721
Br 0.952 0.812 0.997
Br 0.453 0.339 0.500
Br 0.550 0.192 0.004
Br 0.141 0.779 0.193
Br 0.611 0.477 0.095
Cs has 9 Br at 3.55–4.12 Å; Sr has 6 Br at 2.94–3.14 Å; Mn has 6 Br at 2.57–3.01 Å; Hg has 4 Br at 2.56–2.97 Å; Pb has 6 Br at 2.85–3.24 Å.
By those neighbours, the Cs polyhedra share corners, edges and faces with one another and form a three-dimensional network; no two Sr share an anion; the Mn polyhedra share edges with one another and form isolated groups; no two Hg share an anion; the Pb polyhedra share edges with one another and form chains. All the bonds between cations and anions together form a three-dimensional network.

A calculation below may use another cell or other axes, or relax the structure again.

## Magnetism of Cs8Sr2Mn2HgPb3Br24, polymorph F3

These runs look for the magnetic ground state. They fix a Hubbard U, try several fillings of the open shells, and go on to compare spin orders where there are any to compare.

Starting structure, polymorph F3 (state F1-1), as r²SCAN+rVV10 relaxed it
atoms  volume (Å³ an atom)
40     35.532

Our DFT code, linear response in r²SCAN+U, polymorph F3, in a first state, with U in = Mn 4.0 eV, cell repeated 1×1×1
Crystal: 40 atoms, lattice volume = 1421.263 Å³
Mn (atom 0 and its equivalents): n₀ = 5.1902, χ₀ = -0.0506 eV⁻¹, χ = -0.0448 eV⁻¹, U = 2.540 eV
Mn (atom 1 and its equivalents): n₀ = 5.1930, χ₀ = -0.0512 eV⁻¹, χ = -0.0453 eV⁻¹, U = 2.566 eV

Our DFT code, linear response in r²SCAN+U, polymorph F3, in the lowest state of the search below, with U in = Mn 2.55 eV, cell repeated 1×1×1
Crystal: 40 atoms, lattice volume = 1421.263 Å³
Mn (atom 0 and its equivalents): n₀ = 5.2212, χ₀ = -0.0627 eV⁻¹, χ = -0.0535 eV⁻¹, U = 2.749 eV
Mn (atom 1 and its equivalents): n₀ = 5.2240, χ₀ = -0.0634 eV⁻¹, χ = -0.0539 eV⁻¹, U = 2.769 eV

U by element, polymorph F3. The U used comes from the state before the last search, as the mean over that element's sites, and the last column is how far it moves when recalculated in that search's lowest state
element  U used (eV)  from             change (eV)
Mn       2.55         linear response  0.21

Occupation-matrix control in r²SCAN+U, polymorph F3, Mn with 5 electrons: 5 of 5 starts converged (the shell has 1 high-spin filling), and the lowest 5 are listed
start                        above lowest (eV an ion)  gap (eV)  moments (μB)
↑ z2 xz yz x2-y2 xy, ↓ none  0.0000                    2.49      Mn +4.54,+4.53
↑ xz yz xy, ↓ xz yz          2.4556                    2.63      Mn -0.94,+0.94
↑ xz yz xy, ↓ yz xy          2.4580                    2.62      Mn +0.94,+0.94
↑ xz yz x2-y2 xy, ↓ xz       2.4752                    1.05      Mn +2.87,+2.88
↑ xz yz x2-y2 xy, ↓ yz       2.4958                    1.00      Mn +2.87,+2.88

Our DFT code, U-ramping in r²SCAN+U, polymorph F3 (some columns)
ramp step   1: up U = 0.0000 eV  F+E_penalty+E_count = -177091.39191249 eV  (n_scf = 24, accepted)
ramp step   2: up U = 0.2500 eV  F+E_penalty+E_count = -177091.31999661 eV  (n_scf = 9, accepted)
ramp step   3: up U = 0.5000 eV  F+E_penalty+E_count = -177091.24975995 eV  (n_scf = 9, accepted)
ramp step   4: up U = 1.0000 eV  F+E_penalty+E_count = -177091.11417504 eV  (n_scf = 11, accepted)
ramp step   5: up U = 1.5000 eV  F+E_penalty+E_count = -177090.98486775 eV  (n_scf = 10, accepted)
ramp step   6: up U = 2.2500 eV  F+E_penalty+E_count = -177090.80207002 eV  (n_scf = 11, accepted)
ramp step   7: up U = 2.5500 eV  F+E_penalty+E_count = -177090.73252677 eV  (n_scf = 9, accepted)

The routes to the ground state at that U, polymorph F3. Each is named for its start, which the run is free to leave. The fillings tried have the nominal charge's count of electrons, or one within an electron of it. Where none of them beat the state that the search began with, an element's lowest filling is that state's
route                          E (eV)         gap (eV)  moments (μB)
lowest of all                  -177090.73253  2.492     Mn +4.54,+4.53
each element's lowest filling  -177090.73252  2.492     Mn +4.54,+4.53
Our code's search              -177090.73253  2.491     Mn +4.54,+4.53
U-ramping                      -177090.73253  2.492     Mn +4.54,+4.53

The state that goes on, after relaxation of the cell and atoms in r²SCAN+U+D4, polymorph F3
state      atoms  volume (Å³ an atom)  space group  E (eV)         gap (eV)  moments (μB)
filling 1  40     36.415               P1           -177093.88925  2.56      Mn +4.56,+4.55

The primitive cell to which the supercells and wavevectors below refer, and its spins, polymorph F3
a =   9.0072  -0.0017  -0.0028  (Å; length 9.007)
b =   4.4951   9.7570   0.0093  (Å; length 10.743)
c =   0.0211   0.3023  16.5732  (Å; length 16.576)
element  fractional position   moment (μB)
Mn       0.2099 0.3380 0.5567  +4.56
Mn       0.2804 0.6614 0.4560  +4.55

Collinear spin orders in r²SCAN+U, polymorph F3: the lowest 10 of 10, each against parallel spins in its own supercell (rows of the matrix on the primitive cell)
supercell    spins  above parallel (meV a primitive cell)  gap (eV)
101/010/002  uudd   -0.201                                 2.58
101/011/002  uudd   -0.107                                 2.58
100/011/002  uudd   -0.086                                 2.57
101/010/002  uuud   1.177                                  2.56
100/011/002  uuud   1.202                                  2.56
100/010/002  uuud   1.206                                  2.56
100/010/001  ud     2.413                                  2.58
101/011/002  uddu   2.444                                  2.62
100/011/002  uddu   2.488                                  2.61
101/010/002  uddu   2.533                                  2.62

The order that is called the lowest from here on, polymorph F3
uudd in 101/010/002

Heisenberg fit, E = −Σ J s·s′ over pairs of unit spins within 13.5 Å, polymorph F3: 10 orders, rms energy 1.695 meV, rms miss of an order that is left out 0.007 meV
pair   distance (Å)  pairs a cell  J (meV)         error (meV)
Mn–Mn  4.11–4.11     1             1.284           0.001
Mn–Mn  7.25–7.25     1             0.003           0.001
Mn–Mn  7.77–7.77     1             -0.035          0.009
Mn–Mn  9.01–9.01     2             -0.009          0.001
Mn–Mn  9.51–9.51     1             not determined
Mn–Mn  10.74–10.75   4             -0.001          0.000
Mn–Mn  11.65–11.65   1             not determined
Mn–Mn  13.21–13.21   1             not determined
Mn–Mn  13.31–13.31   1             not determined

Our DFT code, HSE06, polymorph F3, the lowest order, run in supercell 101/010/002
Crystal: 80 atoms, lattice volume = 2913.206 Å³
Magnetization: 0.0000 μB (352.0000 up, 352.0000 down)
Absolute magnetization: 20.1399 μB (∫|ρ↑−ρ↓|, with the PAW one-centre terms)
E sigma→0 (E₀):  -353491.276872 eV

Our DFT code, HSE06, polymorph F3, a rival (uu in 100/010/001), run in supercell 101/010/002
Crystal: 80 atoms, lattice volume = 2913.206 Å³
Magnetization: 20.0000 μB (362.0000 up, 342.0000 down)
Absolute magnetization: 20.1720 μB (∫|ρ↑−ρ↓|, with the PAW one-centre terms)
E sigma→0 (E₀):  -353491.276532 eV

Classical Monte Carlo on the fitted couplings, without anisotropy, polymorph F3. Those that aren't determined keep the damped fit's own values. The order parameter m is the root of the spins' share in their strongest wavevector, and the other columns are the largest cell's. χ is from the net moment's mean square with nothing subtracted, so in a cell with a net moment it grows with the cell
T (K)  m, 384 spins  m, 1440 spins  m, 3584 spins  C (k_B a spin)  χ (μB/T a spin)  net moment / saturation  wavevector
0.107  0.708         0.623          0.673          0.92            4.13             0.005                    0.5 0 0.25
0.142  0.679         0.540          0.520          1.32            4.29             0.006                    0.5 0 0.25
0.189  0.705         0.594          0.531          0.94            4.6              0.007                    0.5 0 0.25
0.251  0.621         0.524          0.492          0.94            4.51             0.008                    0.5 0 0.125
0.333  0.562         0.457          0.364          1.11            4.69             0.009                    0.5 0 0.125
0.442  0.482         0.359          0.291          1.05            4.9              0.011                    0.5 0 0.125
0.587  0.369         0.211          0.140          1.01            4.53             0.012                    0.5 0 0.375
0.778  0.236         0.141          0.096          0.83            4.91             0.014                    0.5 0 0.25

Peaks in that Monte Carlo, polymorph F3
spins  peak of m's variance (K)  maximum of smoothed C (K)  its height (k_B a spin)
384    0.14                      0.412                      1.30
1440   0.38                      0.412                      1.24
3584   0.28                      0.384                      1.33
peak of m's variance for 8 sets of couplings drawn from the fit's errors, each cooled through half as many temperatures, 384 spins (K): 0.19, 0.48, 0.26, 0.2, 0.46, 0.51, 0.41, 0.19
their standard deviation (K): 0.14
m at the lowest temperature (0.107 K), from the smallest cell to the largest: 0.708, 0.623, 0.673
the largest cell's strongest wavevector at the 14 temperatures below the peak: 0.5 0 0.25 at 10; 0.5 0 0.125 at 2; 0.5 0 0.375 at 1; 0.5 0 0.5 at 1
its highest m there: 0.673, too low to establish an order with one wavevector

The lowest order after its own relaxation in r²SCAN+U+D4, polymorph F3. A supercell has its own k-mesh, so this energy doesn't compare with the primitive cell's
state         atoms  volume (Å³ an atom)  space group  E (eV)         gap (eV)  moments (μB)
lowest order  80     36.415               P1           -354187.78684  2.595     Mn +4.56,+4.55,-4.56,-4.55



Our DFT code, the lowest of the runs with spin–orbit coupling, polymorph F3. Fully relativistic potentials give this energy a zero of its own
Magnetization: |M| = 0.0000 μB,  M = (+0.0000, -0.0000, -0.0000) μB
E sigma→0 (E₀):  -353538.114348 eV
--- Hubbard shell moments (per corrected site; Tr N in electrons; μ in μ_B) ---
  shell 0 (Mn): Tr N=5.2119  μ_S=(-1.5290, +4.0473, +2.0034)  μ_L=(-0.0022, +0.0069, +0.0035)  μ=(-1.5312, +4.0542, +2.0069)
  shell 1 (Mn): Tr N=5.2141  μ_S=(-1.5276, +4.0436, +2.0016)  μ_L=(-0.0028, +0.0075, +0.0036)  μ=(-1.5304, +4.0511, +2.0051)
  shell 2 (Mn): Tr N=5.2119  μ_S=(+1.5290, -4.0473, -2.0034)  μ_L=(+0.0022, -0.0069, -0.0035)  μ=(+1.5312, -4.0542, -2.0069)
  shell 3 (Mn): Tr N=5.2141  μ_S=(+1.5276, -4.0436, -2.0016)  μ_L=(+0.0028, -0.0075, -0.0036)  μ=(+1.5304, -4.0511, -2.0051)

Our DFT code, high-frequency dielectric tensor by linear response in HSE06, polymorph F3, and the hybrid's share of exact exchange
  3.398   -0.003    0.002
 -0.003    3.200   -0.006
  0.002   -0.006    3.219
3 / trace = 3 / 9.817 = 0.306
Our DFT code warned that the k-mesh looks too coarse for this response.

On the structure relaxed in r2SCAN+EpsX+D4, polymorph F3 (80 atoms, P1, 35.941 Å³ an atom). The gaps are between the points of a coarse k-mesh, and so are upper limits
method and order                E (eV)         gap (eV)  net moment (μB)  moments (μB)
r2SCAN+EpsX+D4, lowest order    -354137.24875  4.779     0.0              Mn +4.59,+4.58,-4.59,-4.58
r2SCAN+EpsX+D4, parallel spins  -354137.24854  4.75      20.0             Mn +4.59,+4.58,+4.59,+4.58
HSE06+D4, lowest order          -353507.61436  3.329     0.0              Mn +4.53,+4.52,-4.53,-4.52

The lowest order's own cell after that relaxation, and its moments over 0.3 μB, polymorph F3
a =   4.4866   9.6996   0.0159  (Å; length 10.687)
b = -13.4834   9.6983   0.0135  (Å; length 16.609)
c =  -8.9566   0.3078  16.4959  (Å; length 18.773)
element  fractional position   moment (μB)
Mn       0.2208 0.1166 0.5569  +4.59
Mn       0.5289 0.1326 0.4563  +4.58
Mn       0.7208 0.6166 0.5569  -4.59
Mn       0.0289 0.6326 0.4563  -4.58

### Limits

An order is the lowest only among the collinear ones that were tried, and on the one state of the open shells that they started from. Any temperature is for classical spins with fitted couplings. For an open f shell that isn't half filled, those leave out the shell's large anisotropy, and the temperature is no prediction.

## Charges and bonding of Cs8Sr2Mn2HgPb3Br24 in polymorph F3

Values are weighted means over 3 orderings of this polymorph, ordering F3-199 (P1) (58%), ordering F3-105 (P1) (23%) and ordering F3-21 (P1) (14%), which together stand for 95% of its weight at 300 K. Each one's share includes the orderings that it stands for, which have no DFT of their own.

Bader's analysis divides space at the surfaces across which the electron density has no gradient, so that each nucleus has a basin. The basins were found in the density of all electrons, rebuilt from the projector-augmented waves, with the weights of Yu and Trinkle in critic2. The smooth valence density was then added up in them, since a grid can't resolve the cusps at the nuclei.

### Ordering F3-199 (P1)

The cell has 40 atoms, and these vectors in Å, which fix the axes x, y and z and all fractional coordinates: a₁ = (8.8985, -0.0143, -0.0015); a₂ = (4.4252, 9.6419, -0.0086); a₃ = (4.4368, -0.1575, 16.4958). The density is that of r²SCAN+rVV10 in VASP at 600 eV, on a 2×2×1 mesh of k-points, and is tabulated on a grid of 150×180×288 points. A Hubbard U − J of 1.7 eV on the d shell of Mn is added, as calculated in VASP for this composition, chosen within the range tried to match HSE06's moment, and the structure is kept as it was relaxed, without a U and with the relaxation's own spins. The spins are parallel, as in the relaxation, which need not be the lowest order.

```
       N       E                     dE             d eps       ncg     rms          rms(c)
DAV:   1     0.528922470931E+04    0.52892E+04   -0.15439E+05  3840   0.173E+03
DAV:   2     0.288438164910E+03   -0.50008E+04   -0.48202E+04  5805   0.679E+02
DAV:   3    -0.839130788813E+03   -0.11276E+04   -0.10817E+04  6765   0.341E+02
DAV:   4    -0.967906058539E+03   -0.12878E+03   -0.12670E+03  6885   0.114E+02
DAV:   5    -0.977408645582E+03   -0.95026E+01   -0.94016E+01  6585   0.338E+01
DAV:   6    -0.978377110673E+03   -0.96847E+00   -0.96031E+00  6120   0.109E+01    0.386E+01
DAV:   7    -0.878002303449E+03    0.10037E+03   -0.71949E+01  6135   0.576E+01    0.213E+01
DAV:   8    -0.877425934607E+03    0.57637E+00   -0.65130E+00  7095   0.150E+01    0.176E+01
DAV:   9    -0.875685231494E+03    0.17407E+01   -0.80772E+00  6405   0.135E+01    0.111E+01
DAV:  10    -0.876091099104E+03   -0.40587E+00   -0.43598E+00  6105   0.590E+00    0.740E+00
DAV:  11    -0.876224355187E+03   -0.13326E+00   -0.48697E-01  6615   0.318E+00    0.564E+00
DAV:  12    -0.876099972093E+03    0.12438E+00   -0.42530E-01  6390   0.314E+00    0.208E+00
DAV:  13    -0.876091435139E+03    0.85370E-02   -0.18850E-01  6360   0.112E+00    0.629E-01
DAV:  14    -0.876092170559E+03   -0.73542E-03   -0.13981E-02  6540   0.499E-01    0.359E-01
DAV:  15    -0.876092908807E+03   -0.73825E-03   -0.29654E-03  6645   0.363E-01    0.183E-01
DAV:  16    -0.876093424767E+03   -0.51596E-03   -0.30467E-03  6285   0.186E-01    0.104E-01
DAV:  17    -0.876093560586E+03   -0.13582E-03   -0.89358E-04  6015   0.138E-01    0.705E-02
DAV:  18    -0.876093552881E+03    0.77052E-05   -0.25288E-04  6420   0.752E-02    0.511E-02
DAV:  19    -0.876093539639E+03    0.13243E-04   -0.58820E-05  4320   0.400E-02    0.228E-02
DAV:  20    -0.876093523258E+03    0.16380E-04   -0.18506E-05  3135   0.342E-02    0.147E-02
DAV:  21    -0.876093523244E+03    0.14625E-07   -0.16467E-05  2865   0.380E-02
   1 F= -.87609352E+03 E0= -.87609352E+03  d E =-.455041-112  mag=     9.9998
```

This is critic2's table, with the atoms in order of atomic number. Volumes are in bohr³, each of 0.14818 Å³. The last column has the valence electrons in each basin, and the columns cp, ncp and mult, which label the sites, aren't used. Nor are Pop and Lap, the sums of the whole density and its Laplacian, which the cusps spoil.

```
* Integrated atomic properties
# Integrable properties 1 to 4
# Id   cp   ncp   Name  Z   mult     Volume            Pop             Lap          electrons
  1    1    1      Mn   25  --   8.58554934E+01  2.37912708E+01  4.03510869E-01  1.36470064E+01
  2    2    2      Mn   25  --   8.62064842E+01  2.64812994E+01  1.86045245E+00  1.36439025E+01
  3    3    3      Br   35  --   2.55503740E+02  3.44346351E+01  9.12786877E-01  7.69846657E+00
  4    4    4      Br   35  --   2.65213630E+02  3.43575320E+01  4.02134789E+00  7.69312950E+00
  5    5    5      Br   35  --   2.56576244E+02  3.49203981E+01  1.29166854E+00  7.69818326E+00
  6    6    6      Br   35  --   2.70718067E+02  3.43398636E+01 -3.52183545E-01  7.73181851E+00
  7    7    7      Br   35  --   2.54650189E+02  3.47917710E+01 -4.67176095E-01  7.68296138E+00
  8    8    8      Br   35  --   2.47460591E+02  3.43606612E+01 -8.90626256E-01  7.56873144E+00
  9    9    9      Br   35  --   2.62661138E+02  3.48110631E+01  5.26960923E-01  7.72102861E+00
  10   10   10     Br   35  --   2.61043327E+02  3.45126487E+01  3.73561540E-01  7.72612086E+00
  11   11   11     Br   35  --   2.70392036E+02  3.54293930E+01  3.41168489E+00  7.74342616E+00
  12   12   12     Br   35  --   2.73266395E+02  3.53836527E+01  1.75534719E+01  7.56702418E+00
  13   13   13     Br   35  --   2.73800811E+02  3.50094520E+01 -9.11970000E-03  7.68021435E+00
  14   14   14     Br   35  --   2.80869275E+02  3.72547443E+01  2.43546318E+00  7.69469895E+00
  15   15   15     Br   35  --   2.55473904E+02  3.46965139E+01  1.16836318E+00  7.69629172E+00
  16   16   16     Br   35  --   2.64359199E+02  3.44811630E+01 -1.60948299E+00  7.67749282E+00
  17   17   17     Br   35  --   2.59561104E+02  3.46739986E+01 -7.75920743E-01  7.69827603E+00
  18   18   18     Br   35  --   2.73554253E+02  3.44353075E+01 -2.65994503E-01  7.73013692E+00
  19   19   19     Br   35  --   2.60526482E+02  3.58489409E+01 -1.76885611E+00  7.67381284E+00
  20   20   20     Br   35  --   2.61261287E+02  3.54601685E+01 -2.40565485E+00  7.72240793E+00
  21   21   21     Br   35  --   2.66376339E+02  3.50824473E+01 -1.30719585E+00  7.71167440E+00
  22   22   22     Br   35  --   2.55341118E+02  3.78773712E+01 -6.17463481E+00  7.67800917E+00
  23   23   23     Br   35  --   2.85311942E+02  3.46486563E+01 -1.61611049E+00  7.70895239E+00
  24   24   24     Br   35  --   2.92948500E+02  3.49317789E+01  2.76410323E+00  7.80386617E+00
  25   25   25     Br   35  --   2.79973265E+02  3.49017195E+01  1.16508729E+00  7.75207707E+00
  26   26   26     Br   35  --   2.96726798E+02  3.54603653E+01  1.50975371E+00  7.80567068E+00
  27   27   27     Sr   38  --   1.30586490E+02  3.52795301E+01 -9.05590315E-02  8.43405690E+00
  28   28   28     Sr   38  --   1.32185490E+02  4.54931186E+01 -1.23489306E+00  8.42576712E+00
  29   29   29     Cs   55  --   2.53718008E+02  5.27512203E+01 -5.25082413E-01  8.16057776E+00
  30   30   30     Cs   55  --   2.54266540E+02  5.55221476E+01 -3.25838665E+00  8.15822844E+00
  31   31   31     Cs   55  --   2.49942892E+02  5.24752351E+01  3.62490183E-01  8.15960669E+00
  32   32   32     Cs   55  --   2.51156828E+02  7.48544495E+01 -2.04767975E+01  8.16061942E+00
  33   33   33     Cs   55  --   2.51512858E+02  5.24494740E+01 -2.86574166E-01  8.15956892E+00
  34   34   34     Cs   55  --   2.55173637E+02  5.25909125E+01 -1.88780997E+00  8.15779705E+00
  35   35   35     Cs   55  --   2.51100180E+02  5.24683656E+01 -1.12114342E+00  8.16168546E+00
  36   36   36     Cs   55  --   2.56850545E+02  5.28769105E+01  1.03728611E+00  8.15884565E+00
  37   37   37     Hg   80  --   1.48277799E+02  8.70490057E+01  5.31325222E-01  1.92359141E+01
  38   38   38     Pb   82  --   1.78985977E+02  9.15119265E+01  4.36442811E+00  1.48261613E+01
  39   39   39     Pb   82  --   1.71893029E+02  7.85876490E+01  3.26828718E-02  1.48272920E+01
  40   40   40     Pb   82  --   1.77107205E+02  7.86798630E+01  7.97773189E-01  1.48184972E+01
------------------------------------------------------------------------------------------------
  Sum                            9.55838909E+03  1.75496662E+03 -5.10259612E-11  3.57999999E+02
```

critic2 took 19.4 s, reading the grids included, with 16 threads (Intel(R) Xeon(R) Processor).

The basins hold 358.000 of the cell's 358 valence electrons, and fill 1416.41 of its 1416.41 Å³. An atom's charge is the valence count that the calculation gives it, less the electrons N in its basin. Its radius is that of a sphere of the basin's volume.

The moments are sums of VASP's spin density in soft-edged spheres round the atoms, as large as can be without overlapping (radii Mn 1.16 Å). They miss the spin between the spheres, so they can lie below VASP's projected moments.

| Site | Atoms | Fractional position | Valence | N | Charge (e) | Volume (Å³) | Radius (Å) | Moment in a sphere (μB) |
| --- | --- | --- | --- | --- | --- | --- | --- | --- |
| Cs1 | 1 | 0.074 0.428 0.172 | 9 | 8.161 | +0.839 | 37.60 | 2.08 | 0.00 |
| Cs2 | 1 | 0.422 0.589 0.826 | 9 | 8.158 | +0.842 | 37.68 | 2.08 | 0.00 |
| Cs3 | 1 | 0.757 0.931 0.326 | 9 | 8.160 | +0.840 | 37.04 | 2.07 | 0.00 |
| Cs4 | 1 | 0.747 0.089 0.667 | 9 | 8.161 | +0.839 | 37.22 | 2.07 | 0.00 |
| Cs5 | 1 | 0.581 0.425 0.173 | 9 | 8.160 | +0.840 | 37.27 | 2.07 | 0.00 |
| Cs6 | 1 | 0.912 0.598 0.826 | 9 | 8.158 | +0.842 | 37.81 | 2.08 | 0.00 |
| Cs7 | 1 | 0.243 0.928 0.324 | 9 | 8.162 | +0.838 | 37.21 | 2.07 | 0.00 |
| Cs8 | 1 | 0.248 0.096 0.663 | 9 | 8.159 | +0.841 | 38.06 | 2.09 | 0.00 |
| Sr1 | 1 | 0.317 0.171 0.938 | 10 | 8.434 | +1.566 | 19.35 | 1.67 | 0.00 |
| Sr2 | 1 | 0.268 0.667 0.559 | 10 | 8.426 | +1.574 | 19.59 | 1.67 | 0.00 |
| Mn1 | 1 | 0.732 0.345 0.443 | 15 | 13.647 | +1.353 | 12.72 | 1.45 | +4.52 |
| Mn2 | 1 | 0.179 0.839 0.059 | 15 | 13.644 | +1.356 | 12.77 | 1.45 | +4.52 |
| Hg | 1 | 0.759 0.677 0.548 | 20 | 19.236 | +0.764 | 21.97 | 1.74 | 0.00 |
| Pb1 | 1 | 0.673 0.850 0.063 | 16 | 14.826 | +1.174 | 26.52 | 1.85 | 0.00 |
| Pb2 | 1 | 0.827 0.165 0.936 | 16 | 14.827 | +1.173 | 25.47 | 1.83 | 0.00 |
| Pb3 | 1 | 0.236 0.344 0.435 | 16 | 14.819 | +1.181 | 26.24 | 1.84 | 0.00 |
| Br1 | 1 | 0.021 0.180 0.494 | 7 | 7.699 | -0.699 | 37.86 | 2.08 | +0.02 |
| Br2 | 1 | 0.457 0.852 0.492 | 7 | 7.693 | -0.693 | 39.30 | 2.11 | 0.00 |
| Br3 | 1 | 0.517 0.684 0.003 | 7 | 7.698 | -0.698 | 38.02 | 2.09 | +0.02 |
| Br4 | 1 | 0.943 0.357 0.998 | 7 | 7.732 | -0.732 | 40.12 | 2.12 | 0.00 |
| Br5 | 1 | 0.609 0.467 0.592 | 7 | 7.683 | -0.683 | 37.74 | 2.08 | +0.01 |
| Br6 | 1 | 0.881 0.540 0.401 | 7 | 7.569 | -0.569 | 36.67 | 2.06 | +0.02 |
| Br7 | 1 | 0.201 0.957 0.901 | 7 | 7.721 | -0.721 | 38.92 | 2.10 | +0.01 |
| Br8 | 1 | 0.278 0.032 0.105 | 7 | 7.726 | -0.726 | 38.68 | 2.10 | +0.02 |
| Br9 | 1 | 0.864 0.233 0.302 | 7 | 7.743 | -0.743 | 40.07 | 2.12 | +0.02 |
| Br10 | 1 | 0.627 0.792 0.694 | 7 | 7.567 | -0.567 | 40.49 | 2.13 | 0.00 |
| Br11 | 1 | 0.665 0.713 0.214 | 7 | 7.680 | -0.680 | 40.57 | 2.13 | 0.00 |
| Br12 | 1 | 0.834 0.305 0.784 | 7 | 7.695 | -0.695 | 41.62 | 2.15 | 0.00 |
| Br13 | 1 | 0.553 0.186 0.496 | 7 | 7.696 | -0.696 | 37.86 | 2.08 | +0.02 |
| Br14 | 1 | 0.958 0.835 0.492 | 7 | 7.678 | -0.678 | 39.17 | 2.11 | 0.00 |
| Br15 | 1 | 0.052 0.682 0.001 | 7 | 7.698 | -0.698 | 38.46 | 2.09 | +0.02 |
| Br16 | 1 | 0.457 0.339 0.005 | 7 | 7.730 | -0.730 | 40.54 | 2.13 | 0.00 |
| Br17 | 1 | 0.073 0.480 0.605 | 7 | 7.674 | -0.674 | 38.61 | 2.10 | 0.00 |
| Br18 | 1 | 0.441 0.529 0.392 | 7 | 7.722 | -0.722 | 38.71 | 2.10 | +0.02 |
| Br19 | 1 | 0.688 0.972 0.883 | 7 | 7.712 | -0.712 | 39.47 | 2.11 | 0.00 |
| Br20 | 1 | 0.847 0.027 0.108 | 7 | 7.678 | -0.678 | 37.84 | 2.08 | +0.02 |
| Br21 | 1 | 0.385 0.203 0.278 | 7 | 7.709 | -0.709 | 42.28 | 2.16 | 0.00 |
| Br22 | 1 | 0.118 0.813 0.716 | 7 | 7.804 | -0.804 | 43.41 | 2.18 | 0.00 |
| Br23 | 1 | 0.170 0.718 0.198 | 7 | 7.752 | -0.752 | 41.49 | 2.15 | +0.02 |
| Br24 | 1 | 0.328 0.312 0.780 | 7 | 7.806 | -0.806 | 43.97 | 2.19 | 0.00 |

For an error bar the charges were found again in r²SCAN+U with lighter settings: 500 eV, a 2×1×1 mesh, a grid of 128×150×240 points and no rVV10.

```
* Integrated atomic properties
# Integrable properties 1 to 4
# Id   cp   ncp   Name  Z   mult     Volume            Pop             Lap          electrons
  1    1    1      Mn   25  --   8.57415590E+01  2.26879614E+01 -1.51475911E+00  1.36410242E+01
  2    2    2      Mn   25  --   8.60967665E+01  2.68379321E+01  1.93811318E+00  1.36379969E+01
  3    3    3      Br   35  --   2.55581966E+02  3.42312555E+01  2.70246442E+00  7.70153551E+00
  4    4    4      Br   35  --   2.65234482E+02  3.46026622E+01 -6.40164683E+00  7.69497819E+00
  5    5    5      Br   35  --   2.56662806E+02  3.44754355E+01  4.97482734E-01  7.70104523E+00
  6    6    6      Br   35  --   2.70719607E+02  3.41411714E+01  5.69782162E-02  7.73272786E+00
  7    7    7      Br   35  --   2.54641838E+02  4.47380777E+01 -5.70381574E+00  7.68625124E+00
  8    8    8      Br   35  --   2.47418707E+02  3.79116451E+01  5.02095495E+00  7.57179877E+00
  9    9    9      Br   35  --   2.62622189E+02  3.42341696E+01 -4.88821641E+00  7.72366763E+00
  10   10   10     Br   35  --   2.61001970E+02  3.42806841E+01 -2.04098791E-01  7.72915162E+00
  11   11   11     Br   35  --   2.70440306E+02  3.43280920E+01  2.78934211E+00  7.74611091E+00
  12   12   12     Br   35  --   2.73313110E+02  3.46110793E+01 -1.96731100E+01  7.56949230E+00
  13   13   13     Br   35  --   2.73851168E+02  3.45816192E+01 -4.47359546E-01  7.68263704E+00
  14   14   14     Br   35  --   2.80910935E+02  3.48924173E+01  6.06570308E+00  7.69710766E+00
  15   15   15     Br   35  --   2.55557309E+02  4.06327455E+01  7.42291781E+00  7.69997357E+00
  16   16   16     Br   35  --   2.64373728E+02  3.53322948E+01 -2.84177949E+00  7.67888430E+00
  17   17   17     Br   35  --   2.59636149E+02  3.44470052E+01 -8.30176231E-01  7.70140892E+00
  18   18   18     Br   35  --   2.73582772E+02  3.42837264E+01 -6.06312145E-01  7.73123741E+00
  19   19   19     Br   35  --   2.60509741E+02  3.53316367E+01  1.18235229E+00  7.67679111E+00
  20   20   20     Br   35  --   2.61251128E+02  3.44994950E+01 -2.15980063E+00  7.72579265E+00
  21   21   21     Br   35  --   2.66356840E+02  4.72821078E+01  3.21956107E+00  7.71486322E+00
  22   22   22     Br   35  --   2.55357355E+02  3.50928785E+01  2.35730809E-01  7.68213628E+00
  23   23   23     Br   35  --   2.85403119E+02  3.42494709E+01 -2.15331422E+00  7.71243587E+00
  24   24   24     Br   35  --   2.92946321E+02  6.02388467E+01  2.29836394E+01  7.80468206E+00
  25   25   25     Br   35  --   2.80045564E+02  3.41674177E+01  4.24597159E+00  7.75486387E+00
  26   26   26     Br   35  --   2.96719419E+02  3.78497676E+01 -4.36897333E+00  7.80623427E+00
  27   27   27     Sr   38  --   1.30676551E+02  3.49793111E+01 -8.96340706E-02  8.43196452E+00
  28   28   28     Sr   38  --   1.32294167E+02  3.61217698E+01 -2.42119903E+00  8.42364071E+00
  29   29   29     Cs   55  --   2.53659642E+02  5.20322293E+01 -1.86716418E+00  8.15742389E+00
  30   30   30     Cs   55  --   2.54219123E+02  5.24059922E+01 -1.30764947E+00  8.15506963E+00
  31   31   31     Cs   55  --   2.49879659E+02  5.27677162E+01 -1.22745321E+01  8.15651729E+00
  32   32   32     Cs   55  --   2.51075963E+02  5.30160299E+01 -2.60757577E+00  8.15704458E+00
  33   33   33     Cs   55  --   2.51446119E+02  5.19009995E+01 -5.40317354E-01  8.15644057E+00
  34   34   34     Cs   55  --   2.55091158E+02  5.27215110E+01 -6.18802231E-01  8.15407439E+00
  35   35   35     Cs   55  --   2.51059535E+02  5.62223969E+01  1.08142221E+01  8.15866580E+00
  36   36   36     Cs   55  --   2.56798880E+02  5.26423928E+01  2.32804474E-01  8.15539937E+00
  37   37   37     Hg   80  --   1.48244984E+02  7.39196831E+01  5.44886885E+00  1.92329600E+01
  38   38   38     Pb   82  --   1.79056264E+02  7.83822835E+01 -1.89647378E+00  1.48217473E+01
  39   39   39     Pb   82  --   1.71779997E+02  7.64397590E+01  1.79302866E+00  1.48209422E+01
  40   40   40     Pb   82  --   1.77130188E+02  7.64202067E+01 -1.23342523E+00  1.48132829E+01
------------------------------------------------------------------------------------------------
  Sum                            9.55838909E+03  1.73993388E+03  9.74198500E-12  3.58000002E+02
```

critic2 took 17.3 s, reading the grids included, with 16 threads (AMD EPYC).

Then they were found with those settings in the hybrid HSE06, with no U.

```
       N       E                     dE             d eps       ncg     rms          rms(c)
DAV:   1    -0.195081117299E+03   -0.19508E+03   -0.11723E+01  2715   0.256E+01    0.313E+01
DAV:   2    -0.195050944429E+03    0.30173E-01   -0.54995E-01  3015   0.409E+00    0.287E+01
DAV:   3    -0.194980213855E+03    0.70731E-01   -0.11165E-01  2835   0.208E+00    0.233E+01
DAV:   4    -0.194955902399E+03    0.24311E-01   -0.41648E-02  2610   0.126E+00    0.183E+01
DAV:   5    -0.194947692752E+03    0.82096E-02   -0.14162E-02  1980   0.697E-01    0.143E+01
DAV:   6    -0.194944939035E+03    0.27537E-02   -0.66151E-03  1875   0.463E-01    0.111E+01
DAV:   7    -0.194943978486E+03    0.96055E-03   -0.23274E-03  1395   0.317E-01    0.855E+00
DAV:   8    -0.194943641024E+03    0.33746E-03   -0.11257E-03  1230   0.264E-01    0.662E+00
DAV:   9    -0.194943522961E+03    0.11806E-03   -0.58418E-04  1065   0.222E-01    0.502E+00
DAV:  10    -0.194943499327E+03    0.23635E-04   -0.47595E-04  1020   0.203E-01    0.381E+00
DAV:  11    -0.194943515370E+03   -0.16043E-04   -0.38746E-04  1020   0.197E-01    0.289E+00
DAV:  12    -0.194943544426E+03   -0.29056E-04   -0.32247E-04  1020   0.184E-01    0.221E+00
DAV:  13    -0.194943573000E+03   -0.28574E-04   -0.26380E-04  1020   0.179E-01    0.168E+00
DAV:  14    -0.194943599465E+03   -0.26465E-04   -0.21661E-04  1020   0.161E-01
   1 F= -.19494360E+03 E0= -.19494360E+03  d E =-.328180E-11  mag=    10.0000
```

```
* Integrated atomic properties
# Integrable properties 1 to 4
# Id   cp   ncp   Name  Z   mult     Volume            Pop             Lap          electrons
  1    1    1      Mn   25  --   8.63165286E+01  2.26971463E+01 -1.40819633E+00  1.36501701E+01
  2    2    2      Mn   25  --   8.66674244E+01  2.68471239E+01  2.10695360E+00  1.36470121E+01
  3    3    3      Br   35  --   2.56065076E+02  3.42368417E+01  2.22837691E+00  7.70597074E+00
  4    4    4      Br   35  --   2.65625975E+02  3.46086620E+01 -6.23246676E+00  7.70013299E+00
  5    5    5      Br   35  --   2.57119172E+02  3.44804597E+01  2.05084294E-01  7.70561150E+00
  6    6    6      Br   35  --   2.71323819E+02  3.41470880E+01  2.69442121E-02  7.73886737E+00
  7    7    7      Br   35  --   2.54766310E+02  4.47405756E+01 -5.16088455E+00  7.68814885E+00
  8    8    8      Br   35  --   2.48054570E+02  3.79214621E+01  4.80428067E+00  7.58053760E+00
  9    9    9      Br   35  --   2.63065487E+02  3.42382163E+01 -5.10150665E+00  7.72790540E+00
  10   10   10     Br   35  --   2.61449462E+02  3.42850059E+01 -3.79941630E-01  7.73300079E+00
  11   11   11     Br   35  --   2.70497440E+02  3.43272560E+01  2.74904774E+00  7.74459451E+00
  12   12   12     Br   35  --   2.73760655E+02  3.46165638E+01 -1.92783053E+01  7.57505233E+00
  13   13   13     Br   35  --   2.74650679E+02  3.45903298E+01 -5.02352154E-01  7.69048547E+00
  14   14   14     Br   35  --   2.81760638E+02  3.49002999E+01  6.15352583E+00  7.70575255E+00
  15   15   15     Br   35  --   2.56047905E+02  4.06380370E+01  7.10153651E+00  7.70417011E+00
  16   16   16     Br   35  --   2.64712027E+02  3.53379623E+01 -2.89818303E+00  7.68370285E+00
  17   17   17     Br   35  --   2.60148555E+02  3.44524045E+01 -9.12451443E-01  7.70644888E+00
  18   18   18     Br   35  --   2.74202665E+02  3.42901605E+01 -5.62529964E-01  7.73779048E+00
  19   19   19     Br   35  --   2.61130001E+02  3.53409106E+01  1.12473202E+00  7.68547594E+00
  20   20   20     Br   35  --   2.61687910E+02  3.45039012E+01 -2.54752473E+00  7.72900011E+00
  21   21   21     Br   35  --   2.67231637E+02  4.72913320E+01  3.37559219E+00  7.72431056E+00
  22   22   22     Br   35  --   2.56132558E+02  3.51017557E+01 -1.92825443E-01  7.69048600E+00
  23   23   23     Br   35  --   2.86251748E+02  3.42580486E+01 -1.94322206E+00  7.71987118E+00
  24   24   24     Br   35  --   2.93229520E+02  6.02394096E+01  2.16329124E+01  7.80724055E+00
  25   25   25     Br   35  --   2.80171281E+02  3.41664670E+01  4.21644829E+00  7.75351559E+00
  26   26   26     Br   35  --   2.97065757E+02  3.78506459E+01 -4.66023067E+00  7.80945511E+00
  27   27   27     Sr   38  --   1.30650356E+02  3.49797238E+01 -8.87965149E-02  8.43312313E+00
  28   28   28     Sr   38  --   1.32277851E+02  3.61222563E+01 -2.49532284E+00  8.42450016E+00
  29   29   29     Cs   55  --   2.53116545E+02  5.20311781E+01 -1.93361025E+00  8.15623448E+00
  30   30   30     Cs   55  --   2.53715715E+02  5.24046563E+01 -9.75457546E-01  8.15507567E+00
  31   31   31     Cs   55  --   2.49298913E+02  5.27666853E+01 -1.19972403E+01  8.15509659E+00
  32   32   32     Cs   55  --   2.50546590E+02  5.30147178E+01 -2.68104425E+00  8.15678644E+00
  33   33   33     Cs   55  --   2.50891191E+02  5.18997001E+01 -5.38972479E-01  8.15536293E+00
  34   34   34     Cs   55  --   2.54608944E+02  5.27200761E+01 -6.38789009E-01  8.15401886E+00
  35   35   35     Cs   55  --   2.50507150E+02  5.62213125E+01  1.05912274E+01  8.15735860E+00
  36   36   36     Cs   55  --   2.56336989E+02  5.26410770E+01  1.22273334E+00  8.15527818E+00
  37   37   37     Hg   80  --   1.47092146E+02  7.38892381E+01  5.19513098E+00  1.92027860E+01
  38   38   38     Pb   82  --   1.76432872E+02  7.83458185E+01 -9.80915847E-01  1.47855013E+01
  39   39   39     Pb   82  --   1.69310429E+02  7.64054699E+01  1.70315344E+00  1.47871478E+01
  40   40   40     Pb   82  --   1.74468597E+02  7.63842299E+01 -3.26910153E-01  1.47770218E+01
------------------------------------------------------------------------------------------------
  Sum                            9.55838909E+03  1.73993421E+03  2.49570364E-11  3.58000002E+02
```

The error bar is the root of the sum of the squares of the two changes in each element's mean. It covers the settings and the choice between these two functionals, and not the choice of how to divide space.

| Element | First run (e) | Lighter settings (e) | HSE06 (e) | ± |
| --- | --- | --- | --- | --- |
| Cs | +0.840 | +0.844 | +0.844 | 0.003 |
| Sr | +1.570 | +1.572 | +1.571 | 0.002 |
| Mn | +1.355 | +1.361 | +1.351 | 0.011 |
| Hg | +0.764 | +0.767 | +0.797 | 0.030 |
| Pb | +1.176 | +1.181 | +1.217 | 0.036 |
| Br | -0.703 | -0.705 | -0.710 | 0.006 |

Hirshfeld's rule divides space otherwise. It shares the density at each point among the atoms in proportion to their free, neutral densities, and usually gives smaller charges. Here it was applied to the smooth valence density of the first run.

```
* Integrated atomic properties
# Integrable properties 1 to 4
# Id   cp   ncp   Name  Z   mult     Volume            Pop             Lap          electrons
  1    1    1      Mn   25  --   1.63881504E+02  2.48994110E+01  1.70885090E+00  1.47252000E+01
  2    2    2      Mn   25  --   1.64774064E+02  2.75869628E+01  1.69338678E+00  1.47201103E+01
  3    3    3      Br   35  --   2.00430447E+02  3.39042033E+01 -1.06468457E+00  7.17977732E+00
  4    4    4      Br   35  --   2.05984950E+02  3.38658085E+01 -1.01764534E+00  7.21292580E+00
  5    5    5      Br   35  --   2.01399574E+02  3.43891705E+01 -1.05942201E+00  7.17878020E+00
  6    6    6      Br   35  --   2.05575351E+02  3.37878757E+01 -1.17828060E+00  7.19210941E+00
  7    7    7      Br   35  --   1.98328001E+02  3.42385389E+01 -1.06331314E+00  7.14338698E+00
  8    8    8      Br   35  --   1.98964192E+02  3.38977359E+01 -8.58485562E-01  7.11592076E+00
  9    9    9      Br   35  --   1.99157642E+02  3.42192372E+01 -1.19939727E+00  7.14244355E+00
  10   10   10     Br   35  --   1.99552162E+02  3.39183831E+01 -1.19978727E+00  7.14519662E+00
  11   11   11     Br   35  --   2.10079141E+02  3.48919740E+01 -1.05976569E+00  7.22041934E+00
  12   12   12     Br   35  --   2.16940726E+02  3.49899762E+01 -7.79392524E-01  7.18339916E+00
  13   13   13     Br   35  --   2.14011332E+02  3.45337872E+01 -1.01264730E+00  7.21452960E+00
  14   14   14     Br   35  --   2.16580066E+02  3.67720172E+01 -1.04406161E+00  7.22186671E+00
  15   15   15     Br   35  --   2.00236251E+02  3.41588630E+01 -1.07500047E+00  7.17084948E+00
  16   16   16     Br   35  --   2.04825847E+02  3.39918764E+01 -1.00590934E+00  7.20006854E+00
  17   17   17     Br   35  --   2.02526620E+02  3.41408529E+01 -1.06494945E+00  7.17677420E+00
  18   18   18     Br   35  --   2.06626557E+02  3.38824356E+01 -1.17833799E+00  7.18953970E+00
  19   19   19     Br   35  --   2.03569429E+02  3.53459637E+01 -1.03566767E+00  7.18143098E+00
  20   20   20     Br   35  --   1.99813505E+02  3.48702905E+01 -1.19829234E+00  7.14573396E+00
  21   21   21     Br   35  --   2.03072057E+02  3.45284484E+01 -1.17529988E+00  7.16927497E+00
  22   22   22     Br   35  --   2.00432727E+02  3.73415348E+01 -1.07857698E+00  7.15309511E+00
  23   23   23     Br   35  --   2.18575761E+02  3.41669382E+01 -1.03471623E+00  7.23694917E+00
  24   24   24     Br   35  --   2.16143427E+02  3.43755590E+01 -1.20407967E+00  7.26070018E+00
  25   25   25     Br   35  --   2.13829568E+02  3.43609772E+01 -1.07274864E+00  7.22536353E+00
  26   26   26     Br   35  --   2.16540061E+02  3.48958127E+01 -1.22889741E+00  7.25421746E+00
  27   27   27     Sr   38  --   2.83643925E+02  3.66062457E+01  2.76173746E+00  9.72856427E+00
  28   28   28     Sr   38  --   2.86415021E+02  4.68245306E+01  2.80435591E+00  9.72592157E+00
  29   29   29     Cs   55  --   3.48647822E+02  5.33959660E+01  1.59974943E+00  8.78948125E+00
  30   30   30     Cs   55  --   3.48824516E+02  5.61668254E+01  1.60373936E+00  8.78711345E+00
  31   31   31     Cs   55  --   3.46052336E+02  5.31437069E+01  1.68718697E+00  8.81157385E+00
  32   32   32     Cs   55  --   3.44350360E+02  7.55031776E+01  1.61323040E+00  8.79333330E+00
  33   33   33     Cs   55  --   3.47838737E+02  5.31101813E+01  1.65250671E+00  8.80371592E+00
  34   34   34     Cs   55  --   3.49311627E+02  5.32357146E+01  1.60006270E+00  8.78651808E+00
  35   35   35     Cs   55  --   3.45137501E+02  5.31188331E+01  1.61645457E+00  8.79610639E+00
  36   36   36     Cs   55  --   3.50737846E+02  5.35190695E+01  1.59197000E+00  8.78514333E+00
  37   37   37     Hg   80  --   1.74431786E+02  8.73886255E+01  5.74909733E-02  1.95669240E+01
  38   38   38     Pb   82  --   2.52503772E+02  9.22441500E+01  1.28590631E+00  1.55497984E+01
  39   39   39     Pb   82  --   2.46105688E+02  7.93322738E+01  1.29419307E+00  1.55629923E+01
  40   40   40     Pb   82  --   2.52537190E+02  7.94226904E+01  1.31853742E+00  1.55527497E+01
------------------------------------------------------------------------------------------------
  Sum                            9.55838909E+03  1.75496662E+03 -1.77818604E-09  3.57999999E+02
```

critic2 took 50.8 s, reading the grids included, with 16 threads (Intel(R) Xeon(R) Processor).

| Element | Valence | Mean N | Hirshfeld charge (e) | Bader charge (e) |
| --- | --- | --- | --- | --- |
| Cs | 9 | 8.794 | +0.206 | +0.840 |
| Sr | 10 | 9.727 | +0.273 | +1.570 |
| Mn | 15 | 14.723 | +0.277 | +1.355 |
| Hg | 20 | 19.567 | +0.433 | +0.764 |
| Pb | 16 | 15.555 | +0.445 | +1.176 |
| Br | 7 | 7.188 | -0.188 | -0.703 |

The nominal charges are oxidation states that were assumed with the composition, and not calculated, so they need not be this structure's. Against them the mean Bader charges are Cs +0.84 for +1 (84%), Sr +1.57 for +2 (79%), Mn +1.35 for +2 (68%), Hg +0.76 for +2 (38%), Pb +1.18 for +2 (59%) and Br -0.70 for -1 (70%).

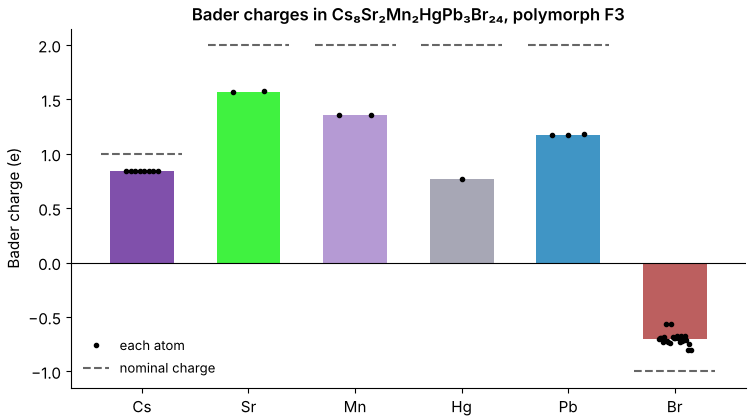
Ordering F3-199 (P1). The Bader charge of each atom (dots) and each element's mean (bars), with the assumed nominal charges (dashed).

Neighbours are pairs with no third atom in the sphere that they span, and within 1.2 times either atom's nearest distance, with each distance scaled by the two covalent radii. A contact with under a fifth of the density of the densest one between the same elements is left out, as is one whose line dips twice. Along each pair's straight line the density of all electrons was interpolated, and its least value found. That lies close to the bond critical point of an unbent bond. It is low where closed shells touch, and higher where electrons are shared. Its place divides the distance into two radii.

| Pair | Distance (Å) | In the cell | Least density (e/Å³) | First radius (Å) | Second radius (Å) |
| --- | --- | --- | --- | --- | --- |
| Hg–Br10 | 2.637 | 1 | 0.415 | 1.29 | 1.34 |
| Hg–Br6 | 2.765 | 1 | 0.323 | 1.35 | 1.41 |
| Hg–Br14 | 2.848 | 1 | 0.273 | 1.40 | 1.45 |
| Hg–Br2 | 2.906 | 1 | 0.245 | 1.42 | 1.48 |
| Hg–Br5 | 2.991 | 1 | 0.207 | 1.47 | 1.53 |
| Hg–Br17 | 3.042 | 1 | 0.188 | 1.49 | 1.55 |
| Mn1–Br9 | 2.563 | 1 | 0.339 | 1.13 | 1.44 |
| Mn2–Br23 | 2.591 | 1 | 0.320 | 1.14 | 1.45 |
| Mn1–Br13 | 2.716 | 1 | 0.248 | 1.20 | 1.52 |
| Mn1–Br5 | 2.717 | 1 | 0.248 | 1.20 | 1.52 |
| Mn2–Br3 | 2.717 | 1 | 0.248 | 1.20 | 1.52 |
| Mn2–Br15 | 2.734 | 1 | 0.240 | 1.20 | 1.53 |
| Mn1–Br1 | 2.744 | 1 | 0.235 | 1.21 | 1.54 |
| Mn2–Br20 | 2.748 | 1 | 0.233 | 1.21 | 1.54 |
| Mn2–Br8 | 2.788 | 1 | 0.215 | 1.23 | 1.56 |
| Mn1–Br18 | 2.818 | 1 | 0.203 | 1.24 | 1.58 |
| Mn1–Br6 | 2.836 | 1 | 0.196 | 1.25 | 1.59 |
| Mn2–Br7 | 2.847 | 1 | 0.191 | 1.25 | 1.59 |
| Pb1–Br11 | 2.839 | 1 | 0.300 | 1.36 | 1.48 |
| Pb2–Br12 | 2.869 | 1 | 0.284 | 1.38 | 1.49 |
| Pb3–Br21 | 2.914 | 1 | 0.261 | 1.43 | 1.49 |
| Pb2–Br16 | 3.000 | 1 | 0.220 | 1.47 | 1.53 |
| Pb2–Br4 | 3.011 | 1 | 0.216 | 1.45 | 1.57 |
| Pb3–Br13 | 3.021 | 1 | 0.213 | 1.45 | 1.57 |
| Pb3–Br1 | 3.025 | 1 | 0.212 | 1.45 | 1.57 |
| Pb1–Br15 | 3.028 | 1 | 0.210 | 1.45 | 1.57 |
| Pb1–Br3 | 3.043 | 1 | 0.205 | 1.46 | 1.58 |
| Pb2–Br7 | 3.071 | 1 | 0.194 | 1.50 | 1.57 |
| Pb3–Br17 | 3.083 | 1 | 0.191 | 1.51 | 1.57 |
| Pb2–Br19 | 3.097 | 1 | 0.185 | 1.52 | 1.58 |
| Pb3–Br18 | 3.118 | 1 | 0.179 | 1.53 | 1.59 |
| Pb1–Br20 | 3.130 | 1 | 0.175 | 1.53 | 1.60 |
| Pb3–Br6 | 3.146 | 1 | 0.169 | 1.54 | 1.60 |
| Pb1–Br8 | 3.151 | 1 | 0.168 | 1.54 | 1.61 |
| Pb2–Br20 | 3.164 | 1 | 0.164 | 1.55 | 1.61 |
| Pb1–Br19 | 3.205 | 1 | 0.152 | 1.57 | 1.63 |
| Sr2–Br22 | 2.940 | 1 | 0.198 | 1.38 | 1.56 |
| Sr1–Br24 | 2.953 | 1 | 0.193 | 1.39 | 1.57 |
| Sr1–Br16 | 3.015 | 1 | 0.168 | 1.42 | 1.60 |
| Sr1–Br7 | 3.026 | 1 | 0.165 | 1.42 | 1.60 |
| Sr1–Br4 | 3.031 | 1 | 0.163 | 1.42 | 1.61 |
| Sr1–Br19 | 3.036 | 1 | 0.162 | 1.43 | 1.61 |
| Sr2–Br14 | 3.042 | 1 | 0.159 | 1.43 | 1.61 |
| Sr2–Br5 | 3.055 | 1 | 0.156 | 1.44 | 1.62 |
| Sr2–Br2 | 3.056 | 1 | 0.156 | 1.44 | 1.62 |
| Sr2–Br18 | 3.062 | 1 | 0.153 | 1.44 | 1.62 |
| Sr2–Br17 | 3.067 | 1 | 0.153 | 1.44 | 1.63 |
| Sr1–Br8 | 3.088 | 1 | 0.145 | 1.45 | 1.64 |
| Cs8–Br24 | 3.573 | 1 | 0.076 | 1.79 | 1.79 |
| Cs2–Br24 | 3.575 | 1 | 0.076 | 1.79 | 1.79 |
| Cs5–Br21 | 3.576 | 1 | 0.076 | 1.79 | 1.79 |
| Cs1–Br11 | 3.581 | 1 | 0.075 | 1.79 | 1.79 |
| Cs1–Br21 | 3.583 | 1 | 0.075 | 1.79 | 1.79 |
| Cs3–Br14 | 3.583 | 1 | 0.073 | 1.79 | 1.79 |
| Cs7–Br21 | 3.586 | 1 | 0.074 | 1.79 | 1.79 |
| Cs1–Br9 | 3.588 | 1 | 0.074 | 1.79 | 1.79 |
| Cs8–Br12 | 3.589 | 1 | 0.074 | 1.79 | 1.79 |
| Cs2–Br22 | 3.590 | 1 | 0.074 | 1.79 | 1.79 |
| Cs7–Br11 | 3.590 | 1 | 0.073 | 1.79 | 1.79 |
| Cs6–Br22 | 3.591 | 1 | 0.074 | 1.80 | 1.80 |
| Cs7–Br23 | 3.591 | 1 | 0.074 | 1.80 | 1.80 |
| Cs3–Br11 | 3.592 | 1 | 0.073 | 1.80 | 1.80 |
| Cs2–Br12 | 3.597 | 1 | 0.073 | 1.80 | 1.80 |
| Cs5–Br11 | 3.599 | 1 | 0.072 | 1.80 | 1.80 |
| Cs1–Br23 | 3.600 | 1 | 0.073 | 1.80 | 1.80 |
| Cs3–Br21 | 3.603 | 1 | 0.072 | 1.80 | 1.80 |
| Cs8–Br22 | 3.604 | 1 | 0.072 | 1.80 | 1.80 |
| Cs4–Br12 | 3.607 | 1 | 0.071 | 1.80 | 1.80 |
| Cs4–Br24 | 3.616 | 1 | 0.071 | 1.81 | 1.81 |
| Cs4–Br22 | 3.616 | 1 | 0.071 | 1.81 | 1.81 |
| Cs5–Br9 | 3.622 | 1 | 0.070 | 1.81 | 1.81 |
| Cs4–Br13 | 3.625 | 1 | 0.067 | 1.81 | 1.81 |
| Cs6–Br24 | 3.625 | 1 | 0.070 | 1.81 | 1.81 |
| Cs6–Br12 | 3.630 | 1 | 0.068 | 1.81 | 1.81 |
| Cs5–Br16 | 3.635 | 1 | 0.066 | 1.82 | 1.82 |
| Cs5–Br23 | 3.637 | 1 | 0.068 | 1.82 | 1.82 |
| Cs2–Br10 | 3.638 | 1 | 0.068 | 1.82 | 1.82 |
| Cs4–Br1 | 3.641 | 1 | 0.066 | 1.82 | 1.82 |
| Cs3–Br23 | 3.642 | 1 | 0.068 | 1.82 | 1.82 |
| Cs5–Br4 | 3.642 | 1 | 0.066 | 1.82 | 1.82 |
| Cs7–Br9 | 3.649 | 1 | 0.067 | 1.82 | 1.82 |
| Cs3–Br2 | 3.651 | 1 | 0.065 | 1.83 | 1.83 |
| Cs7–Br14 | 3.654 | 1 | 0.065 | 1.83 | 1.83 |
| Cs8–Br2 | 3.656 | 1 | 0.066 | 1.83 | 1.83 |
| Cs1–Br16 | 3.663 | 1 | 0.063 | 1.83 | 1.83 |
| Cs3–Br9 | 3.663 | 1 | 0.065 | 1.83 | 1.83 |
| Cs6–Br10 | 3.664 | 1 | 0.064 | 1.83 | 1.83 |
| Cs2–Br3 | 3.674 | 1 | 0.062 | 1.84 | 1.84 |
| Cs4–Br10 | 3.674 | 1 | 0.064 | 1.84 | 1.84 |
| Cs2–Br15 | 3.682 | 1 | 0.060 | 1.84 | 1.84 |
| Cs7–Br2 | 3.689 | 1 | 0.061 | 1.84 | 1.84 |
| Cs8–Br10 | 3.692 | 1 | 0.061 | 1.85 | 1.85 |
| Cs6–Br4 | 3.693 | 1 | 0.060 | 1.85 | 1.85 |
| Cs7–Br1 | 3.696 | 1 | 0.060 | 1.85 | 1.85 |
| Cs1–Br4 | 3.713 | 1 | 0.058 | 1.86 | 1.86 |
| Cs3–Br13 | 3.717 | 1 | 0.058 | 1.86 | 1.86 |
| Cs3–Br20 | 3.719 | 1 | 0.056 | 1.86 | 1.86 |
| Cs6–Br19 | 3.724 | 1 | 0.055 | 1.86 | 1.86 |
| Cs5–Br18 | 3.744 | 1 | 0.052 | 1.87 | 1.87 |
| Cs8–Br13 | 3.747 | 1 | 0.054 | 1.87 | 1.87 |
| Cs2–Br7 | 3.748 | 1 | 0.052 | 1.87 | 1.87 |
| Cs4–Br19 | 3.750 | 1 | 0.052 | 1.88 | 1.88 |
| Cs1–Br15 | 3.755 | 1 | 0.054 | 1.88 | 1.88 |
| Cs7–Br8 | 3.761 | 1 | 0.051 | 1.88 | 1.88 |
| Cs4–Br14 | 3.769 | 1 | 0.052 | 1.88 | 1.88 |
| Cs5–Br3 | 3.770 | 1 | 0.052 | 1.89 | 1.89 |
| Cs8–Br1 | 3.770 | 1 | 0.052 | 1.89 | 1.89 |
| Cs6–Br17 | 3.810 | 1 | 0.046 | 1.91 | 1.91 |
| Cs8–Br17 | 3.831 | 1 | 0.046 | 1.92 | 1.92 |
| Cs2–Br16 | 3.835 | 1 | 0.046 | 1.92 | 1.92 |
| Cs6–Br3 | 3.838 | 1 | 0.046 | 1.92 | 1.92 |
| Cs6–Br15 | 3.840 | 1 | 0.046 | 1.92 | 1.92 |
| Cs4–Br5 | 3.867 | 1 | 0.042 | 1.93 | 1.93 |
| Cs1–Br6 | 3.917 | 1 | 0.036 | 1.96 | 1.96 |
| Cs1–Br8 | 3.979 | 1 | 0.035 | 1.99 | 1.99 |
| Cs5–Br20 | 3.988 | 1 | 0.034 | 1.99 | 1.99 |
| Cs3–Br6 | 3.989 | 1 | 0.033 | 1.99 | 1.99 |
| Cs2–Br5 | 4.021 | 1 | 0.030 | 2.01 | 2.01 |
| Cs7–Br18 | 4.026 | 1 | 0.032 | 2.01 | 2.01 |
| Cs8–Br7 | 4.169 | 1 | 0.024 | 2.08 | 2.08 |
| Sr2–Pb3 | 4.343 | 1 | 0.035 | 1.95 | 2.39 |
| Cs4–Mn1 | 4.463 | 1 | 0.024 | 2.19 | 2.28 |
| Cs2–Mn2 | 4.516 | 1 | 0.023 | 2.17 | 2.35 |
| Cs3–Hg | 4.437 | 1 | 0.022 | 2.17 | 2.26 |
| Cs8–Pb3 | 4.480 | 1 | 0.018 | 2.20 | 2.28 |
| Cs6–Pb1 | 4.591 | 1 | 0.016 | 2.25 | 2.34 |
| Cs1–Sr1 | 4.575 | 1 | 0.017 | 2.33 | 2.24 |
| Cs3–Cs7 | 4.302 | 1 | 0.018 | 2.15 | 2.15 |
| Cs1–Cs5 | 4.399 | 1 | 0.015 | 2.20 | 2.20 |
| Cs2–Cs6 | 4.402 | 1 | 0.015 | 2.20 | 2.20 |
| Cs4–Cs8 | 4.429 | 1 | 0.015 | 2.21 | 2.21 |
| Cs4–Cs8 | 4.471 | 1 | 0.014 | 2.24 | 2.24 |
| Cs2–Cs6 | 4.498 | 1 | 0.013 | 2.25 | 2.25 |
| Cs1–Cs5 | 4.500 | 1 | 0.014 | 2.25 | 2.25 |
| Cs3–Cs7 | 4.597 | 1 | 0.012 | 2.30 | 2.30 |

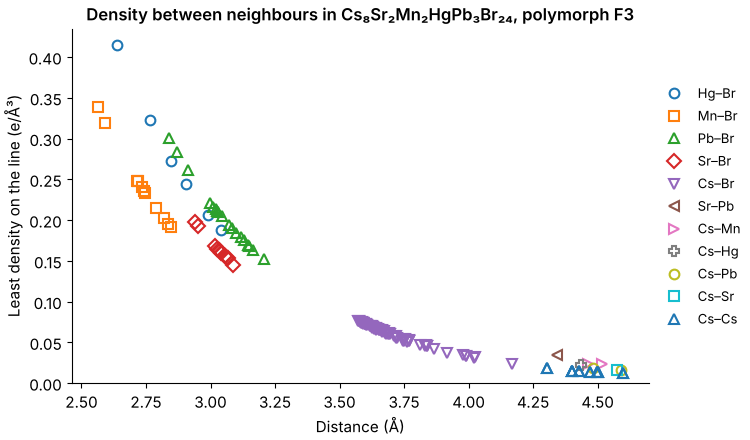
Ordering F3-199 (P1). The least electron density on the straight line between each pair of neighbours, against their distance.

This is the density in e/Å³ along the densest contact of each pair of elements, against the share of the way from the first atom to the second.

| Share | Hg–Br, 2.64 Å | Mn–Br, 2.56 Å | Pb–Br, 2.84 Å | Sr–Br, 2.94 Å | Cs–Br, 3.57 Å | Sr–Pb, 4.34 Å | Cs–Mn, 4.46 Å | Cs–Hg, 4.44 Å | Cs–Pb, 4.48 Å | Cs–Sr, 4.58 Å | Cs–Cs, 4.30 Å |
| --- | --- | --- | --- | --- | --- | --- | --- | --- | --- | --- | --- |
| 0.15 | 25.9 | 15.5 | 21.9 | 7.86 | 7.9 | 2.65 | 2.87 | 2.94 | 2.83 | 2.61 | 3.33 |
| 0.20 | 11.4 | 7.01 | 9.15 | 3.33 | 2.26 | 1.06 | 1.16 | 1.18 | 1.15 | 1.08 | 1.3 |
| 0.25 | 5.13 | 2.8 | 3.65 | 1.91 | 1.15 | 0.361 | 0.535 | 0.55 | 0.528 | 0.484 | 0.628 |
| 0.30 | 2.29 | 1.16 | 1.55 | 1 | 0.627 | 0.123 | 0.225 | 0.233 | 0.222 | 0.198 | 0.278 |
| 0.35 | 1.12 | 0.564 | 0.751 | 0.508 | 0.322 | 0.0548 | 0.0925 | 0.0955 | 0.0898 | 0.0794 | 0.117 |
| 0.40 | 0.635 | 0.37 | 0.436 | 0.279 | 0.164 | 0.0377 | 0.0421 | 0.0423 | 0.0388 | 0.035 | 0.0498 |
| 0.45 | 0.451 | 0.34 | 0.319 | 0.202 | 0.0945 | 0.0348 | 0.0262 | 0.0248 | 0.0216 | 0.0204 | 0.0244 |
| 0.50 | 0.416 | 0.39 | 0.303 | 0.211 | 0.0765 | 0.0363 | 0.0241 | 0.022 | 0.0182 | 0.0168 | 0.0181 |
| 0.55 | 0.471 | 0.498 | 0.357 | 0.281 | 0.0955 | 0.042 | 0.0282 | 0.0275 | 0.0225 | 0.0175 | 0.0244 |
| 0.60 | 0.606 | 0.677 | 0.48 | 0.412 | 0.154 | 0.0568 | 0.0367 | 0.0422 | 0.036 | 0.0215 | 0.0498 |
| 0.65 | 0.833 | 0.939 | 0.692 | 0.626 | 0.273 | 0.0959 | 0.0506 | 0.0771 | 0.0699 | 0.0343 | 0.117 |
| 0.70 | 1.17 | 1.31 | 1.01 | 0.949 | 0.493 | 0.198 | 0.0795 | 0.167 | 0.156 | 0.0828 | 0.278 |
| 0.75 | 1.78 | 1.99 | 1.51 | 1.43 | 0.87 | 0.483 | 0.16 | 0.429 | 0.399 | 0.261 | 0.628 |
| 0.80 | 3.97 | 4.56 | 2.93 | 2.6 | 1.5 | 1.42 | 0.492 | 1.33 | 1.21 | 0.846 | 1.3 |
| 0.85 | 16.3 | 18.7 | 11.4 | 9.56 | 3.75 | 5.31 | 2.22 | 4.94 | 4.64 | 2.32 | 3.33 |

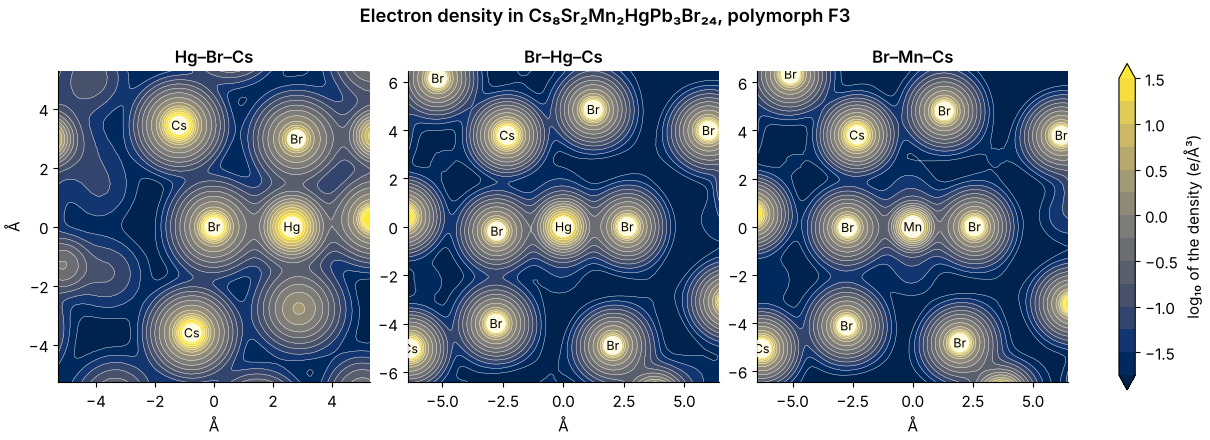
Ordering F3-199 (P1). The density of all electrons in planes through Hg–Br–Cs, Br–Hg–Cs and Br–Mn–Cs, with contours a quarter of a decade apart. Atoms within 0.35 Å of a plane are labelled.

The electron localisation function, ELF, is near 1 where electrons pair, 0.5 in a uniform gas, and near 0 between closed shells. It was found from the smooth valence orbitals, as the mean of the two spins', on a grid of 54×64×108 points, so it is only qualitative near a nucleus, and means nothing inside the cores. These are its values along the same lines.

| Share | Hg–Br | Mn–Br | Pb–Br | Sr–Br | Cs–Br | Sr–Pb | Cs–Mn | Cs–Hg | Cs–Pb | Cs–Sr | Cs–Cs |
| --- | --- | --- | --- | --- | --- | --- | --- | --- | --- | --- | --- |
| 0.25 | 0.55 | 0.59 | 0.21 | 0.88 | 0.90 | 0.61 | 0.87 | 0.87 | 0.87 | 0.86 | 0.89 |
| 0.30 | 0.45 | 0.32 | 0.35 | 0.81 | 0.87 | 0.15 | 0.73 | 0.75 | 0.76 | 0.72 | 0.81 |
| 0.35 | 0.33 | 0.14 | 0.39 | 0.54 | 0.76 | 0.03 | 0.34 | 0.39 | 0.42 | 0.33 | 0.60 |
| 0.40 | 0.23 | 0.14 | 0.29 | 0.19 | 0.41 | 0.02 | 0.05 | 0.06 | 0.07 | 0.05 | 0.20 |
| 0.45 | 0.21 | 0.31 | 0.22 | 0.10 | 0.09 | 0.03 | 0.01 | 0.01 | 0.01 | 0.01 | 0.02 |
| 0.50 | 0.32 | 0.55 | 0.31 | 0.21 | 0.05 | 0.03 | 0.01 | 0.01 | 0.01 | 0.01 | 0.01 |
| 0.55 | 0.54 | 0.73 | 0.53 | 0.55 | 0.16 | 0.04 | 0.02 | 0.02 | 0.02 | 0.01 | 0.02 |
| 0.60 | 0.72 | 0.83 | 0.72 | 0.78 | 0.53 | 0.07 | 0.04 | 0.06 | 0.05 | 0.01 | 0.20 |
| 0.65 | 0.81 | 0.86 | 0.82 | 0.85 | 0.78 | 0.16 | 0.05 | 0.11 | 0.15 | 0.02 | 0.60 |
| 0.70 | 0.83 | 0.86 | 0.85 | 0.87 | 0.85 | 0.31 | 0.06 | 0.20 | 0.29 | 0.09 | 0.81 |
| 0.75 | 0.81 | 0.83 | 0.84 | 0.87 | 0.88 | 0.44 | 0.08 | 0.29 | 0.41 | 0.52 | 0.89 |

| Pair | Mean ELF where the density is least |
| --- | --- |
| Hg–Br | 0.20 |
| Mn–Br | 0.24 |
| Pb–Br | 0.20 |
| Sr–Br | 0.10 |
| Cs–Br | 0.04 |
| Sr–Pb | 0.03 |
| Cs–Mn | 0.01 |
| Cs–Hg | 0.01 |
| Cs–Pb | 0.01 |
| Cs–Sr | 0.01 |
| Cs–Cs | 0.01 |

Its maxima above 0.6 that lie over 0.45 Å from every nucleus mark bonding pairs, lone pairs, or the closed outer shell of an anion or a cation. One this close to a heavy atom can lie inside its core. In a void with almost no density the function is unreliable. Those over 0.5 Å beyond the nearest atom's covalent radius aren't listed. This is the highest beside each site.

| Nearest site | ELF | Fractional position | Distance (Å) | Next nearest | Its distance (Å) |
| --- | --- | --- | --- | --- | --- |
| Cs2 | 0.91 | 0.463 0.547 0.778 | 0.89 | Br5 | 3.15 |
| Cs1 | 0.91 | 0.056 0.453 0.222 | 0.87 | Br6 | 3.08 |
| Cs3 | 0.91 | 0.796 0.844 0.343 | 0.89 | Br6 | 3.11 |
| Cs8 | 0.91 | 0.241 0.062 0.713 | 0.89 | Br22 | 3.25 |
| Cs5 | 0.91 | 0.519 0.453 0.222 | 0.89 | Br18 | 2.91 |
| Cs4 | 0.91 | 0.704 0.172 0.648 | 0.87 | Br5 | 3.01 |
| Cs7 | 0.91 | 0.259 0.844 0.343 | 0.88 | Br18 | 3.18 |
| Cs6 | 0.91 | 0.981 0.562 0.778 | 0.89 | Br17 | 2.97 |
| Br6 | 0.91 | 0.852 0.609 0.370 | 0.84 | Hg | 3.01 |
| Br3 | 0.90 | 0.537 0.609 0.028 | 0.83 | Cs5 | 3.00 |
| Br1 | 0.90 | 0.074 0.109 0.463 | 0.85 | Cs7 | 2.87 |
| Br15 | 0.90 | 0.074 0.609 0.028 | 0.83 | Cs1 | 2.97 |
| Br13 | 0.90 | 0.611 0.109 0.472 | 0.84 | Cs3 | 2.96 |
| Br10 | 0.90 | 0.704 0.812 0.704 | 0.85 | Hg | 2.97 |
| Br5 | 0.90 | 0.648 0.422 0.630 | 0.82 | Mn1 | 3.18 |
| Br7 | 0.90 | 0.241 0.891 0.870 | 0.82 | Cs2 | 2.99 |
| Br14 | 0.90 | 0.889 0.906 0.519 | 0.83 | Cs4 | 3.01 |
| Br2 | 0.90 | 0.426 0.922 0.519 | 0.81 | Cs8 | 2.91 |
| Br8 | 0.90 | 0.222 0.078 0.148 | 0.84 | Cs7 | 3.27 |
| Br18 | 0.90 | 0.463 0.547 0.343 | 0.83 | Cs5 | 3.04 |
| Br4 | 0.90 | 0.926 0.422 0.963 | 0.86 | Cs6 | 2.85 |
| Br20 | 0.90 | 0.815 0.078 0.148 | 0.83 | Mn2 | 3.26 |
| Br17 | 0.90 | 0.074 0.406 0.630 | 0.85 | Cs8 | 3.06 |
| Br16 | 0.90 | 0.444 0.406 0.972 | 0.85 | Cs2 | 3.00 |
| Br19 | 0.90 | 0.759 0.891 0.870 | 0.84 | Cs6 | 2.91 |
| Br11 | 0.89 | 0.574 0.703 0.222 | 0.83 | Pb1 | 3.11 |
| Br9 | 0.89 | 0.963 0.172 0.296 | 0.83 | Cs7 | 2.85 |
| Br23 | 0.89 | 0.259 0.703 0.213 | 0.85 | Mn2 | 2.98 |
| Br12 | 0.89 | 0.926 0.312 0.769 | 0.83 | Cs8 | 3.06 |
| Br21 | 0.89 | 0.481 0.203 0.269 | 0.83 | Cs5 | 3.04 |
| Sr1 | 0.89 | 0.259 0.172 0.917 | 0.69 | Br7 | 2.59 |
| Sr2 | 0.89 | 0.204 0.734 0.565 | 0.70 | Br14 | 2.59 |
| Br22 | 0.89 | 0.167 0.844 0.741 | 0.84 | Cs8 | 3.14 |
| Br24 | 0.89 | 0.259 0.328 0.750 | 0.85 | Cs8 | 3.05 |
| Mn1 | 0.72 | 0.759 0.375 0.435 | 0.46 | Br6 | 2.37 |
| Mn2 | 0.72 | 0.222 0.797 0.056 | 0.45 | Br3 | 2.34 |

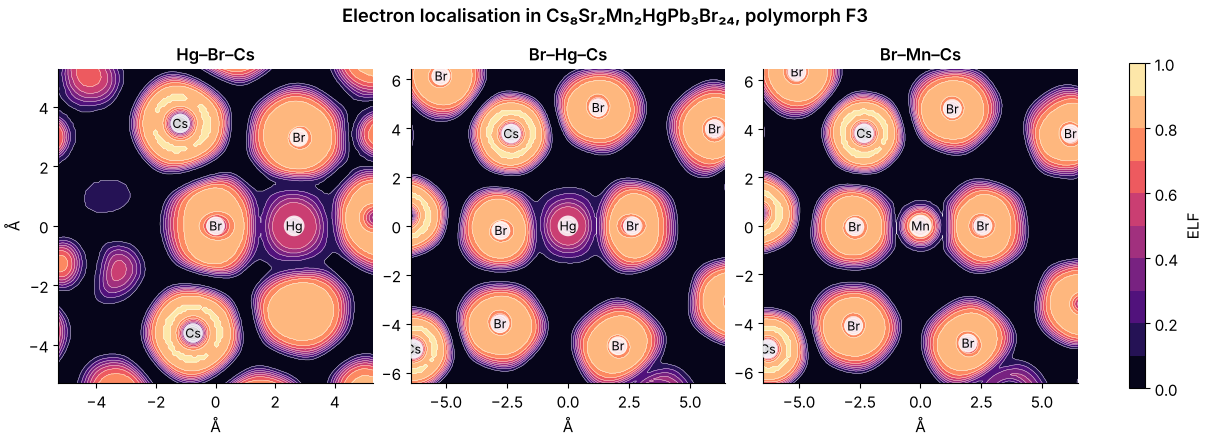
Ordering F3-199 (P1). The electron localisation function of the valence electrons in planes through Hg–Br–Cs, Br–Hg–Cs and Br–Mn–Cs. Atoms within 0.35 Å of a plane are labelled, and values inside their cores mean nothing. Any specks or ragged edges where the density is low are numerical noise.

VASP averages an electron's electrostatic energy in the smooth density over a small sphere round each nucleus. Between atoms of one element, a lower energy tends to bind the core electrons more tightly. It isn't a core level, which also feels exchange and correlation, and the true shape of the atom's own shells inside its sphere. So calculated core levels can split by more or less. These are VASP's values in eV, with the atoms in order of atomic number.

```
 average (electrostatic) potential at core
       1 -97.6833       2 -97.6981       3 -68.3595       4 -68.2188       5 -68.3704
       6 -68.4067       7 -68.5611       8 -68.8979       9 -68.6123      10 -68.5651
      11 -68.0126      12 -68.4568      13 -68.2844      14 -68.1816      15 -68.4217
      16 -68.3174      17 -68.4082      18 -68.4144      19 -68.3890      20 -68.5405
      21 -68.5540      22 -68.5572      23 -68.1617      24 -67.8336      25 -68.0287
      26 -67.8874      27 -63.9899      28 -63.9436      29 -76.3033      30 -76.2615
      31 -76.1674      32 -76.1996      33 -76.2070      34 -76.2922      35 -76.1959
      36 -76.2832      37 -99.1485      38 -60.1355      39 -60.0201      40 -60.0946
```

| Site | Energy at the core (eV) | Below the element's mean (eV) | Madelung potential of the Bader charges (V) | Of the nominal charges (V) |
| --- | --- | --- | --- | --- |
| Cs1 | -76.303 | +0.06 | -6.01 | -7.92 |
| Cs2 | -76.261 | +0.02 | -6.11 | -7.95 |
| Cs3 | -76.167 | -0.07 | -6.28 | -7.94 |
| Cs4 | -76.200 | -0.04 | -6.10 | -7.88 |
| Cs5 | -76.207 | -0.03 | -6.23 | -8.03 |
| Cs6 | -76.292 | +0.05 | -6.08 | -7.84 |
| Cs7 | -76.196 | -0.04 | -6.13 | -8.00 |
| Cs8 | -76.283 | +0.04 | -5.99 | -7.62 |
| Sr1 | -63.990 | +0.02 | -10.12 | -13.06 |
| Sr2 | -63.944 | -0.02 | -10.44 | -13.17 |
| Mn1 | -97.683 | -0.01 | -10.88 | -15.57 |
| Mn2 | -97.698 | +0.01 | -10.83 | -15.53 |
| Hg | -99.148 | 0.00 | -7.04 | -14.44 |
| Pb1 | -60.136 | +0.05 | -8.14 | -13.04 |
| Pb2 | -60.020 | -0.06 | -8.17 | -13.02 |
| Pb3 | -60.095 | +0.01 | -8.34 | -13.12 |
| Br1 | -68.359 | +0.01 | +5.49 | +8.10 |
| Br2 | -68.219 | -0.13 | +5.16 | +8.04 |
| Br3 | -68.370 | +0.02 | +5.54 | +8.05 |
| Br4 | -68.407 | +0.05 | +5.99 | +8.09 |
| Br5 | -68.561 | +0.21 | +5.81 | +9.33 |
| Br6 | -68.898 | +0.55 | +4.73 | +9.42 |
| Br7 | -68.612 | +0.26 | +6.55 | +9.30 |
| Br8 | -68.565 | +0.21 | +6.50 | +9.15 |
| Br9 | -68.013 | -0.34 | +5.50 | +7.14 |
| Br10 | -68.457 | +0.11 | +3.81 | +7.37 |
| Br11 | -68.284 | -0.07 | +4.82 | +6.87 |
| Br12 | -68.182 | -0.17 | +4.92 | +7.03 |
| Br13 | -68.422 | +0.07 | +5.63 | +8.37 |
| Br14 | -68.317 | -0.03 | +5.21 | +8.31 |
| Br15 | -68.408 | +0.06 | +5.58 | +8.17 |
| Br16 | -68.414 | +0.06 | +6.07 | +8.26 |
| Br17 | -68.389 | +0.04 | +5.36 | +8.91 |
| Br18 | -68.540 | +0.19 | +6.36 | +9.07 |
| Br19 | -68.554 | +0.20 | +6.31 | +9.16 |
| Br20 | -68.557 | +0.21 | +5.88 | +9.22 |
| Br21 | -68.162 | -0.19 | +5.09 | +7.11 |
| Br22 | -67.834 | -0.52 | +5.89 | +6.96 |
| Br23 | -68.029 | -0.32 | +5.64 | +7.29 |
| Br24 | -67.887 | -0.46 | +6.10 | +7.07 |

The Madelung potentials are Ewald sums over point charges at the other nuclei. A higher one binds electrons more tightly, but it leaves out the atom's own charge and the shapes of its neighbours, so it need not follow small shifts. Their energy, E = ½ Σ qV, is -2.90 eV per atom with the Bader charges and -6.01 with the nominal ones.

### Ordering F3-105 (P1)

The cell has 40 atoms, and these vectors in Å, which fix the axes x, y and z and all fractional coordinates: a₁ = (8.9441, -0.0024, 0.0017); a₂ = (4.4643, 9.6824, 0.0043); a₃ = (4.4611, -0.3388, 16.4276). The density is that of r²SCAN+rVV10 in VASP at 600 eV, on a 2×2×1 mesh of k-points, and is tabulated on a grid of 150×180×288 points. A Hubbard U − J of 1.7 eV on the d shell of Mn is added, as calculated in VASP for this composition, chosen within the range tried to match HSE06's moment, and the structure is kept as it was relaxed, without a U and with the relaxation's own spins. The spins are parallel, as in the relaxation, which need not be the lowest order.

```
       N       E                     dE             d eps       ncg     rms          rms(c)
DAV:   1     0.527475377833E+04    0.52748E+04   -0.15405E+05  3840   0.172E+03
DAV:   2     0.268330830230E+03   -0.50064E+04   -0.48239E+04  5820   0.683E+02
DAV:   3    -0.845537449789E+03   -0.11139E+04   -0.10710E+04  6840   0.343E+02
DAV:   4    -0.968434104729E+03   -0.12290E+03   -0.12094E+03  6960   0.111E+02
DAV:   5    -0.977102010539E+03   -0.86679E+01   -0.85711E+01  6495   0.314E+01
DAV:   6    -0.978027710194E+03   -0.92570E+00   -0.91826E+00  6195   0.111E+01    0.396E+01
DAV:   7    -0.878124791031E+03    0.99903E+02   -0.85020E+01  6135   0.558E+01    0.219E+01
DAV:   8    -0.877550749265E+03    0.57404E+00   -0.66052E+00  7050   0.152E+01    0.179E+01
DAV:   9    -0.875711060756E+03    0.18397E+01   -0.83332E+00  6300   0.173E+01    0.110E+01
DAV:  10    -0.876164112883E+03   -0.45305E+00   -0.50191E+00  6240   0.732E+00    0.715E+00
DAV:  11    -0.876231336625E+03   -0.67224E-01   -0.57301E-01  6480   0.409E+00    0.522E+00
DAV:  12    -0.876109565258E+03    0.12177E+00   -0.47493E-01  6495   0.488E+00    0.182E+00
DAV:  13    -0.876099922606E+03    0.96427E-02   -0.15289E-01  6285   0.112E+00    0.683E-01
DAV:  14    -0.876100821904E+03   -0.89930E-03   -0.14155E-02  6930   0.841E-01    0.331E-01
DAV:  15    -0.876100427562E+03    0.39434E-03   -0.35790E-03  6255   0.523E-01    0.240E-01
DAV:  16    -0.876100111123E+03    0.31644E-03   -0.38382E-03  6375   0.229E-01    0.158E-01
DAV:  17    -0.876099749020E+03    0.36210E-03   -0.10328E-03  6210   0.280E-01    0.837E-02
DAV:  18    -0.876099528233E+03    0.22079E-03   -0.10789E-03  6495   0.158E-01    0.439E-02
DAV:  19    -0.876099417929E+03    0.11030E-03   -0.30261E-04  6000   0.148E-01    0.307E-02
DAV:  20    -0.876099332431E+03    0.85498E-04   -0.10448E-04  5370   0.718E-02    0.292E-02
DAV:  21    -0.876099313047E+03    0.19385E-04   -0.13337E-04  5565   0.578E-02    0.178E-02
DAV:  22    -0.876099312678E+03    0.36832E-06   -0.42491E-05  3960   0.388E-02
   1 F= -.87609931E+03 E0= -.87609931E+03  d E =-.262902E-35  mag=    10.0000
```

This is critic2's table, with the atoms in order of atomic number. Volumes are in bohr³, each of 0.14818 Å³. The last column has the valence electrons in each basin, and the columns cp, ncp and mult, which label the sites, aren't used. Nor are Pop and Lap, the sums of the whole density and its Laplacian, which the cusps spoil.

```
* Integrated atomic properties
# Integrable properties 1 to 4
# Id   cp   ncp   Name  Z   mult     Volume            Pop             Lap          electrons
  1    1    1      Mn   25  --   8.62678970E+01  2.35480448E+01  2.59635776E-02  1.36479041E+01
  2    2    2      Mn   25  --   8.60565996E+01  2.54486936E+01 -3.07350159E+00  1.36450501E+01
  3    3    3      Br   35  --   2.63740537E+02  3.46141423E+01 -1.54896553E+00  7.66268077E+00
  4    4    4      Br   35  --   2.73261178E+02  3.44293773E+01 -6.29261099E-01  7.72811459E+00
  5    5    5      Br   35  --   2.70299788E+02  3.61843871E+01  6.52801931E-02  7.76875837E+00
  6    6    6      Br   35  --   2.55230736E+02  3.66374470E+01  1.10766929E+00  7.67818628E+00
  7    7    7      Br   35  --   2.73190563E+02  3.60165191E+01  2.17384311E-02  7.71733750E+00
  8    8    8      Br   35  --   2.65225100E+02  3.52297883E+01 -2.62553184E-01  7.65385503E+00
  9    9    9      Br   35  --   2.45684310E+02  4.60701125E+01  1.38300123E+00  7.67140805E+00
  10   10   10     Br   35  --   2.48809683E+02  3.50990758E+01 -2.28021708E+00  7.55538337E+00
  11   11   11     Br   35  --   2.81076667E+02  3.46821796E+01  1.46623729E+01  7.68578429E+00
  12   12   12     Br   35  --   2.86918586E+02  3.43788196E+01  5.16561575E-01  7.69203490E+00
  13   13   13     Br   35  --   2.93492010E+02  3.48434046E+01  1.32914769E+00  7.80423153E+00
  14   14   14     Br   35  --   2.72658836E+02  3.44958925E+01  1.52534562E+00  7.74880207E+00
  15   15   15     Br   35  --   2.64275575E+02  3.80418988E+01 -4.11748977E+00  7.66444113E+00
  16   16   16     Br   35  --   2.66630132E+02  3.45509817E+01  3.12997925E+00  7.72329804E+00
  17   17   17     Br   35  --   2.65680880E+02  3.47463020E+01 -1.11978053E-01  7.76506221E+00
  18   18   18     Br   35  --   2.55005243E+02  3.46935944E+01  3.03297284E+00  7.67719845E+00
  19   19   19     Br   35  --   2.74654508E+02  3.55326152E+01 -8.68436055E-01  7.71540223E+00
  20   20   20     Br   35  --   2.68619910E+02  3.50478895E+01  9.81584397E+00  7.69753923E+00
  21   21   21     Br   35  --   2.57691636E+02  3.51502106E+01  3.08202709E+00  7.72916273E+00
  22   22   22     Br   35  --   2.53751798E+02  3.58524124E+01  9.65979589E+00  7.74493600E+00
  23   23   23     Br   35  --   2.89064820E+02  3.48917182E+01  1.67119032E+00  7.70122076E+00
  24   24   24     Br   35  --   2.89218610E+02  3.46823004E+01 -3.56888065E-01  7.80039598E+00
  25   25   25     Br   35  --   2.76986261E+02  3.44275530E+01 -1.61500150E+01  7.74857116E+00
  26   26   26     Br   35  --   2.67114880E+02  3.42144079E+01  1.37757771E+00  7.50763156E+00
  27   27   27     Sr   38  --   1.34217783E+02  3.49443341E+01  3.53593572E-01  8.41942276E+00
  28   28   28     Sr   38  --   1.31011240E+02  3.50179117E+01  7.38690743E-01  8.43436006E+00
  29   29   29     Cs   55  --   2.54772919E+02  5.24505738E+01 -2.59212235E+01  8.15643690E+00
  30   30   30     Cs   55  --   2.51260553E+02  5.24774916E+01 -3.92186299E-01  8.16044187E+00
  31   31   31     Cs   55  --   2.52253426E+02  5.24111084E+01 -1.03235978E+00  8.15981255E+00
  32   32   32     Cs   55  --   2.52244682E+02  5.27062293E+01 -6.10089395E-01  8.15797844E+00
  33   33   33     Cs   55  --   2.53312689E+02  1.63615895E+02  1.39130732E+01  8.15996929E+00
  34   34   34     Cs   55  --   2.55106867E+02  5.23911351E+01 -1.29389341E+00  8.16052790E+00
  35   35   35     Cs   55  --   2.54053865E+02  5.28335788E+01 -8.82720897E-01  8.16140889E+00
  36   36   36     Cs   55  --   2.55280654E+02  5.27456305E+01  4.06593200E-01  8.15562380E+00
  37   37   37     Hg   80  --   1.57737604E+02  7.78217610E+01 -2.28917900E+00  1.92502873E+01
  38   38   38     Pb   82  --   1.73732893E+02  7.90925306E+01 -6.67722035E+00  1.48308665E+01
  39   39   39     Pb   82  --   1.73241098E+02  7.88585243E+01  6.73440264E-01  1.48293981E+01
  40   40   40     Pb   82  --   1.72321172E+02  8.08378536E+01  6.31950987E-03  1.48290752E+01
------------------------------------------------------------------------------------------------
  Sum                            9.60115419E+03  1.82171433E+03  5.68823036E-11  3.58000000E+02
```

critic2 took 20.0 s, reading the grids included, with 16 threads (AMD EPYC).

The basins hold 358.000 of the cell's 358 valence electrons, and fill 1422.75 of its 1422.74 Å³. An atom's charge is the valence count that the calculation gives it, less the electrons N in its basin. Its radius is that of a sphere of the basin's volume.

The moments are sums of VASP's spin density in soft-edged spheres round the atoms, as large as can be without overlapping (radii Mn 1.17 Å). They miss the spin between the spheres, so they can lie below VASP's projected moments.

| Site | Atoms | Fractional position | Valence | N | Charge (e) | Volume (Å³) | Radius (Å) | Moment in a sphere (μB) |
| --- | --- | --- | --- | --- | --- | --- | --- | --- |
| Cs1 | 1 | 0.485 0.432 0.838 | 9 | 8.156 | +0.844 | 37.75 | 2.08 | 0.00 |
| Cs2 | 1 | 0.996 0.580 0.169 | 9 | 8.160 | +0.840 | 37.23 | 2.07 | 0.00 |
| Cs3 | 1 | 0.317 0.922 0.679 | 9 | 8.160 | +0.840 | 37.38 | 2.07 | 0.00 |
| Cs4 | 1 | 0.163 0.088 0.322 | 9 | 8.158 | +0.842 | 37.38 | 2.07 | 0.00 |
| Cs5 | 1 | 0.993 0.439 0.833 | 9 | 8.160 | +0.840 | 37.54 | 2.08 | 0.00 |
| Cs6 | 1 | 0.496 0.591 0.168 | 9 | 8.161 | +0.839 | 37.80 | 2.08 | 0.00 |
| Cs7 | 1 | 0.829 0.922 0.678 | 9 | 8.161 | +0.839 | 37.65 | 2.08 | 0.00 |
| Cs8 | 1 | 0.671 0.086 0.323 | 9 | 8.156 | +0.844 | 37.83 | 2.08 | 0.00 |
| Sr1 | 1 | 0.470 0.860 0.946 | 10 | 8.419 | +1.581 | 19.89 | 1.68 | 0.00 |
| Sr2 | 1 | 0.072 0.663 0.439 | 10 | 8.434 | +1.566 | 19.41 | 1.67 | 0.00 |
| Mn1 | 1 | 0.986 0.849 0.957 | 15 | 13.648 | +1.352 | 12.78 | 1.45 | +4.52 |
| Mn2 | 1 | 0.007 0.172 0.058 | 15 | 13.645 | +1.355 | 12.75 | 1.45 | +4.53 |
| Hg | 1 | 0.514 0.185 0.051 | 20 | 19.250 | +0.750 | 23.37 | 1.77 | 0.00 |
| Pb1 | 1 | 0.915 0.343 0.567 | 16 | 14.831 | +1.169 | 25.74 | 1.83 | 0.00 |
| Pb2 | 1 | 0.572 0.663 0.438 | 16 | 14.829 | +1.171 | 25.67 | 1.83 | 0.00 |
| Pb3 | 1 | 0.425 0.333 0.565 | 16 | 14.829 | +1.171 | 25.54 | 1.83 | 0.00 |
| Br1 | 1 | 0.798 0.159 0.500 | 7 | 7.663 | -0.663 | 39.08 | 2.11 | 0.00 |
| Br2 | 1 | 0.696 0.840 0.506 | 7 | 7.728 | -0.728 | 40.49 | 2.13 | 0.00 |
| Br3 | 1 | 0.793 0.702 0.007 | 7 | 7.769 | -0.769 | 40.05 | 2.12 | +0.02 |
| Br4 | 1 | 0.726 0.344 0.001 | 7 | 7.678 | -0.678 | 37.82 | 2.08 | +0.02 |
| Br5 | 1 | 0.953 0.463 0.385 | 7 | 7.717 | -0.717 | 40.48 | 2.13 | 0.00 |
| Br6 | 1 | 0.533 0.540 0.619 | 7 | 7.654 | -0.654 | 39.30 | 2.11 | 0.00 |
| Br7 | 1 | 0.853 0.989 0.097 | 7 | 7.671 | -0.671 | 36.41 | 2.06 | +0.03 |
| Br8 | 1 | 0.666 0.052 0.911 | 7 | 7.555 | -0.555 | 36.87 | 2.06 | +0.02 |
| Br9 | 1 | 0.906 0.213 0.721 | 7 | 7.686 | -0.686 | 41.65 | 2.15 | 0.00 |
| Br10 | 1 | 0.579 0.804 0.286 | 7 | 7.692 | -0.692 | 42.52 | 2.17 | 0.00 |
| Br11 | 1 | 0.624 0.712 0.787 | 7 | 7.804 | -0.804 | 43.49 | 2.18 | 0.00 |
| Br12 | 1 | 0.870 0.294 0.199 | 7 | 7.749 | -0.749 | 40.40 | 2.13 | +0.02 |
| Br13 | 1 | 0.285 0.162 0.500 | 7 | 7.664 | -0.664 | 39.16 | 2.11 | 0.00 |
| Br14 | 1 | 0.205 0.842 0.503 | 7 | 7.723 | -0.723 | 39.51 | 2.11 | 0.00 |
| Br15 | 1 | 0.267 0.681 0.004 | 7 | 7.765 | -0.765 | 39.37 | 2.11 | +0.02 |
| Br16 | 1 | 0.192 0.324 0.999 | 7 | 7.677 | -0.677 | 37.79 | 2.08 | +0.02 |
| Br17 | 1 | 0.444 0.462 0.386 | 7 | 7.715 | -0.715 | 40.70 | 2.13 | 0.00 |
| Br18 | 1 | 0.053 0.544 0.613 | 7 | 7.697 | -0.697 | 39.81 | 2.12 | 0.00 |
| Br19 | 1 | 0.292 0.996 0.109 | 7 | 7.729 | -0.729 | 38.19 | 2.09 | +0.02 |
| Br20 | 1 | 0.127 0.040 0.907 | 7 | 7.745 | -0.745 | 37.60 | 2.08 | +0.03 |
| Br21 | 1 | 0.412 0.203 0.722 | 7 | 7.701 | -0.701 | 42.84 | 2.17 | 0.00 |
| Br22 | 1 | 0.078 0.802 0.283 | 7 | 7.800 | -0.800 | 42.86 | 2.17 | 0.00 |
| Br23 | 1 | 0.095 0.741 0.813 | 7 | 7.749 | -0.749 | 41.05 | 2.14 | +0.02 |
| Br24 | 1 | 0.384 0.288 0.196 | 7 | 7.508 | -0.508 | 39.58 | 2.11 | 0.00 |

For an error bar the charges were found again in r²SCAN+U with lighter settings: 500 eV, a 2×1×1 mesh, a grid of 128×150×240 points and no rVV10.

```
* Integrated atomic properties
# Integrable properties 1 to 4
# Id   cp   ncp   Name  Z   mult     Volume            Pop             Lap          electrons
  1    1    1      Mn   25  --   8.61690157E+01  2.28811915E+01 -1.27637872E+00  1.36419355E+01
  2    2    2      Mn   25  --   8.59258395E+01  2.58421224E+01  5.06251722E-02  1.36385676E+01
  3    3    3      Br   35  --   2.63857903E+02  3.98140614E+01 -3.93926022E+00  7.66582563E+00
  4    4    4      Br   35  --   2.73322840E+02  3.46727287E+01  4.47076600E+00  7.72966521E+00
  5    5    5      Br   35  --   2.70290375E+02  3.42057692E+01  4.72216918E-01  7.77047012E+00
  6    6    6      Br   35  --   2.55268685E+02  3.44509715E+01  3.50398919E+00  7.68043161E+00
  7    7    7      Br   35  --   2.73185547E+02  3.41506159E+01  4.80537246E-01  7.72059862E+00
  8    8    8      Br   35  --   2.65257976E+02  3.54232007E+01  2.83883369E-01  7.65819467E+00
  9    9    9      Br   35  --   2.45665626E+02  3.42368771E+01 -1.13953961E+00  7.67439827E+00
  10   10   10     Br   35  --   2.48676365E+02  3.43964753E+01 -1.79851789E+00  7.55576260E+00
  11   11   11     Br   35  --   2.81185877E+02  6.49415434E+01 -5.17601094E+01  7.68959450E+00
  12   12   12     Br   35  --   2.87021779E+02  3.42725744E+01  4.58734242E+00  7.69521058E+00
  13   13   13     Br   35  --   2.93512663E+02  3.92835962E+01 -5.80724097E+00  7.80654620E+00
  14   14   14     Br   35  --   2.72709862E+02  3.49823380E+01  6.31236330E+00  7.75182946E+00
  15   15   15     Br   35  --   2.64400622E+02  3.44220866E+01  1.10525703E-01  7.66815554E+00
  16   16   16     Br   35  --   2.66709899E+02  3.44795590E+01 -1.31293152E+00  7.72572475E+00
  17   17   17     Br   35  --   2.65658102E+02  3.76590278E+01  5.37447670E-01  7.76654713E+00
  18   18   18     Br   35  --   2.55054628E+02  3.42636482E+01  8.44080650E-02  7.67963114E+00
  19   19   19     Br   35  --   2.74673582E+02  3.45921652E+01  7.72194693E-01  7.71918204E+00
  20   20   20     Br   35  --   2.68680779E+02  3.43850577E+01  2.41230042E+00  7.70180177E+00
  21   21   21     Br   35  --   2.57667703E+02  3.43832044E+01  4.58372139E-01  7.73177036E+00
  22   22   22     Br   35  --   2.53695334E+02  3.57587838E+01 -2.10510653E-01  7.74757990E+00
  23   23   23     Br   35  --   2.89210538E+02  3.50307532E+01  7.25428435E+01  7.70529784E+00
  24   24   24     Br   35  --   2.89232163E+02  3.54960708E+01  2.02773219E+00  7.80312393E+00
  25   25   25     Br   35  --   2.77004839E+02  3.55508884E+01  1.61263645E+01  7.75110731E+00
  26   26   26     Br   35  --   2.67120447E+02  3.56526984E+01 -6.69531752E+00  7.50854817E+00
  27   27   27     Sr   38  --   1.34356062E+02  4.73527245E+01  4.53675127E+00  8.41686047E+00
  28   28   28     Sr   38  --   1.31089167E+02  3.48443604E+01  3.36750628E-01  8.43211267E+00
  29   29   29     Cs   55  --   2.54726885E+02  5.84846173E+01  9.88193932E+00  8.15334145E+00
  30   30   30     Cs   55  --   2.51178116E+02  5.21977751E+01 -7.01536924E-02  8.15670977E+00
  31   31   31     Cs   55  --   2.52202863E+02  5.28734757E+01 -1.97679014E+00  8.15672910E+00
  32   32   32     Cs   55  --   2.52186596E+02  5.25342929E+01 -6.80817926E+00  8.15514836E+00
  33   33   33     Cs   55  --   2.53219728E+02  6.93725925E+01 -2.20155390E+01  8.15649126E+00
  34   34   34     Cs   55  --   2.55045641E+02  5.20751010E+01 -5.26928820E-01  8.15674826E+00
  35   35   35     Cs   55  --   2.53998955E+02  5.22471790E+01 -1.84154006E+01  8.15841818E+00
  36   36   36     Cs   55  --   2.55220587E+02  5.24816452E+01  1.82017754E+00  8.15266535E+00
  37   37   37     Hg   80  --   1.57778904E+02  7.66479891E+01 -4.52713481E+00  1.92470920E+01
  38   38   38     Pb   82  --   1.73647339E+02  7.75624265E+01 -2.41508070E+00  1.48247992E+01
  39   39   39     Pb   82  --   1.73131619E+02  7.67886525E+01 -6.26704509E-01  1.48227452E+01
  40   40   40     Pb   82  --   1.72212736E+02  7.88278926E+01 -4.87813153E-01  1.48226394E+01
------------------------------------------------------------------------------------------------
  Sum                            9.60115419E+03  1.75951873E+03 -5.62274671E-11  3.58000001E+02
```

critic2 took 10.8 s, reading the grids included, with 16 threads (AMD EPYC).

Then they were found with those settings in the hybrid HSE06, with no U.

```
       N       E                     dE             d eps       ncg     rms          rms(c)
DAV:   1    -0.195155422962E+03   -0.19516E+03   -0.11776E+01  2280   0.246E+01    0.328E+01
DAV:   2    -0.195122235777E+03    0.33187E-01   -0.52888E-01  2790   0.315E+00    0.296E+01
DAV:   3    -0.195050338959E+03    0.71897E-01   -0.10627E-01  2370   0.200E+00    0.235E+01
DAV:   4    -0.195025719974E+03    0.24619E-01   -0.41850E-02  2430   0.119E+00    0.183E+01
DAV:   5    -0.195017491648E+03    0.82283E-02   -0.13416E-02  2040   0.664E-01    0.141E+01
DAV:   6    -0.195014635172E+03    0.28565E-02   -0.50772E-03  1950   0.419E-01    0.109E+01
DAV:   7    -0.195013602357E+03    0.10328E-02   -0.17353E-03  1500   0.253E-01    0.833E+00
DAV:   8    -0.195013216189E+03    0.38617E-03   -0.80669E-04  1440   0.195E-01    0.636E+00
DAV:   9    -0.195013072039E+03    0.14415E-03   -0.44664E-04  1200   0.158E-01    0.483E+00
DAV:  10    -0.195013022761E+03    0.49279E-04   -0.33848E-04  1200   0.146E-01    0.365E+00
DAV:  11    -0.195013016227E+03    0.65338E-05   -0.28550E-04  1200   0.127E-01    0.276E+00
DAV:  12    -0.195013025332E+03   -0.91053E-05   -0.22352E-04  1200   0.127E-01    0.210E+00
DAV:  13    -0.195013036273E+03   -0.10940E-04   -0.18260E-04  1200   0.117E-01    0.160E+00
DAV:  14    -0.195013046840E+03   -0.10568E-04   -0.13569E-04  1200   0.105E-01
   1 F= -.19501305E+03 E0= -.19501305E+03  d E =-.356315E-97  mag=    10.0000
```

```
* Integrated atomic properties
# Integrable properties 1 to 4
# Id   cp   ncp   Name  Z   mult     Volume            Pop             Lap          electrons
  1    1    1      Mn   25  --   8.67314287E+01  2.28901177E+01 -1.19557706E+00  1.36511911E+01
  2    2    2      Mn   25  --   8.65192221E+01  2.58511772E+01  2.30284667E-01  1.36480366E+01
  3    3    3      Br   35  --   2.64837275E+02  3.98265280E+01 -3.60974216E+00  7.67633093E+00
  4    4    4      Br   35  --   2.73864698E+02  3.46797703E+01  4.29550988E+00  7.73456749E+00
  5    5    5      Br   35  --   2.70393914E+02  3.42044604E+01  2.42202565E-01  7.77064839E+00
  6    6    6      Br   35  --   2.55673181E+02  3.44553936E+01  3.57576482E+00  7.68618873E+00
  7    7    7      Br   35  --   2.73989193E+02  3.41600449E+01  4.03878285E-01  7.72883683E+00
  8    8    8      Br   35  --   2.66509141E+02  3.54385036E+01 -2.03974378E-01  7.67208117E+00
  9    9    9      Br   35  --   2.45858351E+02  3.42382696E+01 -1.17059408E+00  7.67727386E+00
  10   10   10     Br   35  --   2.48965620E+02  3.44005920E+01 -1.54259930E+00  7.56158900E+00
  11   11   11     Br   35  --   2.81921513E+02  6.49494479E+01 -5.32416081E+01  7.69597730E+00
  12   12   12     Br   35  --   2.87807938E+02  3.42798949E+01  4.60235419E+00  7.70196833E+00
  13   13   13     Br   35  --   2.93730773E+02  3.92848548E+01 -5.50507363E+00  7.80714240E+00
  14   14   14     Br   35  --   2.72854918E+02  3.49814044E+01  6.21275416E+00  7.75101117E+00
  15   15   15     Br   35  --   2.65362948E+02  3.44345714E+01 -1.95172307E-01  7.67863035E+00
  16   16   16     Br   35  --   2.67197856E+02  3.44864256E+01 -1.28138024E+00  7.73042577E+00
  17   17   17     Br   35  --   2.65792641E+02  3.76572064E+01  2.01048126E-01  7.76621967E+00
  18   18   18     Br   35  --   2.55433518E+02  3.42680924E+01 -1.80737565E-01  7.68531307E+00
  19   19   19     Br   35  --   2.75480001E+02  3.46015681E+01  8.20918742E-01  7.72740636E+00
  20   20   20     Br   35  --   2.69543986E+02  3.43951049E+01  1.27784508E+00  7.71025160E+00
  21   21   21     Br   35  --   2.57957154E+02  3.43853284E+01  5.36559380E-01  7.73510527E+00
  22   22   22     Br   35  --   2.53628653E+02  3.57563066E+01 -2.38615791E-01  7.74586430E+00
  23   23   23     Br   35  --   2.89990990E+02  3.50385147E+01  7.23331505E+01  7.71146306E+00
  24   24   24     Br   35  --   2.89439124E+02  3.54969954E+01  1.80042044E+00  7.80306625E+00
  25   25   25     Br   35  --   2.77157355E+02  3.55501405E+01  1.59975706E+01  7.75048549E+00
  26   26   26     Br   35  --   2.67686771E+02  3.56588857E+01 -6.78003041E+00  7.51618919E+00
  27   27   27     Sr   38  --   1.34364781E+02  4.73528796E+01  4.45917632E+00  8.41839503E+00
  28   28   28     Sr   38  --   1.31053668E+02  3.48456000E+01  3.98012218E-01  8.43301611E+00
  29   29   29     Cs   55  --   2.54232500E+02  5.84834890E+01  9.64359931E+00  8.15291528E+00
  30   30   30     Cs   55  --   2.50683736E+02  5.21962096E+01 -4.82524444E-02  8.15663890E+00
  31   31   31     Cs   55  --   2.51623287E+02  5.28725342E+01 -1.71804190E+00  8.15503046E+00
  32   32   32     Cs   55  --   2.51608369E+02  5.25332579E+01 -6.51681299E+00  8.15384116E+00
  33   33   33     Cs   55  --   2.52705799E+02  6.93714153E+01 -2.11576740E+01  8.15581428E+00
  34   34   34     Cs   55  --   2.54595122E+02  5.20734044E+01 -4.47531908E-01  8.15676877E+00
  35   35   35     Cs   55  --   2.53432835E+02  5.22463598E+01 -1.73013940E+01  8.15684429E+00
  36   36   36     Cs   55  --   2.54664072E+02  5.24807023E+01  1.85722337E+00  8.15155767E+00
  37   37   37     Hg   80  --   1.56342137E+02  7.66152088E+01 -4.60255857E+00  1.92166934E+01
  38   38   38     Pb   82  --   1.71141047E+02  7.75286290E+01 -1.80676544E+00  1.47908140E+01
  39   39   39     Pb   82  --   1.70676475E+02  7.67556858E+01 -6.03762455E-01  1.47897619E+01
  40   40   40     Pb   82  --   1.69702200E+02  7.87940459E+01  4.59626123E-01  1.47886462E+01
------------------------------------------------------------------------------------------------
  Sum                            9.60115419E+03  1.75951902E+03 -9.83341186E-12  3.58000001E+02
```

The error bar is the root of the sum of the squares of the two changes in each element's mean. It covers the settings and the choice between these two functionals, and not the choice of how to divide space.

| Element | First run (e) | Lighter settings (e) | HSE06 (e) | ± |
| --- | --- | --- | --- | --- |
| Cs | +0.841 | +0.844 | +0.845 | 0.003 |
| Sr | +1.573 | +1.575 | +1.574 | 0.003 |
| Mn | +1.354 | +1.360 | +1.350 | 0.011 |
| Hg | +0.750 | +0.753 | +0.783 | 0.031 |
| Pb | +1.170 | +1.177 | +1.210 | 0.034 |
| Br | -0.702 | -0.704 | -0.709 | 0.006 |

Hirshfeld's rule divides space otherwise. It shares the density at each point among the atoms in proportion to their free, neutral densities, and usually gives smaller charges. Here it was applied to the smooth valence density of the first run.

```
* Integrated atomic properties
# Integrable properties 1 to 4
# Id   cp   ncp   Name  Z   mult     Volume            Pop             Lap          electrons
  1    1    1      Mn   25  --   1.64716846E+02  2.46480380E+01  1.70200377E+00  1.47173887E+01
  2    2    2      Mn   25  --   1.64416080E+02  2.65569550E+01  1.72369275E+00  1.47236636E+01
  3    3    3      Br   35  --   2.06209093E+02  3.41270265E+01 -1.02681436E+00  7.18465169E+00
  4    4    4      Br   35  --   2.07446616E+02  3.38817237E+01 -1.16248349E+00  7.19217615E+00
  5    5    5      Br   35  --   2.03319730E+02  3.55859905E+01 -1.22642074E+00  7.18514712E+00
  6    6    6      Br   35  --   2.02504371E+02  3.61580332E+01 -9.43837351E-01  7.20981772E+00
  7    7    7      Br   35  --   2.06397809E+02  3.54613774E+01 -1.18271424E+00  7.17354667E+00
  8    8    8      Br   35  --   2.07315662E+02  3.47402024E+01 -1.02689264E+00  7.17254764E+00
  9    9    9      Br   35  --   1.96415055E+02  4.55223036E+01 -1.03365612E+00  7.13745221E+00
  10   10   10     Br   35  --   1.97440117E+02  3.46175684E+01 -9.05086931E-01  7.08632166E+00
  11   11   11     Br   35  --   2.18303874E+02  3.42070768E+01 -1.00905773E+00  7.22031578E+00
  12   12   12     Br   35  --   2.19515984E+02  3.38922622E+01 -1.04150122E+00  7.21531815E+00
  13   13   13     Br   35  --   2.15760073E+02  3.42850546E+01 -1.21148652E+00  7.25881843E+00
  14   14   14     Br   35  --   2.11355592E+02  3.39610782E+01 -1.05213066E+00  7.22817575E+00
  15   15   15     Br   35  --   2.07479912E+02  3.75614420E+01 -1.02255771E+00  7.19281153E+00
  16   16   16     Br   35  --   2.03957170E+02  3.40062231E+01 -1.15853329E+00  7.19051962E+00
  17   17   17     Br   35  --   2.00806677E+02  3.41409733E+01 -1.22893067E+00  7.17528992E+00
  18   18   18     Br   35  --   2.02257439E+02  3.42048091E+01 -9.49687269E-01  7.20002857E+00
  19   19   19     Br   35  --   2.07280110E+02  3.49776323E+01 -1.17887854E+00  7.17160920E+00
  20   20   20     Br   35  --   2.04800707E+02  3.44944383E+01 -1.16936850E+00  7.15523466E+00
  21   21   21     Br   35  --   2.00811393E+02  3.45903887E+01 -1.11091156E+00  7.18295691E+00
  22   22   22     Br   35  --   1.93994929E+02  3.52167404E+01 -1.22949575E+00  7.12511057E+00
  23   23   23     Br   35  --   2.20157291E+02  3.44057245E+01 -1.03966633E+00  7.22486817E+00
  24   24   24     Br   35  --   2.14629157E+02  3.41252762E+01 -1.20708981E+00  7.25641473E+00
  25   25   25     Br   35  --   2.11916539E+02  3.38803074E+01 -1.08151533E+00  7.21563905E+00
  26   26   26     Br   35  --   2.16044425E+02  3.38448275E+01 -7.00380770E-01  7.14877951E+00
  27   27   27     Sr   38  --   2.89322241E+02  3.62572489E+01  2.77801857E+00  9.70195607E+00
  28   28   28     Sr   38  --   2.83711968E+02  3.63481151E+01  2.76604890E+00  9.73252259E+00
  29   29   29     Cs   55  --   3.51028773E+02  5.31069409E+01  1.64754325E+00  8.79685523E+00
  30   30   30     Cs   55  --   3.46748726E+02  5.31322749E+01  1.64283056E+00  8.79934165E+00
  31   31   31     Cs   55  --   3.48138028E+02  5.30671206E+01  1.63016866E+00  8.79937740E+00
  32   32   32     Cs   55  --   3.49093561E+02  5.33629860E+01  1.64685500E+00  8.79826368E+00
  33   33   33     Cs   55  --   3.49123907E+02  1.64269027E+02  1.61646770E+00  8.79720179E+00
  34   34   34     Cs   55  --   3.48800760E+02  5.30279338E+01  1.57965169E+00  8.78188770E+00
  35   35   35     Cs   55  --   3.47712840E+02  5.34725021E+01  1.57678526E+00  8.78445224E+00
  36   36   36     Cs   55  --   3.53165586E+02  5.33995153E+01  1.64413228E+00  8.79335267E+00
  37   37   37     Hg   80  --   1.82298944E+02  7.81381997E+01  2.04694490E-02  1.95578199E+01
  38   38   38     Pb   82  --   2.49369237E+02  7.98429852E+01  1.31560343E+00  1.55722343E+01
  39   39   39     Pb   82  --   2.48399804E+02  7.96022027E+01  1.28351887E+00  1.55642676E+01
  40   40   40     Pb   82  --   2.48987161E+02  8.15938001E+01  1.32530738E+00  1.55758634E+01
------------------------------------------------------------------------------------------------
  Sum                            9.60115419E+03  1.82171433E+03  9.42228984E-09  3.58000000E+02
```

critic2 took 39.9 s, reading the grids included, with 16 threads (AMD EPYC).

| Element | Valence | Mean N | Hirshfeld charge (e) | Bader charge (e) |
| --- | --- | --- | --- | --- |
| Cs | 9 | 8.794 | +0.206 | +0.841 |
| Sr | 10 | 9.717 | +0.283 | +1.573 |
| Mn | 15 | 14.721 | +0.279 | +1.354 |
| Hg | 20 | 19.558 | +0.442 | +0.750 |
| Pb | 16 | 15.571 | +0.429 | +1.170 |
| Br | 7 | 7.188 | -0.188 | -0.702 |

The nominal charges are oxidation states that were assumed with the composition, and not calculated, so they need not be this structure's. Against them the mean Bader charges are Cs +0.84 for +1 (84%), Sr +1.57 for +2 (79%), Mn +1.35 for +2 (68%), Hg +0.75 for +2 (37%), Pb +1.17 for +2 (59%) and Br -0.70 for -1 (70%).

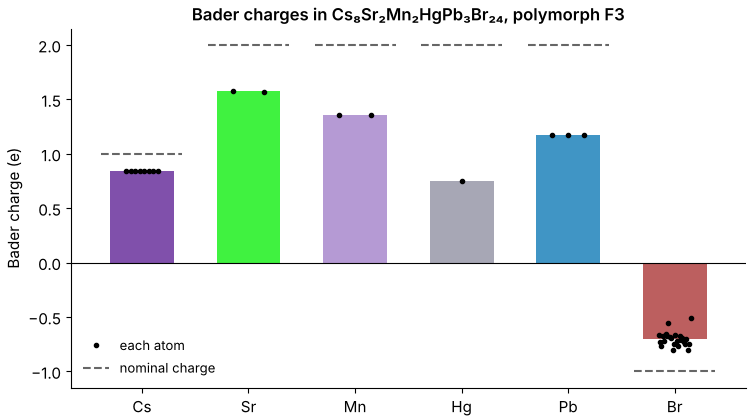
Ordering F3-105 (P1). The Bader charge of each atom (dots) and each element's mean (bars), with the assumed nominal charges (dashed).

Neighbours are pairs with no third atom in the sphere that they span, and within 1.2 times either atom's nearest distance, with each distance scaled by the two covalent radii. A contact with under a fifth of the density of the densest one between the same elements is left out, as is one whose line dips twice. Along each pair's straight line the density of all electrons was interpolated, and its least value found. That lies close to the bond critical point of an unbent bond. It is low where closed shells touch, and higher where electrons are shared. Its place divides the distance into two radii.

| Pair | Distance (Å) | In the cell | Least density (e/Å³) | First radius (Å) | Second radius (Å) |
| --- | --- | --- | --- | --- | --- |
| Hg–Br24 | 2.561 | 1 | 0.483 | 1.25 | 1.31 |
| Hg–Br8 | 2.628 | 1 | 0.422 | 1.29 | 1.34 |
| Hg–Br4 | 2.957 | 1 | 0.222 | 1.45 | 1.51 |
| Hg–Br16 | 2.973 | 1 | 0.216 | 1.46 | 1.52 |
| Mn1–Br23 | 2.569 | 1 | 0.334 | 1.13 | 1.44 |
| Mn2–Br12 | 2.576 | 1 | 0.329 | 1.13 | 1.44 |
| Mn1–Br7 | 2.645 | 1 | 0.286 | 1.16 | 1.48 |
| Mn1–Br15 | 2.680 | 1 | 0.265 | 1.18 | 1.50 |
| Mn1–Br3 | 2.722 | 1 | 0.245 | 1.20 | 1.52 |
| Mn2–Br16 | 2.729 | 1 | 0.242 | 1.20 | 1.53 |
| Mn2–Br19 | 2.763 | 1 | 0.227 | 1.22 | 1.55 |
| Mn2–Br20 | 2.778 | 1 | 0.219 | 1.22 | 1.56 |
| Mn2–Br7 | 2.778 | 1 | 0.220 | 1.22 | 1.56 |
| Mn2–Br4 | 2.779 | 1 | 0.220 | 1.22 | 1.56 |
| Mn1–Br20 | 2.782 | 1 | 0.218 | 1.22 | 1.56 |
| Mn1–Br8 | 3.035 | 1 | 0.131 | 1.34 | 1.70 |
| Pb1–Br9 | 2.851 | 1 | 0.294 | 1.37 | 1.48 |
| Pb2–Br10 | 2.868 | 1 | 0.284 | 1.38 | 1.49 |
| Pb3–Br21 | 2.886 | 1 | 0.275 | 1.39 | 1.50 |
| Pb2–Br14 | 2.975 | 1 | 0.231 | 1.43 | 1.55 |
| Pb2–Br2 | 2.992 | 1 | 0.224 | 1.44 | 1.56 |
| Pb1–Br1 | 2.999 | 1 | 0.221 | 1.44 | 1.56 |
| Pb1–Br13 | 3.005 | 1 | 0.220 | 1.44 | 1.56 |
| Pb3–Br1 | 3.014 | 1 | 0.216 | 1.45 | 1.57 |
| Pb3–Br13 | 3.021 | 1 | 0.214 | 1.48 | 1.54 |
| Pb3–Br6 | 3.043 | 1 | 0.205 | 1.49 | 1.55 |
| Pb3–Br18 | 3.071 | 1 | 0.194 | 1.50 | 1.57 |
| Pb1–Br6 | 3.105 | 1 | 0.183 | 1.52 | 1.58 |
| Pb2–Br17 | 3.107 | 1 | 0.182 | 1.52 | 1.58 |
| Pb2–Br5 | 3.111 | 1 | 0.180 | 1.52 | 1.59 |
| Pb1–Br18 | 3.120 | 1 | 0.177 | 1.53 | 1.59 |
| Pb3–Br17 | 3.222 | 1 | 0.147 | 1.58 | 1.64 |
| Pb1–Br5 | 3.224 | 1 | 0.147 | 1.58 | 1.64 |
| Pb2–Br6 | 3.230 | 1 | 0.145 | 1.58 | 1.65 |
| Sr2–Br22 | 2.927 | 1 | 0.204 | 1.38 | 1.55 |
| Sr1–Br11 | 2.945 | 1 | 0.197 | 1.38 | 1.56 |
| Sr1–Br19 | 2.973 | 1 | 0.185 | 1.40 | 1.58 |
| Sr2–Br14 | 3.025 | 1 | 0.165 | 1.42 | 1.60 |
| Sr2–Br2 | 3.037 | 1 | 0.161 | 1.43 | 1.61 |
| Sr2–Br5 | 3.046 | 1 | 0.158 | 1.43 | 1.61 |
| Sr2–Br17 | 3.051 | 1 | 0.157 | 1.43 | 1.62 |
| Sr1–Br3 | 3.069 | 1 | 0.151 | 1.44 | 1.63 |
| Sr1–Br20 | 3.072 | 1 | 0.151 | 1.44 | 1.63 |
| Sr1–Br15 | 3.088 | 1 | 0.145 | 1.45 | 1.64 |
| Sr2–Br18 | 3.107 | 1 | 0.140 | 1.46 | 1.65 |
| Sr1–Br8 | 3.137 | 1 | 0.131 | 1.44 | 1.69 |
| Cs2–Br3 | 3.559 | 1 | 0.076 | 1.78 | 1.78 |
| Cs3–Br11 | 3.565 | 1 | 0.077 | 1.78 | 1.78 |
| Cs7–Br11 | 3.565 | 1 | 0.078 | 1.78 | 1.78 |
| Cs8–Br22 | 3.567 | 1 | 0.077 | 1.78 | 1.78 |
| Cs5–Br16 | 3.571 | 1 | 0.075 | 1.79 | 1.79 |
| Cs6–Br10 | 3.574 | 1 | 0.076 | 1.79 | 1.79 |
| Cs5–Br4 | 3.578 | 1 | 0.074 | 1.79 | 1.79 |
| Cs6–Br22 | 3.578 | 1 | 0.076 | 1.79 | 1.79 |
| Cs8–Br10 | 3.581 | 1 | 0.074 | 1.79 | 1.79 |
| Cs5–Br11 | 3.591 | 1 | 0.074 | 1.80 | 1.80 |
| Cs2–Br22 | 3.592 | 1 | 0.074 | 1.80 | 1.80 |
| Cs3–Br23 | 3.597 | 1 | 0.073 | 1.80 | 1.80 |
| Cs4–Br22 | 3.597 | 1 | 0.073 | 1.80 | 1.80 |
| Cs7–Br23 | 3.598 | 1 | 0.073 | 1.80 | 1.80 |
| Cs2–Br15 | 3.603 | 1 | 0.070 | 1.80 | 1.80 |
| Cs1–Br15 | 3.604 | 1 | 0.072 | 1.80 | 1.80 |
| Cs8–Br12 | 3.604 | 1 | 0.072 | 1.80 | 1.80 |
| Cs6–Br4 | 3.605 | 1 | 0.072 | 1.80 | 1.80 |
| Cs7–Br21 | 3.606 | 1 | 0.072 | 1.80 | 1.80 |
| Cs4–Br19 | 3.610 | 1 | 0.068 | 1.80 | 1.80 |
| Cs3–Br21 | 3.612 | 1 | 0.071 | 1.81 | 1.81 |
| Cs7–Br9 | 3.618 | 1 | 0.070 | 1.81 | 1.81 |
| Cs4–Br10 | 3.620 | 1 | 0.069 | 1.81 | 1.81 |
| Cs2–Br10 | 3.621 | 1 | 0.070 | 1.81 | 1.81 |
| Cs2–Br12 | 3.623 | 1 | 0.070 | 1.81 | 1.81 |
| Cs3–Br9 | 3.623 | 1 | 0.069 | 1.81 | 1.81 |
| Cs1–Br9 | 3.633 | 1 | 0.068 | 1.82 | 1.82 |
| Cs5–Br21 | 3.640 | 1 | 0.067 | 1.82 | 1.82 |
| Cs1–Br21 | 3.641 | 1 | 0.067 | 1.82 | 1.82 |
| Cs6–Br12 | 3.643 | 1 | 0.067 | 1.82 | 1.82 |
| Cs1–Br11 | 3.646 | 1 | 0.067 | 1.82 | 1.82 |
| Cs5–Br9 | 3.646 | 1 | 0.066 | 1.82 | 1.82 |
| Cs4–Br12 | 3.648 | 1 | 0.067 | 1.82 | 1.82 |
| Cs8–Br24 | 3.650 | 1 | 0.065 | 1.82 | 1.82 |
| Cs5–Br23 | 3.661 | 1 | 0.065 | 1.83 | 1.83 |
| Cs2–Br24 | 3.666 | 1 | 0.064 | 1.83 | 1.83 |
| Cs4–Br24 | 3.676 | 1 | 0.062 | 1.84 | 1.84 |
| Cs3–Br14 | 3.679 | 1 | 0.062 | 1.84 | 1.84 |
| Cs4–Br1 | 3.687 | 1 | 0.060 | 1.84 | 1.84 |
| Cs3–Br2 | 3.700 | 1 | 0.059 | 1.85 | 1.85 |
| Cs6–Br15 | 3.702 | 1 | 0.059 | 1.85 | 1.85 |
| Cs2–Br16 | 3.704 | 1 | 0.059 | 1.85 | 1.85 |
| Cs7–Br14 | 3.708 | 1 | 0.058 | 1.85 | 1.85 |
| Cs6–Br24 | 3.719 | 1 | 0.058 | 1.86 | 1.86 |
| Cs4–Br13 | 3.722 | 1 | 0.057 | 1.86 | 1.86 |
| Cs1–Br16 | 3.724 | 1 | 0.057 | 1.86 | 1.86 |
| Cs7–Br2 | 3.729 | 1 | 0.056 | 1.86 | 1.86 |
| Cs2–Br5 | 3.743 | 1 | 0.053 | 1.87 | 1.87 |
| Cs7–Br1 | 3.743 | 1 | 0.055 | 1.87 | 1.87 |
| Cs8–Br1 | 3.744 | 1 | 0.054 | 1.87 | 1.87 |
| Cs1–Br23 | 3.753 | 1 | 0.055 | 1.88 | 1.88 |
| Cs4–Br5 | 3.753 | 1 | 0.052 | 1.88 | 1.88 |
| Cs1–Br4 | 3.763 | 1 | 0.053 | 1.88 | 1.88 |
| Cs1–Br6 | 3.765 | 1 | 0.051 | 1.88 | 1.88 |
| Cs6–Br3 | 3.765 | 1 | 0.053 | 1.88 | 1.88 |
| Cs8–Br17 | 3.767 | 1 | 0.051 | 1.88 | 1.88 |
| Cs5–Br18 | 3.780 | 1 | 0.049 | 1.89 | 1.89 |
| Cs3–Br13 | 3.785 | 1 | 0.051 | 1.89 | 1.89 |
| Cs5–Br3 | 3.785 | 1 | 0.051 | 1.89 | 1.89 |
| Cs8–Br13 | 3.786 | 1 | 0.050 | 1.89 | 1.89 |
| Cs7–Br18 | 3.796 | 1 | 0.048 | 1.90 | 1.90 |
| Cs3–Br6 | 3.808 | 1 | 0.046 | 1.90 | 1.90 |
| Cs8–Br7 | 3.810 | 1 | 0.045 | 1.91 | 1.91 |
| Cs6–Br17 | 3.823 | 1 | 0.046 | 1.91 | 1.91 |
| Cs4–Br14 | 3.843 | 1 | 0.045 | 1.92 | 1.92 |
| Cs8–Br2 | 3.873 | 1 | 0.043 | 1.94 | 1.94 |
| Cs3–Br20 | 3.900 | 1 | 0.039 | 1.95 | 1.95 |
| Cs1–Br8 | 3.902 | 1 | 0.040 | 1.95 | 1.95 |
| Cs7–Br8 | 4.005 | 1 | 0.029 | 2.00 | 2.00 |
| Cs6–Br19 | 4.070 | 1 | 0.030 | 1.99 | 2.08 |
| Cs5–Br20 | 4.078 | 1 | 0.028 | 2.04 | 2.04 |
| Cs2–Br7 | 4.161 | 1 | 0.025 | 2.08 | 2.08 |
| Cs2–Mn1 | 4.395 | 1 | 0.025 | 2.15 | 2.24 |
| Cs1–Hg | 4.282 | 1 | 0.022 | 2.14 | 2.14 |
| Cs6–Sr1 | 4.523 | 1 | 0.015 | 2.35 | 2.17 |
| Cs3–Cs7 | 4.373 | 1 | 0.016 | 2.19 | 2.19 |
| Cs1–Cs5 | 4.389 | 1 | 0.015 | 2.19 | 2.19 |
| Cs4–Cs8 | 4.411 | 1 | 0.015 | 2.21 | 2.21 |
| Cs2–Cs6 | 4.432 | 1 | 0.015 | 2.22 | 2.22 |
| Cs2–Cs6 | 4.515 | 1 | 0.013 | 2.26 | 2.26 |
| Cs4–Cs8 | 4.534 | 1 | 0.013 | 2.27 | 2.27 |
| Cs1–Cs5 | 4.557 | 1 | 0.012 | 2.28 | 2.28 |
| Cs3–Cs7 | 4.571 | 1 | 0.013 | 2.29 | 2.29 |

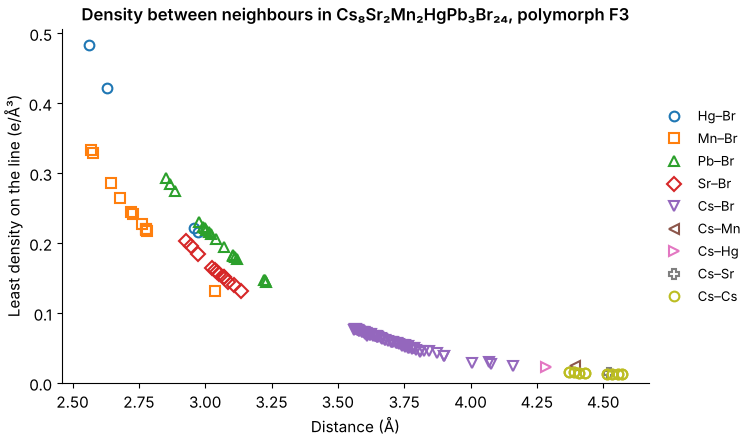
Ordering F3-105 (P1). The least electron density on the straight line between each pair of neighbours, against their distance.

This is the density in e/Å³ along the densest contact of each pair of elements, against the share of the way from the first atom to the second.

| Share | Hg–Br, 2.56 Å | Mn–Br, 2.57 Å | Pb–Br, 2.85 Å | Sr–Br, 2.93 Å | Cs–Br, 3.57 Å | Cs–Mn, 4.39 Å | Cs–Hg, 4.28 Å | Cs–Sr, 4.52 Å | Cs–Cs, 4.37 Å |
| --- | --- | --- | --- | --- | --- | --- | --- | --- | --- |
| 0.15 | 28.6 | 15.4 | 21.6 | 8.02 | 7.98 | 3.05 | 3.39 | 2.73 | 3.12 |
| 0.20 | 12.4 | 6.95 | 9 | 3.36 | 2.27 | 1.21 | 1.31 | 1.12 | 1.24 |
| 0.25 | 5.72 | 2.77 | 3.58 | 1.93 | 1.16 | 0.57 | 0.635 | 0.51 | 0.589 |
| 0.30 | 2.59 | 1.15 | 1.51 | 1.02 | 0.632 | 0.245 | 0.281 | 0.212 | 0.255 |
| 0.35 | 1.27 | 0.555 | 0.735 | 0.519 | 0.324 | 0.102 | 0.119 | 0.0856 | 0.106 |
| 0.40 | 0.732 | 0.365 | 0.427 | 0.286 | 0.166 | 0.0462 | 0.0521 | 0.0368 | 0.0444 |
| 0.45 | 0.526 | 0.335 | 0.312 | 0.208 | 0.0957 | 0.028 | 0.0278 | 0.0199 | 0.0217 |
| 0.50 | 0.484 | 0.384 | 0.297 | 0.218 | 0.0778 | 0.025 | 0.0224 | 0.0152 | 0.0161 |
| 0.55 | 0.539 | 0.492 | 0.35 | 0.288 | 0.0971 | 0.0289 | 0.0279 | 0.0153 | 0.0216 |
| 0.60 | 0.679 | 0.671 | 0.471 | 0.421 | 0.157 | 0.0375 | 0.0456 | 0.0193 | 0.0442 |
| 0.65 | 0.906 | 0.932 | 0.681 | 0.638 | 0.277 | 0.0523 | 0.0896 | 0.0334 | 0.105 |
| 0.70 | 1.25 | 1.3 | 0.999 | 0.962 | 0.497 | 0.0838 | 0.201 | 0.0866 | 0.255 |
| 0.75 | 1.92 | 1.97 | 1.5 | 1.45 | 0.875 | 0.172 | 0.523 | 0.278 | 0.588 |
| 0.80 | 4.54 | 4.51 | 2.88 | 2.65 | 1.5 | 0.537 | 1.6 | 0.888 | 1.24 |
| 0.85 | 18.8 | 18.5 | 11.2 | 9.78 | 3.79 | 2.4 | 5.69 | 2.39 | 3.12 |

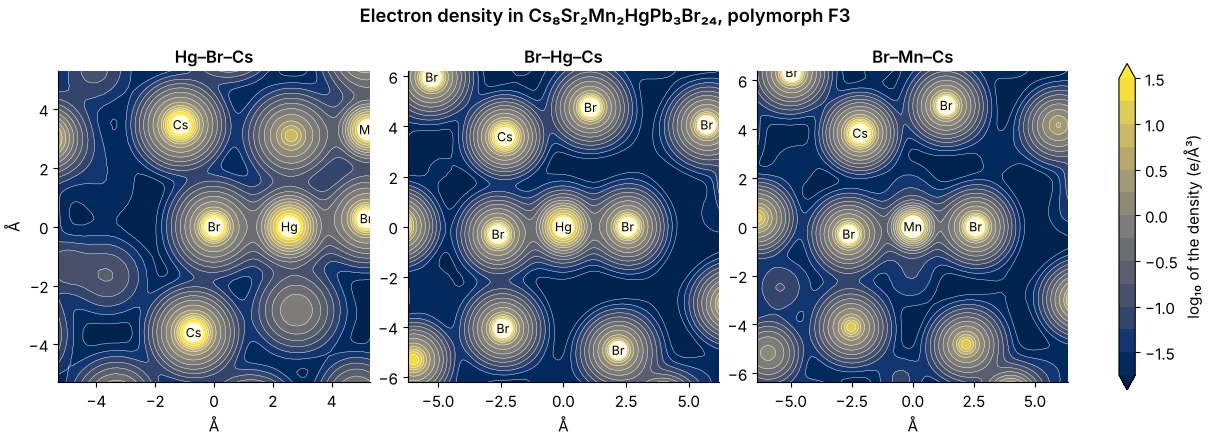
Ordering F3-105 (P1). The density of all electrons in planes through Hg–Br–Cs, Br–Hg–Cs and Br–Mn–Cs, with contours a quarter of a decade apart. Atoms within 0.35 Å of a plane are labelled.

The electron localisation function, ELF, is near 1 where electrons pair, 0.5 in a uniform gas, and near 0 between closed shells. It was found from the smooth valence orbitals, as the mean of the two spins', on a grid of 54×64×108 points, so it is only qualitative near a nucleus, and means nothing inside the cores. These are its values along the same lines.

| Share | Hg–Br | Mn–Br | Pb–Br | Sr–Br | Cs–Br | Cs–Mn | Cs–Hg | Cs–Sr | Cs–Cs |
| --- | --- | --- | --- | --- | --- | --- | --- | --- | --- |
| 0.25 | 0.54 | 0.58 | 0.21 | 0.88 | 0.91 | 0.87 | 0.89 | 0.87 | 0.88 |
| 0.30 | 0.45 | 0.32 | 0.35 | 0.81 | 0.87 | 0.75 | 0.80 | 0.75 | 0.80 |
| 0.35 | 0.33 | 0.14 | 0.39 | 0.54 | 0.76 | 0.38 | 0.54 | 0.41 | 0.56 |
| 0.40 | 0.24 | 0.13 | 0.29 | 0.20 | 0.41 | 0.06 | 0.13 | 0.08 | 0.17 |
| 0.45 | 0.23 | 0.31 | 0.22 | 0.10 | 0.09 | 0.02 | 0.02 | 0.01 | 0.02 |
| 0.50 | 0.35 | 0.55 | 0.31 | 0.22 | 0.05 | 0.02 | 0.01 | 0.01 | 0.01 |
| 0.55 | 0.57 | 0.73 | 0.52 | 0.56 | 0.17 | 0.03 | 0.03 | 0.01 | 0.01 |
| 0.60 | 0.73 | 0.83 | 0.72 | 0.78 | 0.54 | 0.04 | 0.07 | 0.01 | 0.17 |
| 0.65 | 0.81 | 0.86 | 0.82 | 0.85 | 0.78 | 0.06 | 0.15 | 0.02 | 0.56 |
| 0.70 | 0.82 | 0.86 | 0.85 | 0.88 | 0.85 | 0.07 | 0.24 | 0.12 | 0.80 |
| 0.75 | 0.79 | 0.83 | 0.84 | 0.87 | 0.88 | 0.09 | 0.33 | 0.57 | 0.88 |

| Pair | Mean ELF where the density is least |
| --- | --- |
| Hg–Br | 0.24 |
| Mn–Br | 0.24 |
| Pb–Br | 0.20 |
| Sr–Br | 0.10 |
| Cs–Br | 0.04 |
| Cs–Mn | 0.01 |
| Cs–Hg | 0.01 |
| Cs–Sr | 0.01 |
| Cs–Cs | 0.01 |

Its maxima above 0.6 that lie over 0.45 Å from every nucleus mark bonding pairs, lone pairs, or the closed outer shell of an anion or a cation. One this close to a heavy atom can lie inside its core. In a void with almost no density the function is unreliable. Those over 0.5 Å beyond the nearest atom's covalent radius aren't listed. This is the highest beside each site.

| Nearest site | ELF | Fractional position | Distance (Å) | Next nearest | Its distance (Å) |
| --- | --- | --- | --- | --- | --- |
| Cs7 | 0.91 | 0.778 0.938 0.731 | 0.90 | Br8 | 3.14 |
| Cs2 | 0.91 | 0.963 0.672 0.167 | 0.90 | Br22 | 3.11 |
| Cs3 | 0.91 | 0.296 0.938 0.731 | 0.88 | Br20 | 3.04 |
| Cs8 | 0.91 | 0.704 0.078 0.269 | 0.89 | Br7 | 2.93 |
| Cs5 | 0.91 | 0.037 0.344 0.833 | 0.92 | Br9 | 3.17 |
| Cs1 | 0.91 | 0.519 0.344 0.852 | 0.89 | Br8 | 3.02 |
| Cs6 | 0.91 | 0.444 0.688 0.167 | 0.94 | Br22 | 3.13 |
| Cs4 | 0.91 | 0.204 0.016 0.352 | 0.88 | Br14 | 3.03 |
| Br8 | 0.91 | 0.685 0.109 0.880 | 0.82 | Hg | 2.93 |
| Br24 | 0.91 | 0.278 0.312 0.204 | 0.85 | Hg | 2.90 |
| Br20 | 0.90 | 0.093 0.094 0.870 | 0.84 | Mn2 | 3.19 |
| Br7 | 0.90 | 0.870 0.938 0.139 | 0.86 | Mn1 | 3.09 |
| Br4 | 0.90 | 0.667 0.406 0.037 | 0.84 | Cs6 | 2.77 |
| Br13 | 0.90 | 0.296 0.094 0.528 | 0.82 | Cs3 | 3.02 |
| Br16 | 0.90 | 0.148 0.391 0.028 | 0.79 | Cs2 | 2.93 |
| Br1 | 0.90 | 0.815 0.094 0.537 | 0.88 | Cs7 | 2.87 |
| Br15 | 0.90 | 0.315 0.609 0.972 | 0.86 | Cs1 | 2.77 |
| Br14 | 0.90 | 0.204 0.906 0.472 | 0.82 | Cs4 | 3.06 |
| Br3 | 0.90 | 0.852 0.625 0.981 | 0.85 | Cs5 | 3.01 |
| Br2 | 0.90 | 0.667 0.906 0.472 | 0.86 | Cs8 | 3.04 |
| Br19 | 0.90 | 0.278 0.984 0.157 | 0.81 | Cs4 | 2.88 |
| Br17 | 0.90 | 0.519 0.391 0.361 | 0.83 | Cs8 | 3.01 |
| Br18 | 0.90 | 0.019 0.578 0.657 | 0.79 | Cs5 | 3.22 |
| Br5 | 0.90 | 0.981 0.391 0.361 | 0.82 | Cs4 | 2.99 |
| Br23 | 0.90 | 0.185 0.750 0.787 | 0.85 | Cs3 | 2.86 |
| Br12 | 0.89 | 0.944 0.281 0.222 | 0.82 | Mn2 | 2.95 |
| Br9 | 0.89 | 0.000 0.188 0.731 | 0.83 | Cs3 | 3.05 |
| Br10 | 0.89 | 0.481 0.828 0.278 | 0.85 | Cs4 | 3.00 |
| Br21 | 0.89 | 0.315 0.203 0.731 | 0.84 | Cs5 | 3.12 |
| Br6 | 0.89 | 0.481 0.609 0.648 | 0.81 | Cs3 | 3.06 |
| Sr2 | 0.89 | 0.037 0.734 0.444 | 0.69 | Br14 | 2.64 |
| Sr1 | 0.89 | 0.481 0.797 0.963 | 0.68 | Br15 | 2.61 |
| Br22 | 0.89 | 0.019 0.812 0.250 | 0.84 | Cs2 | 3.04 |
| Br11 | 0.89 | 0.574 0.719 0.750 | 0.85 | Cs3 | 2.87 |
| Mn2 | 0.72 | 0.056 0.141 0.065 | 0.46 | Br19 | 2.30 |
| Mn1 | 0.72 | 0.944 0.875 0.944 | 0.46 | Br23 | 2.50 |

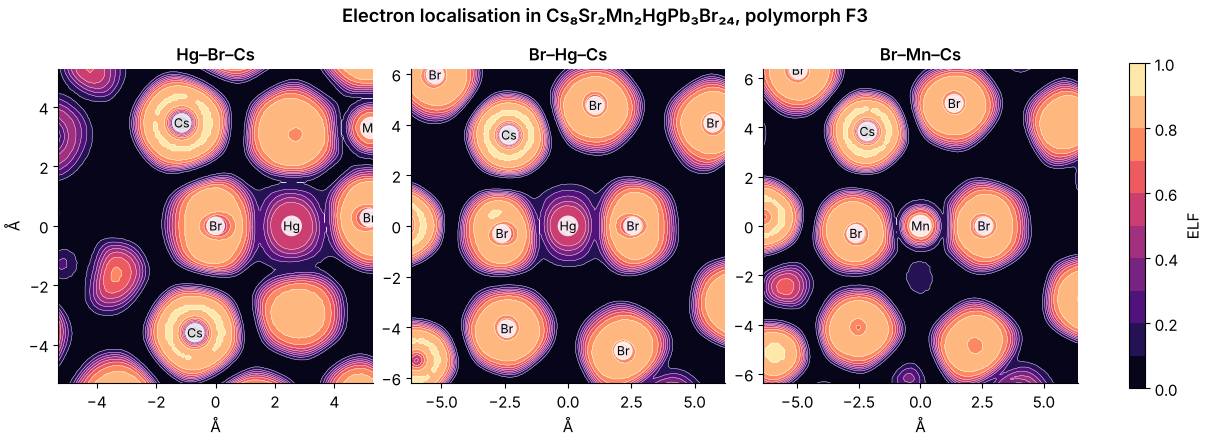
Ordering F3-105 (P1). The electron localisation function of the valence electrons in planes through Hg–Br–Cs, Br–Hg–Cs and Br–Mn–Cs. Atoms within 0.35 Å of a plane are labelled, and values inside their cores mean nothing. Any specks or ragged edges where the density is low are numerical noise.

VASP averages an electron's electrostatic energy in the smooth density over a small sphere round each nucleus. Between atoms of one element, a lower energy tends to bind the core electrons more tightly. It isn't a core level, which also feels exchange and correlation, and the true shape of the atom's own shells inside its sphere. So calculated core levels can split by more or less. These are VASP's values in eV, with the atoms in order of atomic number.

```
 average (electrostatic) potential at core
       1 -97.6546       2 -97.5246       3 -68.5981       4 -68.4296       5 -68.2261
       6 -68.1718       7 -68.6042       8 -68.6420       9 -68.4484      10 -69.1020
      11 -68.3055      12 -68.2675      13 -67.9158      14 -67.9262      15 -68.5011
      16 -68.4319      17 -68.3231      18 -68.2120      19 -68.6167      20 -68.7324
      21 -68.1894      22 -68.5268      23 -68.3141      24 -67.8452      25 -68.0672
      26 -68.7745      27 -64.0818      28 -64.0429      29 -76.3095      30 -76.1523
      31 -76.2773      32 -76.2555      33 -76.1932      34 -76.2578      35 -76.3929
      36 -76.3283      37 -99.3561      38 -60.1316      39 -60.0921      40 -60.1195
```

| Site | Energy at the core (eV) | Below the element's mean (eV) | Madelung potential of the Bader charges (V) | Of the nominal charges (V) |
| --- | --- | --- | --- | --- |
| Cs1 | -76.309 | +0.04 | -6.10 | -7.63 |
| Cs2 | -76.152 | -0.12 | -6.19 | -7.89 |
| Cs3 | -76.277 | +0.01 | -6.13 | -7.98 |
| Cs4 | -76.255 | -0.02 | -6.27 | -8.16 |
| Cs5 | -76.193 | -0.08 | -6.19 | -7.99 |
| Cs6 | -76.258 | -0.01 | -6.04 | -7.75 |
| Cs7 | -76.393 | +0.12 | -5.92 | -7.92 |
| Cs8 | -76.328 | +0.06 | -6.17 | -8.01 |
| Sr1 | -64.082 | +0.02 | -10.45 | -13.33 |
| Sr2 | -64.043 | -0.02 | -10.05 | -12.91 |
| Mn1 | -97.655 | +0.06 | -11.05 | -15.72 |
| Mn2 | -97.525 | -0.06 | -11.22 | -15.75 |
| Hg | -99.356 | 0.00 | -6.82 | -14.47 |
| Pb1 | -60.132 | +0.02 | -7.97 | -12.78 |
| Pb2 | -60.092 | -0.02 | -8.06 | -12.82 |
| Pb3 | -60.120 | +0.01 | -7.98 | -12.79 |
| Br1 | -68.598 | +0.22 | +5.32 | +8.29 |
| Br2 | -68.430 | +0.05 | +5.95 | +8.15 |
| Br3 | -68.226 | -0.16 | +6.24 | +8.12 |
| Br4 | -68.172 | -0.21 | +4.85 | +8.01 |
| Br5 | -68.604 | +0.22 | +6.46 | +9.32 |
| Br6 | -68.642 | +0.26 | +5.59 | +9.29 |
| Br7 | -68.448 | +0.07 | +5.45 | +9.19 |
| Br8 | -69.102 | +0.72 | +4.81 | +9.22 |
| Br9 | -68.305 | -0.08 | +4.88 | +6.95 |
| Br10 | -68.267 | -0.11 | +4.96 | +7.10 |
| Br11 | -67.916 | -0.47 | +5.97 | +6.87 |
| Br12 | -67.926 | -0.46 | +5.33 | +7.09 |
| Br13 | -68.501 | +0.12 | +5.20 | +8.08 |
| Br14 | -68.432 | +0.05 | +5.91 | +8.07 |
| Br15 | -68.323 | -0.06 | +6.39 | +8.43 |
| Br16 | -68.212 | -0.17 | +5.03 | +8.29 |
| Br17 | -68.617 | +0.23 | +6.41 | +9.26 |
| Br18 | -68.732 | +0.35 | +6.31 | +9.40 |
| Br19 | -68.189 | -0.19 | +5.84 | +8.70 |
| Br20 | -68.527 | +0.14 | +6.62 | +9.08 |
| Br21 | -68.314 | -0.07 | +5.19 | +7.21 |
| Br22 | -67.845 | -0.54 | +5.89 | +6.87 |
| Br23 | -68.067 | -0.31 | +5.60 | +7.19 |
| Br24 | -68.775 | +0.39 | +3.40 | +7.42 |

The Madelung potentials are Ewald sums over point charges at the other nuclei. A higher one binds electrons more tightly, but it leaves out the atom's own charge and the shapes of its neighbours, so it need not follow small shifts. Their energy, E = ½ Σ qV, is -2.89 eV per atom with the Bader charges and -6.00 with the nominal ones.

### Ordering F3-21 (P1)

The cell has 40 atoms, and these vectors in Å, which fix the axes x, y and z and all fractional coordinates: a₁ = (8.9206, 0.0159, -0.0111); a₂ = (4.4682, 9.6549, 0.0988); a₃ = (4.4299, 0.0506, 16.4587). The density is that of r²SCAN+rVV10 in VASP at 600 eV, on a 2×2×1 mesh of k-points, and is tabulated on a grid of 150×180×288 points. A Hubbard U − J of 1.7 eV on the d shell of Mn is added, as calculated in VASP for this composition, chosen within the range tried to match HSE06's moment, and the structure is kept as it was relaxed, without a U and with the relaxation's own spins. The spins are parallel, as in the relaxation, which need not be the lowest order.

```
       N       E                     dE             d eps       ncg     rms          rms(c)
DAV:   1     0.528551477010E+04    0.52855E+04   -0.15434E+05  3840   0.173E+03
DAV:   2     0.253674927682E+03   -0.50318E+04   -0.48461E+04  5880   0.680E+02
DAV:   3    -0.847362922617E+03   -0.11010E+04   -0.10625E+04  6810   0.340E+02
DAV:   4    -0.968276633108E+03   -0.12091E+03   -0.11894E+03  6900   0.111E+02
DAV:   5    -0.977084455899E+03   -0.88078E+01   -0.87095E+01  6555   0.324E+01
DAV:   6    -0.978019422921E+03   -0.93497E+00   -0.92703E+00  6225   0.109E+01    0.396E+01
DAV:   7    -0.878409604029E+03    0.99610E+02   -0.92972E+01  6060   0.573E+01    0.221E+01
DAV:   8    -0.877666292917E+03    0.74331E+00   -0.75772E+00  7110   0.182E+01    0.179E+01
DAV:   9    -0.875718268776E+03    0.19480E+01   -0.91545E+00  6285   0.236E+01    0.108E+01
DAV:  10    -0.876175714073E+03   -0.45745E+00   -0.50674E+00  6360   0.821E+00    0.754E+00
DAV:  11    -0.876268731237E+03   -0.93017E-01   -0.52048E-01  6585   0.413E+00    0.564E+00
DAV:  12    -0.876136923870E+03    0.13181E+00   -0.37046E-01  6300   0.598E+00    0.245E+00
DAV:  13    -0.876103605850E+03    0.33318E-01   -0.28879E-01  6390   0.261E+00    0.745E-01
DAV:  14    -0.876105104240E+03   -0.14984E-02   -0.28516E-02  6270   0.987E-01    0.354E-01
DAV:  15    -0.876103799048E+03    0.13052E-02   -0.62482E-03  6795   0.768E-01    0.257E-01
DAV:  16    -0.876103018338E+03    0.78071E-03   -0.51435E-03  6375   0.259E-01    0.155E-01
DAV:  17    -0.876101905372E+03    0.11130E-02   -0.13596E-03  6240   0.390E-01    0.106E-01
DAV:  18    -0.876100977180E+03    0.92819E-03   -0.23158E-03  5955   0.243E-01    0.612E-02
DAV:  19    -0.876100880045E+03    0.97135E-04   -0.15174E-03  6315   0.184E-01    0.509E-02
DAV:  20    -0.876100814943E+03    0.65102E-04   -0.18582E-04  5715   0.642E-02    0.384E-02
DAV:  21    -0.876100743700E+03    0.71243E-04   -0.17400E-04  5685   0.123E-01    0.241E-02
DAV:  22    -0.876100745567E+03   -0.18676E-05   -0.20642E-04  5115   0.380E-02    0.207E-02
DAV:  23    -0.876100742197E+03    0.33709E-05   -0.12139E-05  3030   0.337E-02
   1 F= -.87610074E+03 E0= -.87610074E+03  d E =-.116519E-75  mag=     9.9999
```

This is critic2's table, with the atoms in order of atomic number. Volumes are in bohr³, each of 0.14818 Å³. The last column has the valence electrons in each basin, and the columns cp, ncp and mult, which label the sites, aren't used. Nor are Pop and Lap, the sums of the whole density and its Laplacian, which the cusps spoil.

```
* Integrated atomic properties
# Integrable properties 1 to 4
# Id   cp   ncp   Name  Z   mult     Volume            Pop             Lap          electrons
  1    1    1      Mn   25  --   8.58906750E+01  2.31120997E+01 -2.42031341E-01  1.36456367E+01
  2    2    2      Mn   25  --   8.60856258E+01  2.29430214E+01  1.25093277E-01  1.36460446E+01
  3    3    3      Br   35  --   2.56907908E+02  3.46327993E+01  4.42973231E-01  7.69511779E+00
  4    4    4      Br   35  --   2.80594917E+02  3.45767815E+01 -1.49820437E-01  7.79872889E+00
  5    5    5      Br   35  --   2.57935967E+02  3.62045515E+01 -1.36391753E+00  7.62294845E+00
  6    6    6      Br   35  --   2.57925836E+02  3.43852852E+01 -4.22929817E-01  7.70406679E+00
  7    7    7      Br   35  --   2.75338839E+02  3.43437543E+01 -1.01185364E+00  7.76434990E+00
  8    8    8      Br   35  --   2.61176309E+02  3.54013494E+01  3.41189362E+00  7.72221137E+00
  9    9    9      Br   35  --   2.43505683E+02  3.41717945E+01  1.25380146E+00  7.53974886E+00
  10   10   10     Br   35  --   2.54471976E+02  3.42894314E+01 -2.68896097E+00  7.62742002E+00
  11   11   11     Br   35  --   2.73026236E+02  3.50176357E+01 -7.33169191E-03  7.67856369E+00
  12   12   12     Br   35  --   3.02403234E+02  3.80634651E+01  1.57757523E+00  7.80744984E+00
  13   13   13     Br   35  --   2.85984508E+02  3.45733777E+01 -8.01361269E-01  7.71465347E+00
  14   14   14     Br   35  --   2.77674974E+02  3.47549954E+01 -1.86984375E+00  7.74819690E+00
  15   15   15     Br   35  --   2.60797027E+02  3.44224601E+01 -4.35474671E-01  7.69914021E+00
  16   16   16     Br   35  --   2.79734530E+02  3.46845822E+01 -4.84453946E-01  7.80178515E+00
  17   17   17     Br   35  --   2.56762000E+02  3.53129550E+01  8.15183051E-01  7.63712885E+00
  18   18   18     Br   35  --   2.54278506E+02  3.48579142E+01  2.83130616E+00  7.69445604E+00
  19   19   19     Br   35  --   2.70501182E+02  3.44751648E+01 -2.52779813E-01  7.77853051E+00
  20   20   20     Br   35  --   2.60285124E+02  3.57627401E+01 -1.59721620E+00  7.72500587E+00
  21   21   21     Br   35  --   2.51836739E+02  3.45886776E+01  3.88624688E-01  7.66510832E+00
  22   22   22     Br   35  --   2.49453768E+02  3.50717196E+01  3.75963562E-01  7.63954725E+00
  23   23   23     Br   35  --   2.73538131E+02  3.51680206E+01  1.70554048E-01  7.74656612E+00
  24   24   24     Br   35  --   2.91641555E+02  3.50572449E+01 -8.06277187E-02  7.80255629E+00
  25   25   25     Br   35  --   2.67619077E+02  4.23169954E+01  2.39782836E+00  7.54554795E+00
  26   26   26     Br   35  --   2.81674655E+02  3.50039216E+01  1.94595428E+00  7.70240953E+00
  27   27   27     Sr   38  --   1.30933753E+02  3.53554185E+01  4.81003300E-01  8.43195333E+00
  28   28   28     Sr   38  --   1.31122862E+02  3.49937522E+01 -1.09693550E-01  8.43205736E+00
  29   29   29     Cs   55  --   2.52683474E+02  5.24255997E+01 -7.79570924E-01  8.15924278E+00
  30   30   30     Cs   55  --   2.51314041E+02  5.25283730E+01 -1.46597742E+00  8.16078074E+00
  31   31   31     Cs   55  --   2.53366496E+02  5.24682668E+01  3.86703915E-01  8.15941501E+00
  32   32   32     Cs   55  --   2.55492919E+02  5.27824587E+01 -1.66802611E+00  8.15782404E+00
  33   33   33     Cs   55  --   2.50127885E+02  5.25203365E+01  6.70990706E-02  8.15981331E+00
  34   34   34     Cs   55  --   2.54872198E+02  5.47503185E+01  2.33775885E+00  8.16146780E+00
  35   35   35     Cs   55  --   2.50622012E+02  5.26124251E+01 -1.64174335E-01  8.16167781E+00
  36   36   36     Cs   55  --   2.54996002E+02  5.26387254E+01 -9.28084156E-01  8.15836179E+00
  37   37   37     Hg   80  --   1.49541292E+02  8.01725246E+01 -8.06218220E-02  1.92397680E+01
  38   38   38     Pb   82  --   1.72397407E+02  7.77075849E+01 -5.03559986E-01  1.48233411E+01
  39   39   39     Pb   82  --   1.77214223E+02  8.63102321E+01 -7.93719944E-01  1.48140334E+01
  40   40   40     Pb   82  --   1.79342804E+02  7.92182430E+01 -1.10728507E+00  1.48273448E+01
------------------------------------------------------------------------------------------------
  Sum                            9.56107235E+03  1.70967700E+03  8.75566286E-12  3.58000001E+02
```

critic2 took 21.1 s, reading the grids included, with 16 threads (Intel(R) Xeon(R) Processor).

The basins hold 358.000 of the cell's 358 valence electrons, and fill 1416.80 of its 1416.80 Å³. An atom's charge is the valence count that the calculation gives it, less the electrons N in its basin. Its radius is that of a sphere of the basin's volume.

The moments are sums of VASP's spin density in soft-edged spheres round the atoms, as large as can be without overlapping (radii Mn 1.17 Å). They miss the spin between the spheres, so they can lie below VASP's projected moments.

| Site | Atoms | Fractional position | Valence | N | Charge (e) | Volume (Å³) | Radius (Å) | Moment in a sphere (μB) |
| --- | --- | --- | --- | --- | --- | --- | --- | --- |
| Cs1 | 1 | 0.088 0.420 0.166 | 9 | 8.159 | +0.841 | 37.44 | 2.08 | 0.00 |
| Cs2 | 1 | 0.421 0.589 0.828 | 9 | 8.161 | +0.839 | 37.24 | 2.07 | 0.00 |
| Cs3 | 1 | 0.748 0.932 0.321 | 9 | 8.159 | +0.841 | 37.54 | 2.08 | 0.00 |
| Cs4 | 1 | 0.749 0.098 0.670 | 9 | 8.158 | +0.842 | 37.86 | 2.08 | 0.00 |
| Cs5 | 1 | 0.571 0.429 0.168 | 9 | 8.160 | +0.840 | 37.07 | 2.07 | 0.00 |
| Cs6 | 1 | 0.914 0.590 0.829 | 9 | 8.162 | +0.838 | 37.77 | 2.08 | 0.00 |
| Cs7 | 1 | 0.252 0.928 0.322 | 9 | 8.162 | +0.838 | 37.14 | 2.07 | 0.00 |
| Cs8 | 1 | 0.243 0.090 0.670 | 9 | 8.158 | +0.842 | 37.79 | 2.08 | 0.00 |
| Sr1 | 1 | 0.766 0.673 0.557 | 10 | 8.432 | +1.568 | 19.40 | 1.67 | 0.00 |
| Sr2 | 1 | 0.263 0.666 0.557 | 10 | 8.432 | +1.568 | 19.43 | 1.67 | 0.00 |
| Mn1 | 1 | 0.815 0.174 0.945 | 15 | 13.646 | +1.354 | 12.73 | 1.45 | +4.52 |
| Mn2 | 1 | 0.237 0.342 0.437 | 15 | 13.646 | +1.354 | 12.76 | 1.45 | +4.52 |
| Hg | 1 | 0.173 0.845 0.051 | 20 | 19.240 | +0.760 | 22.16 | 1.74 | 0.00 |
| Pb1 | 1 | 0.677 0.845 0.062 | 16 | 14.823 | +1.177 | 25.55 | 1.83 | 0.00 |
| Pb2 | 1 | 0.328 0.167 0.937 | 16 | 14.814 | +1.186 | 26.26 | 1.84 | 0.00 |
| Pb3 | 1 | 0.738 0.349 0.431 | 16 | 14.827 | +1.173 | 26.58 | 1.85 | 0.00 |
| Br1 | 1 | 0.056 0.184 0.492 | 7 | 7.695 | -0.695 | 38.07 | 2.09 | +0.02 |
| Br2 | 1 | 0.462 0.840 0.488 | 7 | 7.799 | -0.799 | 41.58 | 2.15 | 0.00 |
| Br3 | 1 | 0.533 0.683 0.994 | 7 | 7.623 | -0.623 | 38.22 | 2.09 | 0.00 |
| Br4 | 1 | 0.943 0.332 0.998 | 7 | 7.704 | -0.704 | 38.22 | 2.09 | +0.02 |
| Br5 | 1 | 0.591 0.475 0.609 | 7 | 7.764 | -0.764 | 40.80 | 2.14 | 0.00 |
| Br6 | 1 | 0.949 0.532 0.390 | 7 | 7.722 | -0.722 | 38.70 | 2.10 | +0.02 |
| Br7 | 1 | 0.158 0.975 0.905 | 7 | 7.540 | -0.540 | 36.08 | 2.05 | +0.02 |
| Br8 | 1 | 0.297 0.038 0.110 | 7 | 7.627 | -0.627 | 37.71 | 2.08 | 0.00 |
| Br9 | 1 | 0.879 0.211 0.280 | 7 | 7.679 | -0.679 | 40.46 | 2.13 | 0.00 |
| Br10 | 1 | 0.614 0.815 0.716 | 7 | 7.807 | -0.807 | 44.81 | 2.20 | 0.00 |
| Br11 | 1 | 0.671 0.698 0.218 | 7 | 7.715 | -0.715 | 42.38 | 2.16 | 0.00 |
| Br12 | 1 | 0.838 0.288 0.803 | 7 | 7.748 | -0.748 | 41.15 | 2.14 | +0.02 |
| Br13 | 1 | 0.520 0.186 0.494 | 7 | 7.699 | -0.699 | 38.65 | 2.10 | +0.02 |
| Br14 | 1 | 0.952 0.859 0.494 | 7 | 7.802 | -0.802 | 41.45 | 2.15 | 0.00 |
| Br15 | 1 | 0.047 0.663 0.996 | 7 | 7.637 | -0.637 | 38.05 | 2.09 | 0.00 |
| Br16 | 1 | 0.477 0.334 0.996 | 7 | 7.694 | -0.694 | 37.68 | 2.08 | +0.02 |
| Br17 | 1 | 0.096 0.461 0.595 | 7 | 7.779 | -0.779 | 40.08 | 2.12 | +0.01 |
| Br18 | 1 | 0.382 0.531 0.389 | 7 | 7.725 | -0.725 | 38.57 | 2.10 | +0.02 |
| Br19 | 1 | 0.715 0.991 0.893 | 7 | 7.665 | -0.665 | 37.32 | 2.07 | +0.02 |
| Br20 | 1 | 0.806 0.053 0.097 | 7 | 7.639 | -0.639 | 36.97 | 2.07 | +0.01 |
| Br21 | 1 | 0.365 0.224 0.298 | 7 | 7.747 | -0.747 | 40.53 | 2.13 | +0.03 |
| Br22 | 1 | 0.116 0.806 0.714 | 7 | 7.803 | -0.803 | 43.22 | 2.18 | 0.00 |
| Br23 | 1 | 0.159 0.728 0.195 | 7 | 7.545 | -0.545 | 39.66 | 2.12 | 0.00 |
| Br24 | 1 | 0.329 0.309 0.781 | 7 | 7.702 | -0.702 | 41.74 | 2.15 | 0.00 |

For an error bar the charges were found again in r²SCAN+U with lighter settings: 500 eV, a 2×1×1 mesh, a grid of 128×150×240 points and no rVV10.

```
* Integrated atomic properties
# Integrable properties 1 to 4
# Id   cp   ncp   Name  Z   mult     Volume            Pop             Lap          electrons
  1    1    1      Mn   25  --   8.57665825E+01  2.53915751E+01 -2.16821980E+00  1.36394105E+01
  2    2    2      Mn   25  --   8.59838660E+01  2.28432831E+01 -2.89017997E-01  1.36400645E+01
  3    3    3      Br   35  --   2.56961989E+02  3.56896096E+01  1.54500076E+00  7.69772895E+00
  4    4    4      Br   35  --   2.80536213E+02  4.89973408E+01 -1.81136220E+01  7.79887270E+00
  5    5    5      Br   35  --   2.58032475E+02  3.40754957E+01  1.52025055E+01  7.62530331E+00
  6    6    6      Br   35  --   2.58022476E+02  3.43330304E+01  4.02383719E+00  7.70744521E+00
  7    7    7      Br   35  --   2.75233764E+02  3.55636821E+01  2.05076436E+00  7.76588032E+00
  8    8    8      Br   35  --   2.61139680E+02  3.43296072E+01  1.93568364E-01  7.72495185E+00
  9    9    9      Br   35  --   2.43516403E+02  3.42100741E+01  5.52701890E+00  7.54275500E+00
  10   10   10     Br   35  --   2.54513304E+02  3.54144281E+01 -2.18888482E+00  7.63121587E+00
  11   11   11     Br   35  --   2.73064650E+02  3.42812666E+01  2.75082703E+00  7.68095173E+00
  12   12   12     Br   35  --   3.02389606E+02  3.45018441E+01  3.97523079E+00  7.80955454E+00
  13   13   13     Br   35  --   2.86124101E+02  3.43536382E+01 -5.96658812E-02  7.71871757E+00
  14   14   14     Br   35  --   2.77774307E+02  3.54196212E+01  2.41188854E-01  7.75193926E+00
  15   15   15     Br   35  --   2.60853149E+02  3.42903223E+01  1.32122696E+01  7.70124738E+00
  16   16   16     Br   35  --   2.79680432E+02  3.47438255E+01 -2.81465877E-01  7.80238423E+00
  17   17   17     Br   35  --   2.56847197E+02  3.44757054E+01 -1.97063944E+00  7.63957596E+00
  18   18   18     Br   35  --   2.54362247E+02  4.89328731E+01 -1.85049238E+01  7.69735430E+00
  19   19   19     Br   35  --   2.70373062E+02  3.49182696E+01 -3.69982327E-01  7.77952930E+00
  20   20   20     Br   35  --   2.60227289E+02  3.44686817E+01 -1.21052643E-01  7.72742651E+00
  21   21   21     Br   35  --   2.51864851E+02  3.41810315E+01  6.97442869E-01  7.66900187E+00
  22   22   22     Br   35  --   2.49490219E+02  3.67269962E+01 -8.94458073E-01  7.64347216E+00
  23   23   23     Br   35  --   2.73615352E+02  3.41838372E+01  2.95244177E+00  7.75000666E+00
  24   24   24     Br   35  --   2.91610400E+02  3.49175814E+01 -2.04791027E+00  7.80455856E+00
  25   25   25     Br   35  --   2.67697455E+02  3.44249182E+01  2.39919486E+00  7.54821106E+00
  26   26   26     Br   35  --   2.81762133E+02  3.41590656E+01  3.41881440E+00  7.70565044E+00
  27   27   27     Sr   38  --   1.31020562E+02  4.05298459E+01  4.72088434E+00  8.42953064E+00
  28   28   28     Sr   38  --   1.31202015E+02  3.49198789E+01 -5.48752141E+00  8.42978597E+00
  29   29   29     Cs   55  --   2.52638703E+02  5.32719226E+01 -4.14929979E+00  8.15661123E+00
  30   30   30     Cs   55  --   2.51261717E+02  5.26252274E+01 -7.17226073E-01  8.15794985E+00
  31   31   31     Cs   55  --   2.53323557E+02  5.34488853E+01 -3.94734198E+00  8.15660261E+00
  32   32   32     Cs   55  --   2.55400717E+02  5.26124900E+01  3.28883653E+00  8.15421945E+00
  33   33   33     Cs   55  --   2.50120484E+02  5.22302183E+01  4.85071985E+00  8.15776962E+00
  34   34   34     Cs   55  --   2.54792033E+02  5.28868264E+01 -4.95300637E-01  8.15807010E+00
  35   35   35     Cs   55  --   2.50550104E+02  5.27872691E+01 -9.10101721E-01  8.15847421E+00
  36   36   36     Cs   55  --   2.54901722E+02  5.23436238E+01 -2.06282796E+00  8.15493755E+00
  37   37   37     Hg   80  --   1.49519894E+02  8.06794678E+01  4.32882896E-02  1.92364993E+01
  38   38   38     Pb   82  --   1.72288896E+02  7.53349861E+01  1.72756345E-01  1.48162127E+01
  39   39   39     Pb   82  --   1.77231527E+02  9.69057246E+01 -6.13535412E+00  1.48084108E+01
  40   40   40     Pb   82  --   1.79377217E+02  7.42987683E+01 -3.51773916E-01  1.48217170E+01
------------------------------------------------------------------------------------------------
  Sum                            9.56107235E+03  1.73470274E+03 -8.69809780E-12  3.58000001E+02
```

critic2 took 13.3 s, reading the grids included, with 16 threads (Intel(R) Xeon(R) Processor).

Then they were found with those settings in the hybrid HSE06, with no U.

```
       N       E                     dE             d eps       ncg     rms          rms(c)
DAV:   1    -0.195108386209E+03   -0.19511E+03   -0.11869E+01  2250   0.235E+01    0.325E+01
DAV:   2    -0.195067999609E+03    0.40387E-01   -0.45752E-01  2730   0.313E+00    0.296E+01
DAV:   3    -0.194996773923E+03    0.71226E-01   -0.10667E-01  2430   0.200E+00    0.236E+01
DAV:   4    -0.194972463786E+03    0.24310E-01   -0.42116E-02  2520   0.121E+00    0.183E+01
DAV:   5    -0.194964360374E+03    0.81034E-02   -0.13253E-02  2010   0.669E-01    0.142E+01
DAV:   6    -0.194961514563E+03    0.28458E-02   -0.47084E-03  1740   0.427E-01    0.109E+01
DAV:   7    -0.194960509177E+03    0.10054E-02   -0.21373E-03  1590   0.265E-01    0.837E+00
DAV:   8    -0.194960143160E+03    0.36602E-03   -0.91961E-04  1440   0.217E-01    0.639E+00
DAV:   9    -0.194960003437E+03    0.13972E-03   -0.49883E-04  1200   0.167E-01    0.485E+00
DAV:  10    -0.194959959101E+03    0.44335E-04   -0.38112E-04  1200   0.157E-01    0.367E+00
DAV:  11    -0.194959953305E+03    0.57964E-05   -0.29319E-04  1200   0.133E-01    0.278E+00
DAV:  12    -0.194959963096E+03   -0.97905E-05   -0.24234E-04  1200   0.135E-01    0.211E+00
DAV:  13    -0.194959973613E+03   -0.10517E-04   -0.18823E-04  1200   0.120E-01    0.160E+00
DAV:  14    -0.194959983940E+03   -0.10327E-04   -0.14247E-04  1200   0.113E-01
   1 F= -.19495998E+03 E0= -.19495998E+03  d E =-.807535-137  mag=    10.0000
```

```
* Integrated atomic properties
# Integrable properties 1 to 4
# Id   cp   ncp   Name  Z   mult     Volume            Pop             Lap          electrons
  1    1    1      Mn   25  --   8.63342232E+01  2.54013617E+01 -2.00921284E+00  1.36485281E+01
  2    2    2      Mn   25  --   8.65640629E+01  2.28523122E+01 -2.64702362E-01  1.36494736E+01
  3    3    3      Br   35  --   2.57508044E+02  3.56941778E+01  1.43432681E+00  7.70392072E+00
  4    4    4      Br   35  --   2.80783078E+02  4.89975410E+01 -1.83807542E+01  7.80026500E+00
  5    5    5      Br   35  --   2.58796359E+02  3.40872128E+01  1.50553040E+01  7.63572440E+00
  6    6    6      Br   35  --   2.58468472E+02  3.43391814E+01  3.69058248E+00  7.71155000E+00
  7    7    7      Br   35  --   2.75747945E+02  3.55671014E+01  1.84404825E+00  7.77107344E+00
  8    8    8      Br   35  --   2.61617536E+02  3.43336518E+01 -9.24086100E-02  7.72987855E+00
  9    9    9      Br   35  --   2.44057830E+02  3.42187714E+01  4.11894297E+00  7.55099354E+00
  10   10   10     Br   35  --   2.55596036E+02  3.54299047E+01 -1.90395862E+00  7.64542865E+00
  11   11   11     Br   35  --   2.73926073E+02  3.42905195E+01  2.67267433E+00  7.68960443E+00
  12   12   12     Br   35  --   3.02755350E+02  3.45027285E+01  3.83898772E+00  7.81114262E+00
  13   13   13     Br   35  --   2.86895006E+02  3.43617780E+01 -1.82496579E-01  7.72509984E+00
  14   14   14     Br   35  --   2.77818552E+02  3.54182687E+01  1.90996390E-01  7.74986778E+00
  15   15   15     Br   35  --   2.61427731E+02  3.42949163E+01  1.30640073E+01  7.70751734E+00
  16   16   16     Br   35  --   2.79939496E+02  3.47439564E+01 -2.29581598E-01  7.80379594E+00
  17   17   17     Br   35  --   2.57638302E+02  3.44875458E+01 -2.07950620E+00  7.64998636E+00
  18   18   18     Br   35  --   2.54788098E+02  4.89385462E+01 -1.97098273E+01  7.70106378E+00
  19   19   19     Br   35  --   2.70469537E+02  3.49164807E+01 -3.09355020E-01  7.77950449E+00
  20   20   20     Br   35  --   2.60695414E+02  3.44726289E+01 -1.32877807E-01  7.73223708E+00
  21   21   21     Br   35  --   2.52600956E+02  3.41899047E+01  1.01332740E+00  7.67705896E+00
  22   22   22     Br   35  --   2.50084758E+02  3.67360818E+01 -9.00548136E-01  7.65119386E+00
  23   23   23     Br   35  --   2.73728342E+02  3.41830979E+01  2.84122502E+00  7.74839764E+00
  24   24   24     Br   35  --   2.91898772E+02  3.49184638E+01 -2.04324710E+00  7.80572074E+00
  25   25   25     Br   35  --   2.68026752E+02  3.44303513E+01  2.44506637E+00  7.55250078E+00
  26   26   26     Br   35  --   2.82562171E+02  3.41664794E+01  3.61505067E+00  7.71298181E+00
  27   27   27     Sr   38  --   1.31015466E+02  4.05302525E+01  5.03277601E+00  8.43104035E+00
  28   28   28     Sr   38  --   1.31201903E+02  3.49202519E+01 -5.09060548E+00  8.43124071E+00
  29   29   29     Cs   55  --   2.52053016E+02  5.32712376E+01 -4.30125226E+00  8.15425902E+00
  30   30   30     Cs   55  --   2.50705660E+02  5.26243281E+01 -7.46914539E-01  8.15675996E+00
  31   31   31     Cs   55  --   2.52802634E+02  5.34477302E+01 -3.80779320E+00  8.15548329E+00
  32   32   32     Cs   55  --   2.54953829E+02  5.26109035E+01  3.31003268E+00  8.15435189E+00
  33   33   33     Cs   55  --   2.49499747E+02  5.22294893E+01  5.05125394E+00  8.15530101E+00
  34   34   34     Cs   55  --   2.54276388E+02  5.28858096E+01 -4.62368686E-01  8.15693263E+00
  35   35   35     Cs   55  --   2.50002409E+02  5.27860667E+01 -7.88061092E-01  8.15726601E+00
  36   36   36     Cs   55  --   2.54438417E+02  5.23422016E+01 -2.33164526E+00  8.15517734E+00
  37   37   37     Hg   80  --   1.48304634E+02  8.06496778E+01 -1.04840078E-01  1.92068684E+01
  38   38   38     Pb   82  --   1.69718895E+02  7.53006690E+01  3.87856447E-02  1.47815783E+01
  39   39   39     Pb   82  --   1.74597921E+02  9.68691227E+01 -3.31094543E+00  1.47728812E+01
  40   40   40     Pb   82  --   1.76772537E+02  7.42617847E+01 -7.44854829E-02  1.47863511E+01
------------------------------------------------------------------------------------------------
  Sum                            9.56107235E+03  1.73470249E+03  1.49171925E-11  3.58000001E+02
```

The error bar is the root of the sum of the squares of the two changes in each element's mean. It covers the settings and the choice between these two functionals, and not the choice of how to divide space.

| Element | First run (e) | Lighter settings (e) | HSE06 (e) | ± |
| --- | --- | --- | --- | --- |
| Cs | +0.840 | +0.843 | +0.844 | 0.003 |
| Sr | +1.568 | +1.570 | +1.569 | 0.003 |
| Mn | +1.354 | +1.360 | +1.351 | 0.011 |
| Hg | +0.760 | +0.764 | +0.793 | 0.030 |
| Pb | +1.178 | +1.185 | +1.220 | 0.036 |
| Br | -0.703 | -0.705 | -0.710 | 0.006 |

Hirshfeld's rule divides space otherwise. It shares the density at each point among the atoms in proportion to their free, neutral densities, and usually gives smaller charges. Here it was applied to the smooth valence density of the first run.

```
* Integrated atomic properties
# Integrable properties 1 to 4
# Id   cp   ncp   Name  Z   mult     Volume            Pop             Lap          electrons
  1    1    1      Mn   25  --   1.65015987E+02  2.42300637E+01  1.75157310E+00  1.47336443E+01
  2    2    2      Mn   25  --   1.64007095E+02  2.40416219E+01  1.67435621E+00  1.47148560E+01
  3    3    3      Br   35  --   2.00532494E+02  3.40952021E+01 -1.07685746E+00  7.16951467E+00
  4    4    4      Br   35  --   2.04842670E+02  3.39531445E+01 -1.34197733E+00  7.19058315E+00
  5    5    5      Br   35  --   2.07017390E+02  3.57797978E+01 -8.65316702E-01  7.20693929E+00
  6    6    6      Br   35  --   2.02895204E+02  3.38613673E+01 -1.04684786E+00  7.19170654E+00
  7    7    7      Br   35  --   2.02362278E+02  3.37213385E+01 -1.32580602E+00  7.15642415E+00
  8    8    8      Br   35  --   1.99651640E+02  3.48049849E+01 -1.20508120E+00  7.13931544E+00
  9    9    9      Br   35  --   1.98887019E+02  3.37264223E+01 -8.08401458E-01  7.10452732E+00
  10   10   10     Br   35  --   2.04803391E+02  3.38495881E+01 -8.93130470E-01  7.19543165E+00
  11   11   11     Br   35  --   2.13594109E+02  3.45423093E+01 -1.01243682E+00  7.21335966E+00
  12   12   12     Br   35  --   2.19570344E+02  3.74968536E+01 -1.24695315E+00  7.25378376E+00
  13   13   13     Br   35  --   2.19287572E+02  3.40930346E+01 -1.03140376E+00  7.24390665E+00
  14   14   14     Br   35  --   2.12926938E+02  3.42148540E+01 -1.06838760E+00  7.22210956E+00
  15   15   15     Br   35  --   2.02640535E+02  3.38841163E+01 -1.07874666E+00  7.17254528E+00
  16   16   16     Br   35  --   2.05224118E+02  3.40637471E+01 -1.33768701E+00  7.19615413E+00
  17   17   17     Br   35  --   2.06388816E+02  3.48852894E+01 -8.75082911E-01  7.21810869E+00
  18   18   18     Br   35  --   2.00242819E+02  3.43273255E+01 -1.06068843E+00  7.17597388E+00
  19   19   19     Br   35  --   1.97965322E+02  3.38151445E+01 -1.35787396E+00  7.13473081E+00
  20   20   20     Br   35  --   1.98900823E+02  3.51645494E+01 -1.21402441E+00  7.14049643E+00
  21   21   21     Br   35  --   1.99877944E+02  3.40614647E+01 -1.03892632E+00  7.14849472E+00
  22   22   22     Br   35  --   1.99989252E+02  3.45822626E+01 -9.30148150E-01  7.16060774E+00
  23   23   23     Br   35  --   2.11010001E+02  3.46279567E+01 -1.07079210E+00  7.22102883E+00
  24   24   24     Br   35  --   2.15030291E+02  3.44950372E+01 -1.21954695E+00  7.25349397E+00
  25   25   25     Br   35  --   2.16384615E+02  4.19405358E+01 -7.60466057E-01  7.17925925E+00
  26   26   26     Br   35  --   2.16290916E+02  3.45206902E+01 -1.03696658E+00  7.22893325E+00
  27   27   27     Sr   38  --   2.82173617E+02  3.66560103E+01  2.67495039E+00  9.70139897E+00
  28   28   28     Sr   38  --   2.80023884E+02  3.62954253E+01  2.67708229E+00  9.70254020E+00
  29   29   29     Cs   55  --   3.48429186E+02  5.30902599E+01  1.67299091E+00  8.80723438E+00
  30   30   30     Cs   55  --   3.45800653E+02  5.31830432E+01  1.63533987E+00  8.79933627E+00
  31   31   31     Cs   55  --   3.47921896E+02  5.31162474E+01  1.61955734E+00  8.79134391E+00
  32   32   32     Cs   55  --   3.49673668E+02  5.34240594E+01  1.58389601E+00  8.78355596E+00
  33   33   33     Cs   55  --   3.45790099E+02  5.31869420E+01  1.68445528E+00  8.80991432E+00
  34   34   34     Cs   55  --   3.49308129E+02  5.53958399E+01  1.59382012E+00  8.79110834E+00
  35   35   35     Cs   55  --   3.44472014E+02  5.32634142E+01  1.62756710E+00  8.79632851E+00
  36   36   36     Cs   55  --   3.49567189E+02  5.32788141E+01  1.58375039E+00  8.78291320E+00
  37   37   37     Hg   80  --   1.76692964E+02  8.05224750E+01  1.14959789E-01  1.95807401E+01
  38   38   38     Pb   82  --   2.50024828E+02  7.84814949E+01  1.39681600E+00  1.55878232E+01
  39   39   39     Pb   82  --   2.54266499E+02  8.70685223E+01  1.36964723E+00  1.55631942E+01
  40   40   40     Pb   82  --   2.51588143E+02  7.99357474E+01  1.24278736E+00  1.55366400E+01
------------------------------------------------------------------------------------------------
  Sum                            9.56107235E+03  1.70967700E+03  3.74371201E-10  3.58000001E+02
```

critic2 took 75.7 s, reading the grids included, with 16 threads (Intel(R) Xeon(R) Processor).

| Element | Valence | Mean N | Hirshfeld charge (e) | Bader charge (e) |
| --- | --- | --- | --- | --- |
| Cs | 9 | 8.795 | +0.205 | +0.840 |
| Sr | 10 | 9.702 | +0.298 | +1.568 |
| Mn | 15 | 14.724 | +0.276 | +1.354 |
| Hg | 20 | 19.581 | +0.419 | +0.760 |
| Pb | 16 | 15.563 | +0.437 | +1.178 |
| Br | 7 | 7.188 | -0.188 | -0.703 |

The nominal charges are oxidation states that were assumed with the composition, and not calculated, so they need not be this structure's. Against them the mean Bader charges are Cs +0.84 for +1 (84%), Sr +1.57 for +2 (78%), Mn +1.35 for +2 (68%), Hg +0.76 for +2 (38%), Pb +1.18 for +2 (59%) and Br -0.70 for -1 (70%).

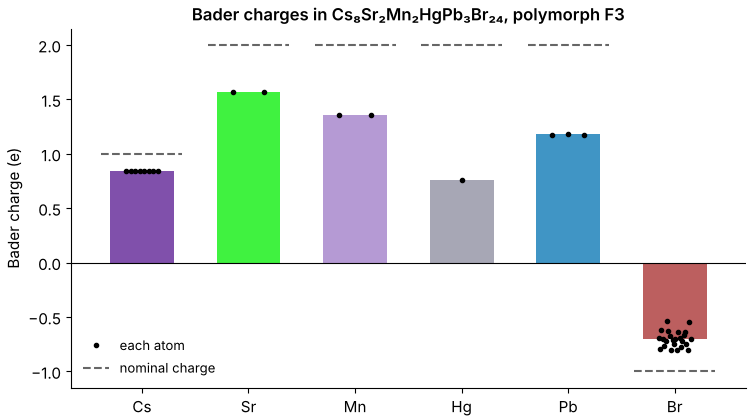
Ordering F3-21 (P1). The Bader charge of each atom (dots) and each element's mean (bars), with the assumed nominal charges (dashed).

Neighbours are pairs with no third atom in the sphere that they span, and within 1.2 times either atom's nearest distance, with each distance scaled by the two covalent radii. A contact with under a fifth of the density of the densest one between the same elements is left out, as is one whose line dips twice. Along each pair's straight line the density of all electrons was interpolated, and its least value found. That lies close to the bond critical point of an unbent bond. It is low where closed shells touch, and higher where electrons are shared. Its place divides the distance into two radii.

| Pair | Distance (Å) | In the cell | Least density (e/Å³) | First radius (Å) | Second radius (Å) |
| --- | --- | --- | --- | --- | --- |
| Hg–Br23 | 2.608 | 1 | 0.440 | 1.28 | 1.33 |
| Hg–Br7 | 2.703 | 1 | 0.366 | 1.32 | 1.38 |
| Hg–Br3 | 2.892 | 1 | 0.251 | 1.42 | 1.47 |
| Hg–Br15 | 2.945 | 1 | 0.227 | 1.44 | 1.50 |
| Hg–Br20 | 3.033 | 1 | 0.191 | 1.49 | 1.55 |
| Hg–Br8 | 3.074 | 1 | 0.177 | 1.51 | 1.57 |
| Mn2–Br21 | 2.568 | 1 | 0.335 | 1.13 | 1.44 |
| Mn1–Br12 | 2.576 | 1 | 0.330 | 1.13 | 1.44 |
| Mn2–Br1 | 2.723 | 1 | 0.245 | 1.20 | 1.52 |
| Mn1–Br16 | 2.724 | 1 | 0.244 | 1.20 | 1.53 |
| Mn2–Br13 | 2.729 | 1 | 0.243 | 1.20 | 1.53 |
| Mn1–Br4 | 2.732 | 1 | 0.241 | 1.20 | 1.53 |
| Mn1–Br20 | 2.740 | 1 | 0.237 | 1.21 | 1.53 |
| Mn2–Br6 | 2.762 | 1 | 0.227 | 1.22 | 1.55 |
| Mn2–Br18 | 2.766 | 1 | 0.224 | 1.22 | 1.55 |
| Mn1–Br19 | 2.767 | 1 | 0.225 | 1.22 | 1.55 |
| Mn1–Br7 | 2.849 | 1 | 0.190 | 1.25 | 1.60 |
| Mn2–Br17 | 2.871 | 1 | 0.182 | 1.26 | 1.61 |
| Pb3–Br9 | 2.836 | 1 | 0.302 | 1.36 | 1.47 |
| Pb2–Br24 | 2.888 | 1 | 0.273 | 1.39 | 1.50 |
| Pb1–Br11 | 2.927 | 1 | 0.254 | 1.40 | 1.52 |
| Pb1–Br3 | 3.005 | 1 | 0.219 | 1.44 | 1.56 |
| Pb2–Br16 | 3.010 | 1 | 0.217 | 1.44 | 1.57 |
| Pb1–Br15 | 3.015 | 1 | 0.215 | 1.45 | 1.57 |
| Pb3–Br1 | 3.021 | 1 | 0.213 | 1.45 | 1.57 |
| Pb3–Br13 | 3.042 | 1 | 0.205 | 1.46 | 1.58 |
| Pb1–Br20 | 3.067 | 1 | 0.197 | 1.50 | 1.56 |
| Pb2–Br4 | 3.070 | 1 | 0.195 | 1.47 | 1.60 |
| Pb1–Br8 | 3.077 | 1 | 0.193 | 1.51 | 1.57 |
| Pb2–Br8 | 3.090 | 1 | 0.188 | 1.51 | 1.58 |
| Pb2–Br19 | 3.091 | 1 | 0.189 | 1.48 | 1.61 |
| Pb1–Br19 | 3.112 | 1 | 0.180 | 1.52 | 1.59 |
| Pb3–Br6 | 3.147 | 1 | 0.169 | 1.54 | 1.60 |
| Pb3–Br18 | 3.161 | 1 | 0.165 | 1.55 | 1.61 |
| Pb2–Br7 | 3.171 | 1 | 0.162 | 1.55 | 1.62 |
| Pb3–Br5 | 3.196 | 1 | 0.155 | 1.57 | 1.63 |
| Sr2–Br22 | 2.932 | 1 | 0.201 | 1.38 | 1.55 |
| Sr1–Br10 | 2.961 | 1 | 0.190 | 1.39 | 1.57 |
| Sr1–Br2 | 3.003 | 1 | 0.172 | 1.41 | 1.59 |
| Sr2–Br2 | 3.017 | 1 | 0.167 | 1.42 | 1.60 |
| Sr1–Br14 | 3.025 | 1 | 0.165 | 1.42 | 1.60 |
| Sr1–Br17 | 3.035 | 1 | 0.162 | 1.43 | 1.61 |
| Sr2–Br14 | 3.044 | 1 | 0.159 | 1.43 | 1.61 |
| Sr2–Br17 | 3.045 | 1 | 0.158 | 1.43 | 1.61 |
| Sr1–Br5 | 3.051 | 1 | 0.157 | 1.43 | 1.62 |
| Sr2–Br5 | 3.064 | 1 | 0.152 | 1.44 | 1.62 |
| Sr2–Br18 | 3.083 | 1 | 0.147 | 1.45 | 1.63 |
| Sr1–Br6 | 3.103 | 1 | 0.141 | 1.46 | 1.64 |
| Cs3–Br9 | 3.563 | 1 | 0.077 | 1.78 | 1.78 |
| Cs1–Br9 | 3.569 | 1 | 0.076 | 1.78 | 1.78 |
| Cs8–Br10 | 3.572 | 1 | 0.076 | 1.79 | 1.79 |
| Cs6–Br10 | 3.580 | 1 | 0.075 | 1.79 | 1.79 |
| Cs5–Br11 | 3.585 | 1 | 0.075 | 1.79 | 1.79 |
| Cs2–Br22 | 3.588 | 1 | 0.074 | 1.79 | 1.79 |
| Cs3–Br11 | 3.588 | 1 | 0.075 | 1.79 | 1.79 |
| Cs5–Br9 | 3.589 | 1 | 0.073 | 1.79 | 1.79 |
| Cs1–Br21 | 3.592 | 1 | 0.074 | 1.80 | 1.80 |
| Cs7–Br9 | 3.592 | 1 | 0.073 | 1.80 | 1.80 |
| Cs6–Br22 | 3.594 | 1 | 0.073 | 1.80 | 1.80 |
| Cs8–Br22 | 3.594 | 1 | 0.074 | 1.80 | 1.80 |
| Cs4–Br24 | 3.595 | 1 | 0.073 | 1.80 | 1.80 |
| Cs3–Br21 | 3.596 | 1 | 0.073 | 1.80 | 1.80 |
| Cs8–Br24 | 3.599 | 1 | 0.072 | 1.80 | 1.80 |
| Cs5–Br16 | 3.604 | 1 | 0.070 | 1.80 | 1.80 |
| Cs6–Br24 | 3.605 | 1 | 0.072 | 1.80 | 1.80 |
| Cs7–Br11 | 3.605 | 1 | 0.072 | 1.80 | 1.80 |
| Cs2–Br3 | 3.606 | 1 | 0.070 | 1.80 | 1.80 |
| Cs7–Br2 | 3.611 | 1 | 0.070 | 1.81 | 1.81 |
| Cs1–Br11 | 3.612 | 1 | 0.071 | 1.81 | 1.81 |
| Cs4–Br22 | 3.613 | 1 | 0.071 | 1.81 | 1.81 |
| Cs2–Br10 | 3.616 | 1 | 0.071 | 1.81 | 1.81 |
| Cs3–Br23 | 3.621 | 1 | 0.070 | 1.81 | 1.81 |
| Cs4–Br10 | 3.621 | 1 | 0.070 | 1.81 | 1.81 |
| Cs8–Br12 | 3.621 | 1 | 0.070 | 1.81 | 1.81 |
| Cs1–Br15 | 3.622 | 1 | 0.070 | 1.81 | 1.81 |
| Cs5–Br21 | 3.625 | 1 | 0.070 | 1.81 | 1.81 |
| Cs2–Br24 | 3.629 | 1 | 0.069 | 1.81 | 1.81 |
| Cs6–Br15 | 3.633 | 1 | 0.067 | 1.82 | 1.82 |
| Cs4–Br12 | 3.638 | 1 | 0.068 | 1.82 | 1.82 |
| Cs7–Br8 | 3.638 | 1 | 0.065 | 1.82 | 1.82 |
| Cs3–Br2 | 3.639 | 1 | 0.066 | 1.82 | 1.82 |
| Cs7–Br21 | 3.645 | 1 | 0.067 | 1.82 | 1.82 |
| Cs6–Br12 | 3.651 | 1 | 0.066 | 1.83 | 1.83 |
| Cs6–Br3 | 3.654 | 1 | 0.065 | 1.83 | 1.83 |
| Cs5–Br4 | 3.657 | 1 | 0.064 | 1.83 | 1.83 |
| Cs2–Br15 | 3.660 | 1 | 0.063 | 1.83 | 1.83 |
| Cs7–Br14 | 3.660 | 1 | 0.064 | 1.83 | 1.83 |
| Cs8–Br1 | 3.660 | 1 | 0.063 | 1.83 | 1.83 |
| Cs7–Br23 | 3.662 | 1 | 0.065 | 1.83 | 1.83 |
| Cs5–Br23 | 3.666 | 1 | 0.064 | 1.83 | 1.83 |
| Cs2–Br16 | 3.681 | 1 | 0.061 | 1.84 | 1.84 |
| Cs3–Br14 | 3.696 | 1 | 0.060 | 1.85 | 1.85 |
| Cs8–Br13 | 3.697 | 1 | 0.059 | 1.85 | 1.85 |
| Cs1–Br23 | 3.702 | 1 | 0.060 | 1.85 | 1.85 |
| Cs6–Br4 | 3.704 | 1 | 0.059 | 1.85 | 1.85 |
| Cs2–Br12 | 3.706 | 1 | 0.060 | 1.85 | 1.85 |
| Cs4–Br14 | 3.720 | 1 | 0.058 | 1.86 | 1.86 |
| Cs1–Br16 | 3.735 | 1 | 0.056 | 1.87 | 1.87 |
| Cs5–Br3 | 3.735 | 1 | 0.056 | 1.87 | 1.87 |
| Cs4–Br5 | 3.759 | 1 | 0.051 | 1.88 | 1.88 |
| Cs8–Br17 | 3.768 | 1 | 0.050 | 1.88 | 1.88 |
| Cs7–Br1 | 3.772 | 1 | 0.052 | 1.89 | 1.89 |
| Cs2–Br5 | 3.778 | 1 | 0.050 | 1.89 | 1.89 |
| Cs1–Br4 | 3.785 | 1 | 0.051 | 1.89 | 1.89 |
| Cs3–Br13 | 3.786 | 1 | 0.051 | 1.89 | 1.89 |
| Cs5–Br18 | 3.795 | 1 | 0.048 | 1.90 | 1.90 |
| Cs4–Br19 | 3.800 | 1 | 0.047 | 1.90 | 1.90 |
| Cs1–Br8 | 3.807 | 1 | 0.048 | 1.90 | 1.90 |
| Cs4–Br1 | 3.832 | 1 | 0.047 | 1.92 | 1.92 |
| Cs5–Br20 | 3.836 | 1 | 0.045 | 1.92 | 1.92 |
| Cs3–Br20 | 3.858 | 1 | 0.042 | 1.93 | 1.93 |
| Cs4–Br13 | 3.864 | 1 | 0.044 | 1.93 | 1.93 |
| Cs1–Br6 | 3.869 | 1 | 0.041 | 1.93 | 1.93 |
| Cs8–Br2 | 3.875 | 1 | 0.043 | 1.94 | 1.94 |
| Cs2–Br7 | 3.963 | 1 | 0.035 | 1.98 | 1.98 |
| Cs7–Br18 | 3.982 | 1 | 0.034 | 1.99 | 1.99 |
| Cs3–Br6 | 4.016 | 1 | 0.032 | 2.01 | 2.01 |
| Cs8–Br7 | 4.022 | 1 | 0.029 | 2.01 | 2.01 |
| Cs6–Br19 | 4.038 | 1 | 0.030 | 2.02 | 2.02 |
| Cs6–Br17 | 4.058 | 1 | 0.029 | 2.03 | 2.03 |
| Sr2–Pb3 | 4.350 | 1 | 0.030 | 2.00 | 2.35 |
| Cs5–Mn1 | 4.443 | 1 | 0.024 | 2.18 | 2.27 |
| Cs8–Mn2 | 4.517 | 1 | 0.023 | 2.17 | 2.35 |
| Cs2–Hg | 4.452 | 1 | 0.021 | 2.18 | 2.27 |
| Cs1–Pb2 | 4.511 | 1 | 0.018 | 2.21 | 2.30 |
| Cs6–Pb1 | 4.580 | 1 | 0.019 | 2.24 | 2.34 |
| Cs4–Pb3 | 4.596 | 1 | 0.016 | 2.25 | 2.34 |
| Cs3–Sr1 | 4.593 | 1 | 0.017 | 2.34 | 2.25 |
| Cs7–Sr2 | 4.598 | 1 | 0.018 | 2.34 | 2.25 |
| Cs1–Cs5 | 4.356 | 1 | 0.016 | 2.18 | 2.18 |
| Cs4–Cs8 | 4.366 | 1 | 0.016 | 2.18 | 2.18 |
| Cs2–Cs6 | 4.406 | 1 | 0.015 | 2.20 | 2.20 |
| Cs3–Cs7 | 4.444 | 1 | 0.015 | 2.22 | 2.22 |
| Cs3–Cs7 | 4.477 | 1 | 0.014 | 2.24 | 2.24 |
| Cs2–Cs6 | 4.515 | 1 | 0.013 | 2.26 | 2.26 |
| Cs4–Cs8 | 4.556 | 1 | 0.013 | 2.28 | 2.28 |
| Cs1–Cs5 | 4.567 | 1 | 0.012 | 2.28 | 2.28 |

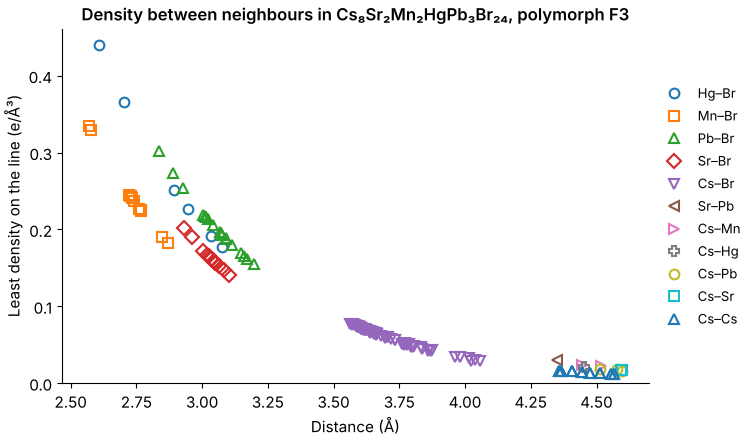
Ordering F3-21 (P1). The least electron density on the straight line between each pair of neighbours, against their distance.

This is the density in e/Å³ along the densest contact of each pair of elements, against the share of the way from the first atom to the second.

| Share | Hg–Br, 2.61 Å | Mn–Br, 2.57 Å | Pb–Br, 2.84 Å | Sr–Br, 2.93 Å | Cs–Br, 3.56 Å | Sr–Pb, 4.35 Å | Cs–Mn, 4.44 Å | Cs–Hg, 4.45 Å | Cs–Pb, 4.58 Å | Cs–Sr, 4.60 Å | Cs–Cs, 4.36 Å |
| --- | --- | --- | --- | --- | --- | --- | --- | --- | --- | --- | --- |
| 0.15 | 26.9 | 15.4 | 21.9 | 7.96 | 8.01 | 2.65 | 2.92 | 2.9 | 2.6 | 2.56 | 3.16 |
| 0.20 | 11.8 | 6.94 | 9.18 | 3.35 | 2.28 | 1.06 | 1.17 | 1.17 | 1.07 | 1.06 | 1.25 |
| 0.25 | 5.35 | 2.77 | 3.67 | 1.93 | 1.17 | 0.359 | 0.545 | 0.542 | 0.48 | 0.475 | 0.598 |
| 0.30 | 2.4 | 1.15 | 1.56 | 1.01 | 0.636 | 0.121 | 0.23 | 0.229 | 0.196 | 0.194 | 0.261 |
| 0.35 | 1.17 | 0.557 | 0.755 | 0.515 | 0.327 | 0.0518 | 0.0949 | 0.0933 | 0.0781 | 0.0775 | 0.108 |
| 0.40 | 0.67 | 0.366 | 0.439 | 0.284 | 0.167 | 0.034 | 0.0432 | 0.0411 | 0.0346 | 0.0347 | 0.0455 |
| 0.45 | 0.478 | 0.336 | 0.321 | 0.206 | 0.0959 | 0.0305 | 0.0267 | 0.024 | 0.0209 | 0.0209 | 0.0222 |
| 0.50 | 0.441 | 0.385 | 0.305 | 0.215 | 0.0771 | 0.032 | 0.0243 | 0.0212 | 0.019 | 0.0177 | 0.0164 |
| 0.55 | 0.496 | 0.493 | 0.359 | 0.286 | 0.0959 | 0.038 | 0.0284 | 0.0265 | 0.0233 | 0.0186 | 0.0222 |
| 0.60 | 0.634 | 0.672 | 0.482 | 0.417 | 0.155 | 0.0541 | 0.0368 | 0.041 | 0.0353 | 0.0224 | 0.0456 |
| 0.65 | 0.861 | 0.933 | 0.693 | 0.634 | 0.276 | 0.0956 | 0.0509 | 0.0753 | 0.0652 | 0.0344 | 0.108 |
| 0.70 | 1.2 | 1.3 | 1.01 | 0.957 | 0.499 | 0.201 | 0.0803 | 0.164 | 0.142 | 0.0804 | 0.261 |
| 0.75 | 1.83 | 1.98 | 1.52 | 1.44 | 0.883 | 0.487 | 0.163 | 0.422 | 0.359 | 0.253 | 0.598 |
| 0.80 | 4.17 | 4.52 | 2.94 | 2.63 | 1.52 | 1.42 | 0.504 | 1.31 | 1.08 | 0.825 | 1.25 |
| 0.85 | 17.2 | 18.5 | 11.4 | 9.69 | 3.81 | 5.26 | 2.27 | 4.87 | 4.21 | 2.29 | 3.16 |

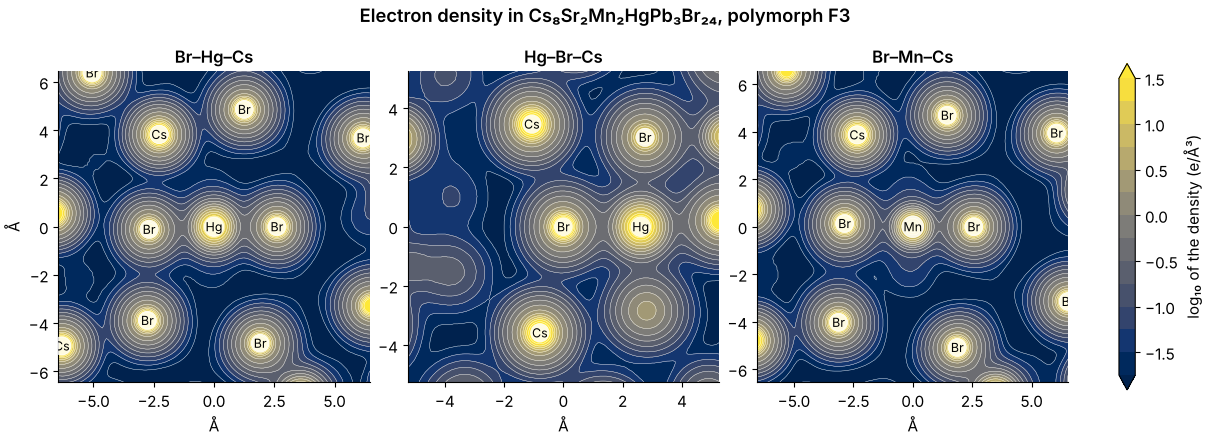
Ordering F3-21 (P1). The density of all electrons in planes through Br–Hg–Cs, Hg–Br–Cs and Br–Mn–Cs, with contours a quarter of a decade apart. Atoms within 0.35 Å of a plane are labelled.

The electron localisation function, ELF, is near 1 where electrons pair, 0.5 in a uniform gas, and near 0 between closed shells. It was found from the smooth valence orbitals, as the mean of the two spins', on a grid of 54×64×108 points, so it is only qualitative near a nucleus, and means nothing inside the cores. These are its values along the same lines.

| Share | Hg–Br | Mn–Br | Pb–Br | Sr–Br | Cs–Br | Sr–Pb | Cs–Mn | Cs–Hg | Cs–Pb | Cs–Sr | Cs–Cs |
| --- | --- | --- | --- | --- | --- | --- | --- | --- | --- | --- | --- |
| 0.25 | 0.55 | 0.58 | 0.21 | 0.88 | 0.91 | 0.63 | 0.87 | 0.87 | 0.86 | 0.86 | 0.88 |
| 0.30 | 0.45 | 0.32 | 0.35 | 0.81 | 0.88 | 0.16 | 0.74 | 0.75 | 0.71 | 0.71 | 0.80 |
| 0.35 | 0.33 | 0.14 | 0.39 | 0.54 | 0.77 | 0.03 | 0.34 | 0.39 | 0.31 | 0.30 | 0.58 |
| 0.40 | 0.23 | 0.14 | 0.29 | 0.19 | 0.42 | 0.02 | 0.05 | 0.06 | 0.04 | 0.05 | 0.18 |
| 0.45 | 0.22 | 0.31 | 0.22 | 0.10 | 0.10 | 0.02 | 0.01 | 0.01 | 0.01 | 0.01 | 0.02 |
| 0.50 | 0.33 | 0.55 | 0.31 | 0.22 | 0.05 | 0.03 | 0.01 | 0.01 | 0.01 | 0.01 | 0.01 |
| 0.55 | 0.55 | 0.73 | 0.53 | 0.55 | 0.17 | 0.04 | 0.02 | 0.02 | 0.02 | 0.01 | 0.02 |
| 0.60 | 0.73 | 0.83 | 0.72 | 0.78 | 0.53 | 0.07 | 0.04 | 0.05 | 0.04 | 0.01 | 0.18 |
| 0.65 | 0.81 | 0.86 | 0.82 | 0.85 | 0.79 | 0.20 | 0.05 | 0.11 | 0.12 | 0.01 | 0.58 |
| 0.70 | 0.83 | 0.86 | 0.85 | 0.87 | 0.86 | 0.35 | 0.06 | 0.20 | 0.26 | 0.08 | 0.80 |
| 0.75 | 0.80 | 0.83 | 0.84 | 0.87 | 0.89 | 0.46 | 0.08 | 0.29 | 0.39 | 0.49 | 0.88 |

| Pair | Mean ELF where the density is least |
| --- | --- |
| Hg–Br | 0.20 |
| Mn–Br | 0.24 |
| Pb–Br | 0.20 |
| Sr–Br | 0.10 |
| Cs–Br | 0.04 |
| Sr–Pb | 0.02 |
| Cs–Mn | 0.01 |
| Cs–Hg | 0.01 |
| Cs–Pb | 0.01 |
| Cs–Sr | 0.01 |
| Cs–Cs | 0.01 |

Its maxima above 0.6 that lie over 0.45 Å from every nucleus mark bonding pairs, lone pairs, or the closed outer shell of an anion or a cation. One this close to a heavy atom can lie inside its core. In a void with almost no density the function is unreliable. Those over 0.5 Å beyond the nearest atom's covalent radius aren't listed. This is the highest beside each site.

| Nearest site | ELF | Fractional position | Distance (Å) | Next nearest | Its distance (Å) |
| --- | --- | --- | --- | --- | --- |
| Cs8 | 0.91 | 0.241 0.062 0.722 | 0.90 | Br7 | 3.13 |
| Cs6 | 0.91 | 0.870 0.672 0.852 | 0.89 | Br19 | 3.17 |
| Cs4 | 0.91 | 0.722 0.078 0.722 | 0.88 | Br19 | 2.93 |
| Cs3 | 0.91 | 0.759 0.953 0.269 | 0.89 | Br20 | 2.97 |
| Cs2 | 0.91 | 0.370 0.672 0.852 | 0.90 | Br7 | 3.08 |
| Cs5 | 0.91 | 0.537 0.438 0.222 | 0.90 | Br18 | 2.91 |
| Cs7 | 0.91 | 0.278 0.844 0.343 | 0.88 | Br18 | 3.11 |
| Cs1 | 0.91 | 0.148 0.328 0.167 | 0.89 | Br8 | 2.97 |
| Br7 | 0.91 | 0.185 0.906 0.880 | 0.81 | Hg | 2.90 |
| Br23 | 0.90 | 0.222 0.750 0.213 | 0.83 | Hg | 2.90 |
| Br1 | 0.90 | 0.111 0.109 0.463 | 0.87 | Cs7 | 2.94 |
| Br13 | 0.90 | 0.574 0.109 0.472 | 0.83 | Cs3 | 3.04 |
| Br4 | 0.90 | 0.926 0.406 0.972 | 0.83 | Cs6 | 2.93 |
| Br16 | 0.90 | 0.463 0.406 0.963 | 0.88 | Cs2 | 2.82 |
| Br15 | 0.90 | 0.074 0.594 0.028 | 0.85 | Cs1 | 2.81 |
| Br3 | 0.90 | 0.556 0.609 0.019 | 0.81 | Cs5 | 2.99 |
| Br6 | 0.90 | 0.963 0.562 0.343 | 0.83 | Mn2 | 3.21 |
| Br17 | 0.90 | 0.111 0.391 0.630 | 0.88 | Cs8 | 2.96 |
| Br18 | 0.90 | 0.389 0.562 0.343 | 0.82 | Cs5 | 3.18 |
| Br19 | 0.90 | 0.778 0.922 0.861 | 0.86 | Br22 | 3.26 |
| Br20 | 0.90 | 0.778 0.094 0.139 | 0.81 | Mn1 | 3.27 |
| Br5 | 0.90 | 0.611 0.406 0.639 | 0.81 | Cs4 | 3.01 |
| Br14 | 0.90 | 0.907 0.938 0.519 | 0.86 | Cs4 | 2.95 |
| Br12 | 0.89 | 0.759 0.281 0.787 | 0.85 | Mn1 | 2.88 |
| Br9 | 0.89 | 0.981 0.203 0.269 | 0.85 | Cs1 | 3.05 |
| Br21 | 0.89 | 0.463 0.219 0.278 | 0.83 | Mn2 | 2.99 |
| Br2 | 0.89 | 0.407 0.922 0.500 | 0.82 | Br1 | 3.22 |
| Br8 | 0.89 | 0.241 0.109 0.139 | 0.85 | Cs1 | 3.03 |
| Br24 | 0.89 | 0.426 0.312 0.769 | 0.85 | Cs4 | 3.04 |
| Br11 | 0.89 | 0.759 0.688 0.231 | 0.83 | Cs3 | 3.13 |
| Sr2 | 0.89 | 0.259 0.734 0.556 | 0.71 | Br2 | 2.48 |
| Sr1 | 0.89 | 0.815 0.672 0.583 | 0.69 | Br17 | 2.60 |
| Br22 | 0.89 | 0.019 0.828 0.741 | 0.81 | Cs6 | 3.15 |
| Br10 | 0.89 | 0.667 0.812 0.750 | 0.83 | Cs6 | 2.95 |
| Mn1 | 0.72 | 0.759 0.203 0.954 | 0.45 | Br16 | 2.27 |
| Mn2 | 0.72 | 0.259 0.375 0.426 | 0.47 | Br18 | 2.30 |

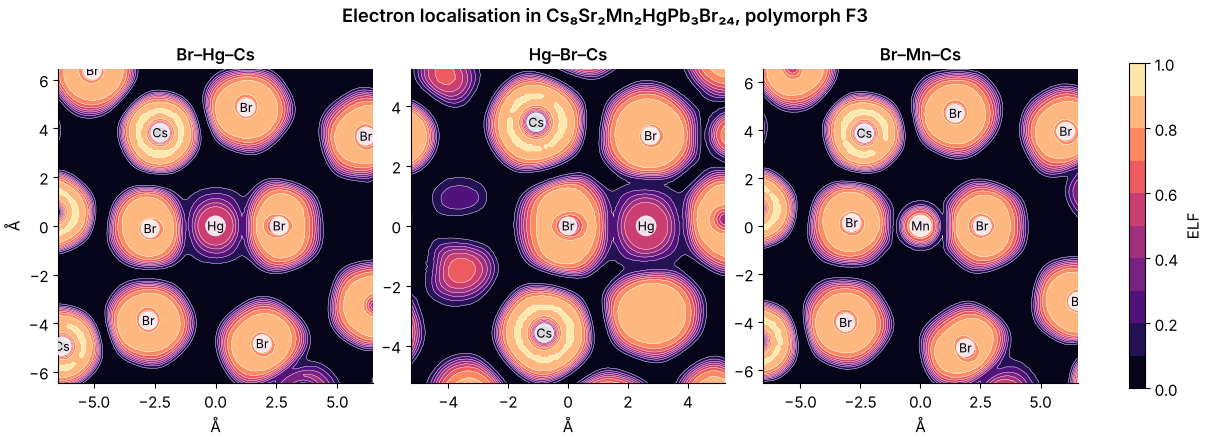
Ordering F3-21 (P1). The electron localisation function of the valence electrons in planes through Br–Hg–Cs, Hg–Br–Cs and Br–Mn–Cs. Atoms within 0.35 Å of a plane are labelled, and values inside their cores mean nothing. Any specks or ragged edges where the density is low are numerical noise.

VASP averages an electron's electrostatic energy in the smooth density over a small sphere round each nucleus. Between atoms of one element, a lower energy tends to bind the core electrons more tightly. It isn't a core level, which also feels exchange and correlation, and the true shape of the atom's own shells inside its sphere. So calculated core levels can split by more or less. These are VASP's values in eV, with the atoms in order of atomic number.

```
 average (electrostatic) potential at core
       1 -97.6479       2 -97.7298       3 -68.4394       4 -68.3154       5 -68.3640
       6 -68.2751       7 -68.5715       8 -68.6079       9 -68.9448      10 -68.4332
      11 -68.3260      12 -67.9001      13 -68.1111      14 -67.9877      15 -68.4040
      16 -68.2774      17 -68.2804      18 -68.4296      19 -68.6221      20 -68.6220
      21 -68.5124      22 -68.5593      23 -68.0663      24 -67.8350      25 -68.5506
      26 -68.1358      27 -64.0363      28 -64.0302      29 -76.2577      30 -76.1624
      31 -76.2971      32 -76.2597      33 -76.2154      34 -76.1779      35 -76.2468
      36 -76.2548      37 -99.1926      38 -59.9024      39 -60.0552      40 -60.1890
```

| Site | Energy at the core (eV) | Below the element's mean (eV) | Madelung potential of the Bader charges (V) | Of the nominal charges (V) |
| --- | --- | --- | --- | --- |
| Cs1 | -76.258 | +0.02 | -6.13 | -7.84 |
| Cs2 | -76.162 | -0.07 | -6.20 | -7.84 |
| Cs3 | -76.297 | +0.06 | -6.05 | -7.88 |
| Cs4 | -76.260 | +0.03 | -6.12 | -7.87 |
| Cs5 | -76.215 | -0.02 | -6.17 | -7.98 |
| Cs6 | -76.178 | -0.06 | -6.08 | -7.79 |
| Cs7 | -76.247 | +0.01 | -6.09 | -7.98 |
| Cs8 | -76.255 | +0.02 | -6.12 | -7.99 |
| Sr1 | -64.036 | 0.00 | -10.07 | -13.08 |
| Sr2 | -64.030 | 0.00 | -10.08 | -13.10 |
| Mn1 | -97.648 | -0.04 | -10.98 | -15.57 |
| Mn2 | -97.730 | +0.04 | -10.75 | -15.61 |
| Hg | -99.193 | 0.00 | -6.98 | -14.32 |
| Pb1 | -59.902 | -0.15 | -8.50 | -13.04 |
| Pb2 | -60.055 | +0.01 | -8.49 | -13.13 |
| Pb3 | -60.189 | +0.14 | -8.07 | -13.16 |
| Br1 | -68.439 | +0.08 | +5.60 | +8.11 |
| Br2 | -68.315 | -0.04 | +6.92 | +8.23 |
| Br3 | -68.364 | +0.01 | +4.47 | +8.38 |
| Br4 | -68.275 | -0.08 | +5.41 | +8.04 |
| Br5 | -68.572 | +0.21 | +7.05 | +9.17 |
| Br6 | -68.608 | +0.25 | +6.53 | +9.05 |
| Br7 | -68.945 | +0.59 | +4.42 | +9.48 |
| Br8 | -68.433 | +0.08 | +4.79 | +9.03 |
| Br9 | -68.326 | -0.03 | +4.81 | +6.95 |
| Br10 | -67.900 | -0.46 | +6.13 | +7.17 |
| Br11 | -68.111 | -0.25 | +5.09 | +7.16 |
| Br12 | -67.988 | -0.37 | +5.52 | +7.16 |
| Br13 | -68.404 | +0.05 | +5.59 | +8.07 |
| Br14 | -68.277 | -0.08 | +6.81 | +8.02 |
| Br15 | -68.280 | -0.08 | +4.44 | +8.11 |
| Br16 | -68.430 | +0.07 | +5.59 | +8.40 |
| Br17 | -68.622 | +0.26 | +7.35 | +9.28 |
| Br18 | -68.622 | +0.26 | +6.61 | +9.12 |
| Br19 | -68.512 | +0.16 | +5.50 | +9.10 |
| Br20 | -68.559 | +0.20 | +5.18 | +9.34 |
| Br21 | -68.066 | -0.29 | +5.64 | +7.29 |
| Br22 | -67.835 | -0.52 | +5.96 | +6.87 |
| Br23 | -68.551 | +0.19 | +3.61 | +7.37 |
| Br24 | -68.136 | -0.22 | +4.95 | +6.94 |

The Madelung potentials are Ewald sums over point charges at the other nuclei. A higher one binds electrons more tightly, but it leaves out the atom's own charge and the shapes of its neighbours, so it need not follow small shifts. Their energy, E = ½ Σ qV, is -2.91 eV per atom with the Bader charges and -6.01 with the nominal ones.

### Means over the orderings

The weights are scaled to add to one: 0.614, 0.238 and 0.148. The spread is the weighted standard deviation.

| Element | Bader charge (e) | Spread between orderings (e) | Volume (Å³) |
| --- | --- | --- | --- |
| Cs | +0.840 | 0.000 | 37.51 |
| Sr | +1.570 | 0.002 | 19.50 |
| Mn | +1.354 | 0.000 | 12.75 |
| Hg | +0.760 | 0.006 | 22.33 |
| Pb | +1.175 | 0.003 | 25.98 |
| Br | -0.702 | 0.000 | 39.71 |

| Pair | Distance (Å) | Least density (e/Å³) | Orderings that have it |
| --- | --- | --- | --- |
| Hg–Br | 2.846 | 0.289 | F3-199 (P1), F3-105 (P1) and F3-21 (P1) |
| Mn–Br | 2.735 | 0.243 | F3-199 (P1), F3-105 (P1) and F3-21 (P1) |
| Pb–Br | 3.050 | 0.206 | F3-199 (P1), F3-105 (P1) and F3-21 (P1) |
| Sr–Br | 3.033 | 0.164 | F3-199 (P1), F3-105 (P1) and F3-21 (P1) |
| Cs–Br | 3.703 | 0.061 | F3-199 (P1), F3-105 (P1) and F3-21 (P1) |
| Sr–Pb | 4.344 | 0.034 | F3-199 (P1) and F3-21 (P1) |
| Cs–Mn | 4.466 | 0.024 | F3-199 (P1), F3-105 (P1) and F3-21 (P1) |
| Cs–Hg | 4.402 | 0.022 | F3-199 (P1), F3-105 (P1) and F3-21 (P1) |
| Cs–Pb | 4.541 | 0.017 | F3-199 (P1) and F3-21 (P1) |
| Cs–Sr | 4.566 | 0.016 | F3-199 (P1), F3-105 (P1) and F3-21 (P1) |
| Cs–Cs | 4.457 | 0.014 | F3-199 (P1), F3-105 (P1) and F3-21 (P1) |

## Thermal expansion and heat capacity of polymorph F3

The phonons here are calculated in the learned interatomic potential that was used for the structure search.

A harmonic crystal doesn't expand. A real one does because its frequencies change with strain, so that straining it can lower the phonons' free energy at the cost of some elastic energy. Two routes are taken. The first expands to first order about the static structure, which gives every direction. The second finds the least of the free energy over several volumes, which also gives the bulk modulus against temperature, but it keeps the static shape of the cell at each volume. Neither includes the change of frequency that the phonons' own amplitudes bring.

Polymorph F3 is an ensemble of orderings. The values are for ordering F3-199 (P1, 40 atoms), ordering F3-105 (P1, 40 atoms) and ordering F3-21 (P1, 40 atoms), which stand for 58%, 23% and 14% of its weight at 300 K, each for itself and for any uncalculated orderings that are assigned to it. Its values are their averages with those weights, scaled to add up to one, at every temperature, and a spread is their weighted standard deviation. Each is a periodic ordering, so disorder within a crystal isn't included.

### Ordering F3-199

The ordering (P1, 40 atoms) was taken from DFT and relaxed again in the learned potential, since phonons need a structure at rest in the forces that are used. Its volume went from 35.410 to 34.887 Å³ per atom, a change of −1.5%, and the furthest that an atom moved within the cell was 0.080 Å. The conventional cell is then a = 8.887, b = 10.553 and c = 16.959 Å, with α = 84.4°, β = 74.9° and γ = 65.3°.

The force constants come from moving each of the 40 atoms of the primitive cell by ±0.02 Å along three axes, in a supercell of 200 atoms whose shortest repeat is 19.2 Å. On a mesh of 10×8×4 wave vectors, which avoids Γ, the frequencies reach 6.28 THz and average 2.50 THz. The lowest is 0.10 THz, so none is imaginary.

The mesh's modes are spread as follows, per atom of the crystal. Each mode is divided among the elements by their shares of its kinetic energy.

| Frequency (THz) | All | Pb | Sr | Br | Mn | Hg | Cs |
| --- | --- | --- | --- | --- | --- | --- | --- |
| 0.00 to 0.21 | 0.0014 | 0.0002 | 0.0001 | 0.0007 | 0.0000 | 0.0001 | 0.0004 |
| 0.21 to 0.42 | 0.0097 | 0.0016 | 0.0004 | 0.0044 | 0.0003 | 0.0006 | 0.0024 |
| 0.42 to 0.63 | 0.0350 | 0.0070 | 0.0012 | 0.0151 | 0.0009 | 0.0030 | 0.0079 |
| 0.63 to 0.84 | 0.1064 | 0.0271 | 0.0026 | 0.0406 | 0.0018 | 0.0159 | 0.0184 |
| 0.84 to 1.05 | 0.1480 | 0.0272 | 0.0060 | 0.0571 | 0.0025 | 0.0175 | 0.0378 |
| 1.05 to 1.26 | 0.2080 | 0.0298 | 0.0075 | 0.0792 | 0.0039 | 0.0088 | 0.0789 |
| 1.26 to 1.47 | 0.1961 | 0.0214 | 0.0071 | 0.0734 | 0.0039 | 0.0051 | 0.0852 |
| 1.47 to 1.68 | 0.1767 | 0.0123 | 0.0072 | 0.0657 | 0.0038 | 0.0026 | 0.0851 |
| 1.68 to 1.89 | 0.1816 | 0.0094 | 0.0076 | 0.0892 | 0.0053 | 0.0019 | 0.0681 |
| 1.89 to 2.09 | 0.1959 | 0.0090 | 0.0061 | 0.1119 | 0.0047 | 0.0017 | 0.0625 |
| 2.09 to 2.30 | 0.1892 | 0.0079 | 0.0047 | 0.1302 | 0.0039 | 0.0015 | 0.0411 |
| 2.30 to 2.51 | 0.2023 | 0.0084 | 0.0039 | 0.1493 | 0.0048 | 0.0016 | 0.0343 |
| 2.51 to 2.72 | 0.2034 | 0.0071 | 0.0029 | 0.1541 | 0.0037 | 0.0012 | 0.0344 |
| 2.72 to 2.93 | 0.2034 | 0.0098 | 0.0011 | 0.1586 | 0.0044 | 0.0008 | 0.0287 |
| 2.93 to 3.14 | 0.1372 | 0.0096 | 0.0007 | 0.1158 | 0.0033 | 0.0009 | 0.0070 |
| 3.14 to 3.35 | 0.1309 | 0.0078 | 0.0006 | 0.1165 | 0.0024 | 0.0009 | 0.0027 |
| 3.35 to 3.56 | 0.0984 | 0.0056 | 0.0004 | 0.0877 | 0.0026 | 0.0006 | 0.0014 |
| 3.56 to 3.77 | 0.0770 | 0.0040 | 0.0005 | 0.0693 | 0.0019 | 0.0002 | 0.0011 |
| 3.77 to 3.98 | 0.0742 | 0.0022 | 0.0006 | 0.0675 | 0.0029 | 0.0001 | 0.0009 |
| 3.98 to 4.19 | 0.0691 | 0.0045 | 0.0027 | 0.0520 | 0.0093 | 0.0002 | 0.0004 |
| 4.19 to 4.40 | 0.0895 | 0.0064 | 0.0099 | 0.0488 | 0.0236 | 0.0004 | 0.0004 |
| 4.40 to 4.61 | 0.0486 | 0.0017 | 0.0102 | 0.0274 | 0.0086 | 0.0004 | 0.0002 |
| 4.61 to 4.82 | 0.0566 | 0.0023 | 0.0217 | 0.0223 | 0.0097 | 0.0003 | 0.0002 |
| 4.82 to 5.03 | 0.0339 | 0.0012 | 0.0152 | 0.0132 | 0.0040 | 0.0002 | 0.0002 |
| 5.03 to 5.24 | 0.0473 | 0.0008 | 0.0240 | 0.0173 | 0.0047 | 0.0004 | 0.0002 |
| 5.24 to 5.45 | 0.0094 | 0.0001 | 0.0024 | 0.0042 | 0.0017 | 0.0010 | 0.0000 |
| 5.45 to 5.66 | 0.0411 | 0.0004 | 0.0022 | 0.0195 | 0.0123 | 0.0066 | 0.0001 |
| 5.66 to 5.86 | 0.0045 | 0.0001 | 0.0004 | 0.0019 | 0.0017 | 0.0005 | 0.0000 |
| 6.07 to 6.28 | 0.0250 | 0.0001 | 0.0004 | 0.0069 | 0.0175 | 0.0001 | 0.0000 |

#### Heat capacity and entropy

With x = hν/kT, a mode adds k·x²eˣ/(eˣ − 1)² to the heat capacity, k[x/(eˣ − 1) − ln(1 − e⁻ˣ)] to the entropy, and hν/2 + kT ln(1 − e⁻ˣ) to the free energy. These are averaged over the mesh, and given per atom. The mean square frequency is 7.81 THz², which corresponds to a Debye temperature of (h/k)·√(5⟨ν²⟩/3) = 173 K.

| T (K) | Free energy (meV) | Energy (meV) | Entropy (k) | Cv (k) | Cv (J/(g K)) |
| --- | --- | --- | --- | --- | --- |
| 0 | 15.54 | 15.54 | 0.0000 | 0.0000 | 0.0000 |
| 30 | 14.98 | 16.70 | 0.6687 | 1.1752 | 0.0956 |
| 40 | 14.23 | 17.91 | 1.0671 | 1.5958 | 0.1298 |
| 50 | 13.14 | 19.42 | 1.4588 | 1.9114 | 0.1555 |
| 75 | 9.02 | 24.11 | 2.3351 | 2.3838 | 0.1939 |
| 100 | 3.19 | 29.53 | 3.0562 | 2.6154 | 0.2128 |
| 125 | −4.06 | 35.31 | 3.6546 | 2.7405 | 0.2229 |
| 150 | −12.49 | 41.30 | 4.1613 | 2.8143 | 0.2289 |
| 200 | −32.27 | 53.61 | 4.9831 | 2.8922 | 0.2353 |
| 250 | −55.19 | 66.17 | 5.6330 | 2.9300 | 0.2384 |
| 300 | −80.65 | 78.84 | 6.1692 | 2.9510 | 0.2401 |
| 350 | −108.23 | 91.58 | 6.6251 | 2.9638 | 0.2411 |
| 400 | −137.65 | 104.37 | 7.0215 | 2.9722 | 0.2418 |
| 450 | −168.67 | 117.19 | 7.3719 | 2.9780 | 0.2423 |
| 500 | −201.13 | 130.03 | 7.6859 | 2.9821 | 0.2426 |
| 600 | −269.77 | 155.76 | 8.2301 | 2.9876 | 0.2430 |
| 700 | −342.73 | 181.52 | 8.6909 | 2.9909 | 0.2433 |
| 800 | −419.38 | 207.30 | 9.0904 | 2.9930 | 0.2435 |
| 900 | −499.27 | 233.10 | 9.4431 | 2.9945 | 0.2436 |
| 1000 | −582.02 | 258.91 | 9.7586 | 2.9955 | 0.2437 |

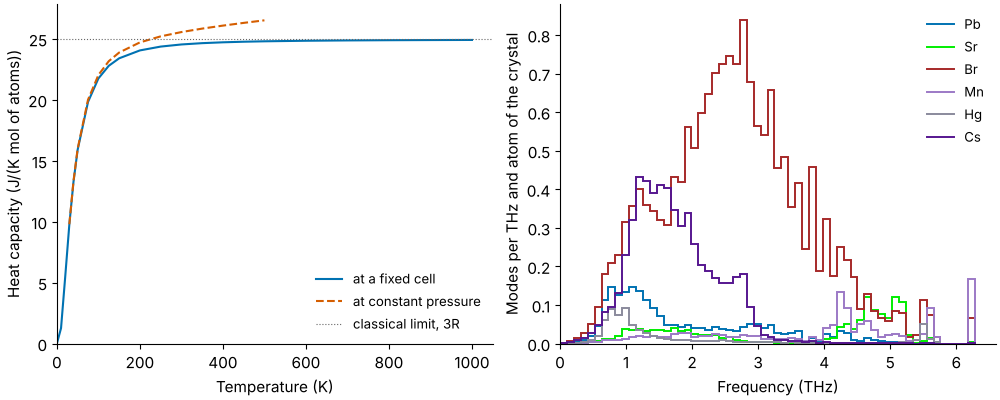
The lattice's heat capacity in ordering F3-199 (left), and the density of the phonons from which it comes, divided among the elements by their shares of each mode's kinetic energy (right). The curve at constant pressure ends before the strain from warming passes 1.7% in the mean or 3% in one direction.

#### Stiffness

The cell was strained by ±0.6% in each of the six Voigt directions, with shears as engineering strains, and its atoms were relaxed each time. x, y and z are the Cartesian axes in which the conventional cell's unit vectors are a = (1.000, −0.002, −0.001), b = (0.419, 0.908, −0.002), c = (0.261, −0.010, 0.965). Stresses are in GPa, and positive in tension.

| Strain | xx | yy | zz | yz | xz | xy | Energy (meV/atom) | Largest shift (Å) |
| --- | --- | --- | --- | --- | --- | --- | --- | --- |
| +xx | 0.185 | 0.082 | 0.070 | 0.007 | 0.000 | −0.001 | 0.121 | 0.017 |
| −xx | −0.190 | −0.086 | −0.073 | −0.008 | 0.000 | 0.001 | 0.124 | 0.017 |
| +yy | 0.082 | 0.141 | 0.075 | 0.007 | 0.001 | −0.001 | 0.096 | 0.019 |
| −yy | −0.087 | −0.152 | −0.078 | −0.008 | −0.002 | 0.001 | 0.101 | 0.018 |
| +zz | 0.069 | 0.075 | 0.158 | −0.001 | 0.001 | 0.000 | 0.107 | 0.017 |
| −zz | −0.074 | −0.078 | −0.169 | 0.001 | −0.001 | −0.001 | 0.112 | 0.017 |
| +yz | 0.007 | 0.007 | −0.002 | 0.048 | 0.001 | −0.001 | 0.034 | 0.011 |
| −yz | −0.008 | −0.008 | 0.000 | −0.048 | −0.001 | 0.000 | 0.034 | 0.011 |
| +xz | 0.000 | 0.001 | 0.000 | 0.001 | 0.057 | 0.001 | 0.040 | 0.012 |
| −xz | −0.001 | −0.002 | −0.002 | −0.001 | −0.057 | −0.001 | 0.040 | 0.012 |
| +xy | −0.002 | −0.002 | 0.000 | −0.001 | 0.001 | 0.084 | 0.057 | 0.010 |
| −xy | 0.000 | 0.000 | −0.001 | 0.000 | −0.001 | −0.083 | 0.057 | 0.010 |

Each column of the stiffness is the difference between two such stresses over 0.012. So C₁₁ = (0.185 − (−0.190))/0.012 = 31.2 GPa. Making the matrix symmetric and giving it the relaxed structure's symmetry changes no entry by more than 0.1 GPa.

| C (GPa) | xx | yy | zz | yz | xz | xy |
| --- | --- | --- | --- | --- | --- | --- |
| xx | 31.2 | 14.0 | 11.9 | 1.3 | 0.0 | −0.2 |
| yy | 14.0 | 24.4 | 12.7 | 1.3 | 0.2 | −0.1 |
| zz | 11.9 | 12.7 | 27.3 | −0.1 | 0.1 | 0.1 |
| yz | 1.3 | 1.3 | −0.1 | 8.0 | 0.1 | −0.1 |
| xz | 0.0 | 0.2 | 0.1 | 0.1 | 9.5 | 0.2 |
| xy | −0.2 | −0.1 | 0.1 | −0.1 | 0.2 | 13.9 |

Its least eigenvalue is 7.8 GPa, so it resists every strain. Its inverse is the compliance S, and one over the sum of S's upper left nine entries is the static bulk modulus under even pressure, 17.6 GPa.

#### Grüneisen parameters

The force constants were calculated again in each of the twelve strained cells. A mode with eigenvector e and angular frequency ω then has γᵢ = −⟨e|∂D/∂εᵢ|e⟩/(2ω²) = −∂ln ω/∂εᵢ, where D is the dynamical matrix, and its volume parameter is the mean of γ along x, y and z. The optical modes at Γ are these. Modes within 0.005 THz share their mean. No separate long-range electric term is added to the phonons, so the splitting of longitudinal from transverse optical modes is missing at Γ and rough near it.

| Mode | THz | Mostly | γ xx | γ yy | γ zz | γ volume |
| --- | --- | --- | --- | --- | --- | --- |
| 4 | 0.61 | Br 46% | 1.20 | 1.38 | 3.47 | 2.02 |
| 5 | 0.69 | Br 40% | 1.66 | 1.82 | 2.89 | 2.12 |
| 6 | 0.79 | Br 27% | 1.91 | 1.16 | 2.17 | 1.75 |
| 7 | 0.83 | Cs 47% | 1.54 | 0.99 | 2.64 | 1.72 |
| 8 | 0.88 | Br 33% | −0.25 | 0.48 | 1.50 | 0.58 |
| 9 | 0.96 | Br 37% | 1.18 | 1.23 | 1.94 | 1.45 |
| 10 | 0.99 | Br 37% | 1.44 | 1.13 | 0.31 | 0.96 |
| 11 | 1.00 | Hg 32% | 3.23 | 2.78 | 1.90 | 2.64 |
| 12 | 1.03 | Br 38% | 1.11 | 0.81 | 0.69 | 0.87 |
| 13 | 1.07 | Pb 44% | 2.44 | 1.41 | 1.46 | 1.77 |
| 14 | 1.09 | Br 39% | 0.51 | 0.73 | 1.02 | 0.75 |
| 15 | 1.13 | Cs 34% | 1.18 | 0.94 | 1.98 | 1.36 |
| 16 | 1.14 | Br 37% | 0.86 | 0.57 | 1.15 | 0.86 |
| 17 | 1.17 | Br 44% | 0.61 | 1.30 | 1.47 | 1.13 |
| 18 | 1.19 | Cs 40% | 0.59 | 1.40 | 1.83 | 1.28 |
| 19 | 1.20 | Br 43% | 0.57 | 1.48 | 1.89 | 1.31 |
| 20 | 1.24 | Cs 47% | 0.79 | 1.35 | 2.05 | 1.40 |
| 21 | 1.26 | Cs 41% | 0.52 | 1.45 | 1.71 | 1.23 |
| 22 | 1.29 | Cs 45% | 1.05 | 1.90 | 1.89 | 1.61 |
| 23 | 1.29 | Br 48% | 1.05 | 1.90 | 1.89 | 1.61 |
| 24 | 1.34 | Cs 45% | 1.59 | 2.82 | 2.44 | 2.29 |
| 25 | 1.38 | Br 45% | 0.72 | 1.25 | 1.77 | 1.24 |
| 26 | 1.43 | Br 41% | 1.42 | 1.60 | 2.55 | 1.86 |
| 27 | 1.46 | Cs 51% | 1.16 | 1.27 | 2.05 | 1.49 |
| 28 | 1.47 | Br 50% | 1.16 | 1.27 | 2.05 | 1.49 |
| 29 | 1.50 | Cs 68% | 1.36 | 1.82 | 2.80 | 1.99 |
| 30 | 1.52 | Cs 47% | 1.19 | 1.49 | 2.20 | 1.63 |
| 31 | 1.55 | Cs 69% | 1.23 | 1.72 | 2.11 | 1.68 |
| 32 | 1.57 | Cs 71% | 1.74 | 2.15 | 2.23 | 2.04 |
| 33 | 1.58 | Cs 71% | 1.34 | 1.98 | 2.67 | 2.00 |
| 34 | 1.61 | Cs 52% | 1.61 | 1.89 | 2.33 | 1.95 |
| 35 | 1.65 | Cs 69% | 1.92 | 2.03 | 2.98 | 2.31 |
| 36 | 1.66 | Br 47% | 1.33 | 1.37 | 2.00 | 1.57 |
| 37 | 1.67 | Br 45% | 1.40 | 1.06 | 2.13 | 1.53 |
| 38 | 1.71 | Cs 56% | 1.25 | 1.50 | 1.47 | 1.40 |
| 39 | 1.72 | Br 52% | 1.07 | 1.55 | 2.30 | 1.64 |
| 40 | 1.74 | Br 46% | 1.29 | 1.77 | 1.80 | 1.62 |
| 41 | 1.77 | Br 54% | 1.68 | 1.80 | 1.80 | 1.76 |
| 42 | 1.80 | Br 47% | 1.62 | 1.43 | 1.70 | 1.58 |
| 43 | 1.83 | Br 55% | 1.72 | 1.60 | 1.20 | 1.51 |
| 44 | 1.91 | Br 56% | 1.93 | 1.75 | 2.16 | 1.95 |
| 45 | 1.93 | Br 81% | 1.24 | 2.10 | 1.94 | 1.76 |
| 46 | 2.00 | Br 76% | 2.48 | 2.00 | 1.35 | 1.94 |
| 47 | 2.01 | Br 65% | 2.34 | 2.51 | 1.82 | 2.23 |
| 48 | 2.02 | Cs 57% | 2.38 | 2.43 | 1.92 | 2.24 |
| 49 | 2.04 | Br 62% | 3.43 | 1.87 | 1.91 | 2.40 |
| 50 | 2.07 | Br 74% | 2.18 | 1.98 | 2.10 | 2.08 |
| 51 | 2.08 | Br 74% | 2.04 | 2.02 | 2.06 | 2.04 |
| 52 | 2.12 | Br 62% | 2.24 | 2.27 | 2.03 | 2.18 |
| 53 | 2.16 | Br 80% | 1.70 | 1.92 | 1.67 | 1.76 |
| 54 | 2.17 | Br 74% | 1.00 | 1.70 | 1.87 | 1.53 |
| 55 | 2.22 | Br 69% | 2.28 | 1.80 | 1.47 | 1.85 |
| 56 | 2.24 | Br 73% | 2.10 | 2.58 | 2.20 | 2.29 |
| 57 | 2.27 | Br 72% | 1.83 | 2.30 | 2.05 | 2.06 |
| 58 | 2.27 | Br 76% | 2.74 | 2.17 | 1.68 | 2.20 |
| 59 | 2.32 | Br 48% | 1.70 | 2.24 | 1.55 | 1.83 |
| 60 | 2.34 | Br 75% | 2.09 | 2.19 | 1.85 | 2.04 |
| 61 | 2.38 | Br 81% | 2.34 | 1.81 | 1.61 | 1.92 |
| 62 | 2.40 | Br 75% | 1.95 | 2.19 | 1.78 | 1.97 |
| 63 | 2.43 | Br 74% | 2.12 | 2.07 | 1.51 | 1.90 |
| 64 | 2.45 | Br 67% | 2.07 | 2.46 | 1.98 | 2.17 |
| 65 | 2.47 | Br 74% | 1.95 | 2.01 | 1.69 | 1.88 |
| 66 | 2.47 | Br 80% | 1.95 | 2.01 | 1.69 | 1.88 |
| 67 | 2.54 | Br 76% | 1.76 | 1.52 | 1.83 | 1.70 |
| 68 | 2.56 | Br 75% | 1.92 | 2.35 | 1.73 | 2.00 |
| 69 | 2.58 | Br 73% | 1.72 | 2.16 | 1.84 | 1.91 |
| 70 | 2.60 | Br 74% | 2.62 | 2.20 | 1.78 | 2.20 |
| 71 | 2.62 | Br 76% | 2.80 | 2.15 | 1.71 | 2.22 |
| 72 | 2.63 | Br 72% | 1.93 | 2.23 | 1.55 | 1.91 |
| 73 | 2.68 | Br 69% | 2.16 | 2.51 | 1.89 | 2.19 |
| 74 | 2.68 | Br 83% | 1.03 | 1.25 | 1.13 | 1.14 |
| 75 | 2.72 | Br 79% | 2.07 | 1.69 | 1.36 | 1.70 |
| 76 | 2.73 | Br 81% | 2.30 | 2.03 | 1.63 | 1.99 |
| 77 | 2.75 | Br 80% | 1.49 | 1.50 | 1.43 | 1.47 |
| 78 | 2.76 | Br 68% | 2.51 | 2.35 | 1.73 | 2.19 |
| 79 | 2.79 | Br 77% | 1.70 | 1.77 | 1.54 | 1.67 |
| 80 | 2.81 | Br 72% | 1.44 | 1.59 | 1.75 | 1.59 |
| 81 | 2.87 | Br 83% | 2.25 | 1.35 | 1.11 | 1.57 |
| 82 | 2.92 | Br 84% | 1.89 | 1.33 | 1.28 | 1.50 |
| 83 | 2.93 | Br 86% | 1.75 | 1.41 | 1.17 | 1.44 |
| 84 | 2.95 | Br 83% | 1.54 | 1.15 | 1.02 | 1.24 |
| 85 | 2.97 | Br 79% | 1.28 | 1.18 | 1.13 | 1.20 |
| 86 | 3.02 | Br 82% | 1.27 | 1.01 | 1.13 | 1.14 |
| 87 | 3.03 | Br 83% | 1.49 | 0.95 | 1.20 | 1.21 |
| 88 | 3.09 | Br 95% | 1.79 | 1.37 | 0.88 | 1.35 |
| 89 | 3.10 | Br 93% | 1.51 | 1.30 | 0.71 | 1.17 |
| 90 | 3.15 | Br 87% | 1.21 | 0.92 | 1.08 | 1.07 |
| 91 | 3.16 | Br 79% | 1.68 | 1.22 | 0.96 | 1.29 |
| 92 | 3.22 | Br 88% | 0.90 | 1.15 | 0.99 | 1.01 |
| 93 | 3.26 | Br 97% | 1.49 | 1.29 | 1.47 | 1.42 |
| 94 | 3.28 | Br 91% | 1.33 | 1.35 | 0.98 | 1.22 |
| 95 | 3.34 | Br 96% | 0.94 | 0.80 | 1.26 | 1.00 |
| 96 | 3.41 | Br 95% | 1.08 | 0.79 | 1.34 | 1.07 |
| 97 | 3.47 | Br 88% | 1.58 | 1.10 | 0.80 | 1.16 |
| 98 | 3.56 | Br 87% | 1.70 | 0.92 | 0.54 | 1.06 |
| 99 | 3.65 | Br 89% | 1.59 | 1.18 | 0.48 | 1.09 |
| 100 | 3.76 | Br 95% | 0.79 | 0.90 | 0.98 | 0.89 |
| 101 | 3.79 | Br 97% | 0.72 | 0.60 | 1.07 | 0.80 |
| 102 | 3.84 | Br 94% | 0.72 | 0.68 | 0.60 | 0.67 |
| 103 | 3.90 | Br 90% | 0.80 | 0.57 | 0.88 | 0.75 |
| 104 | 4.05 | Br 82% | 0.55 | 0.42 | 0.78 | 0.58 |
| 105 | 4.06 | Br 90% | 0.26 | 0.42 | 0.82 | 0.50 |
| 106 | 4.24 | Mn 50% | 2.07 | 0.93 | 0.12 | 1.04 |
| 107 | 4.25 | Br 56% | 1.69 | 0.67 | 0.21 | 0.85 |
| 108 | 4.31 | Br 57% | 1.45 | 0.73 | 0.71 | 0.96 |
| 109 | 4.33 | Br 59% | 1.36 | 0.70 | 0.69 | 0.92 |
| 110 | 4.43 | Br 55% | 0.79 | 0.16 | 0.44 | 0.46 |
| 111 | 4.45 | Br 70% | −0.24 | −0.12 | 0.18 | −0.06 |
| 112 | 4.62 | Sr 55% | 1.25 | 0.91 | 0.51 | 0.89 |
| 113 | 4.67 | Mn 35% | 1.95 | 0.92 | 0.60 | 1.16 |
| 114 | 4.68 | Br 40% | 2.15 | 1.00 | 0.55 | 1.23 |
| 115 | 4.81 | Sr 57% | 1.54 | 1.25 | 0.69 | 1.16 |
| 116 | 5.05 | Sr 54% | −0.04 | 0.19 | 1.12 | 0.42 |
| 117 | 5.18 | Sr 51% | 0.13 | 0.34 | 1.18 | 0.55 |
| 118 | 5.43 | Br 53% | −2.47 | −1.11 | 0.35 | −1.08 |
| 119 | 5.69 | Br 42% | −1.22 | −0.35 | 0.51 | −0.36 |
| 120 | 6.29 | Mn 69% | −1.15 | 0.09 | 1.10 | 0.01 |

Over the whole mesh, with the branches numbered by frequency at each wave vector:

| Branch | Range (THz) | Mean γ | Its standard deviation | Heat capacity at 300 K (k) | Mostly |
| --- | --- | --- | --- | --- | --- |
| 1 | 0.10 to 0.70 | 1.64 | 0.86 | 0.999 | Br 43% |
| 2 | 0.15 to 0.75 | 1.65 | 0.68 | 0.999 | Br 42% |
| 3 | 0.24 to 0.78 | 1.87 | 0.73 | 0.999 | Br 40% |
| 4 | 0.49 to 0.82 | 1.69 | 0.51 | 0.999 | Br 39% |
| 5 | 0.56 to 0.85 | 1.59 | 0.56 | 0.999 | Br 39% |
| 6 | 0.73 to 0.87 | 1.46 | 0.52 | 0.999 | Br 37% |
| 7 | 0.79 to 0.91 | 1.37 | 0.46 | 0.998 | Br 39% |
| 8 | 0.82 to 0.95 | 1.37 | 0.38 | 0.998 | Br 38% |
| 9 | 0.89 to 0.98 | 1.22 | 0.36 | 0.998 | Br 38% |
| 10 | 0.94 to 1.01 | 1.34 | 0.45 | 0.998 | Br 37% |
| 11 | 0.97 to 1.04 | 1.18 | 0.38 | 0.998 | Br 39% |
| 12 | 1.00 to 1.06 | 1.26 | 0.31 | 0.998 | Br 39% |
| 13 | 1.03 to 1.10 | 1.28 | 0.27 | 0.998 | Br 39% |
| 14 | 1.05 to 1.12 | 1.28 | 0.26 | 0.997 | Br 39% |
| 15 | 1.08 to 1.14 | 1.29 | 0.21 | 0.997 | Br 38% |
| 16 | 1.10 to 1.17 | 1.26 | 0.23 | 0.997 | Br 38% |
| 17 | 1.13 to 1.19 | 1.32 | 0.21 | 0.997 | Br 38% |
| 18 | 1.16 to 1.21 | 1.29 | 0.20 | 0.997 | Cs 40% |
| 19 | 1.18 to 1.24 | 1.35 | 0.22 | 0.997 | Cs 42% |
| 20 | 1.21 to 1.27 | 1.38 | 0.23 | 0.997 | Cs 43% |
| 21 | 1.22 to 1.30 | 1.41 | 0.21 | 0.997 | Cs 43% |
| 22 | 1.25 to 1.32 | 1.39 | 0.21 | 0.996 | Cs 42% |
| 23 | 1.27 to 1.35 | 1.45 | 0.26 | 0.996 | Cs 43% |
| 24 | 1.30 to 1.37 | 1.49 | 0.27 | 0.996 | Cs 44% |
| 25 | 1.33 to 1.40 | 1.50 | 0.20 | 0.996 | Cs 44% |
| 26 | 1.35 to 1.43 | 1.55 | 0.21 | 0.996 | Cs 44% |
| 27 | 1.38 to 1.45 | 1.57 | 0.26 | 0.996 | Cs 43% |
| 28 | 1.40 to 1.48 | 1.60 | 0.21 | 0.996 | Cs 43% |
| 29 | 1.44 to 1.52 | 1.61 | 0.21 | 0.995 | Cs 43% |
| 30 | 1.46 to 1.54 | 1.66 | 0.18 | 0.995 | Cs 46% |
| 31 | 1.49 to 1.57 | 1.70 | 0.21 | 0.995 | Cs 49% |
| 32 | 1.52 to 1.60 | 1.77 | 0.20 | 0.995 | Cs 50% |
| 33 | 1.55 to 1.64 | 1.83 | 0.21 | 0.995 | Cs 52% |
| 34 | 1.58 to 1.66 | 1.84 | 0.19 | 0.994 | Cs 50% |
| 35 | 1.61 to 1.69 | 1.85 | 0.19 | 0.994 | Cs 47% |
| 36 | 1.65 to 1.72 | 1.79 | 0.17 | 0.994 | Br 45% |
| 37 | 1.67 to 1.74 | 1.77 | 0.17 | 0.994 | Br 46% |
| 38 | 1.69 to 1.77 | 1.78 | 0.18 | 0.994 | Br 48% |
| 39 | 1.72 to 1.80 | 1.72 | 0.16 | 0.993 | Br 51% |
| 40 | 1.75 to 1.82 | 1.78 | 0.17 | 0.993 | Br 50% |
| 41 | 1.78 to 1.88 | 1.78 | 0.17 | 0.993 | Br 50% |
| 42 | 1.82 to 1.91 | 1.83 | 0.19 | 0.993 | Br 50% |
| 43 | 1.83 to 1.93 | 1.82 | 0.17 | 0.992 | Br 51% |
| 44 | 1.87 to 1.96 | 1.88 | 0.16 | 0.992 | Br 53% |
| 45 | 1.90 to 1.98 | 1.91 | 0.18 | 0.992 | Br 55% |
| 46 | 1.92 to 2.01 | 1.99 | 0.16 | 0.992 | Br 57% |
| 47 | 1.94 to 2.03 | 2.02 | 0.16 | 0.992 | Br 58% |
| 48 | 1.96 to 2.05 | 2.01 | 0.17 | 0.991 | Br 58% |
| 49 | 1.99 to 2.10 | 1.95 | 0.15 | 0.991 | Br 58% |
| 50 | 2.03 to 2.11 | 1.99 | 0.14 | 0.991 | Br 62% |
| 51 | 2.05 to 2.13 | 1.99 | 0.15 | 0.991 | Br 63% |
| 52 | 2.08 to 2.16 | 1.95 | 0.21 | 0.990 | Br 65% |
| 53 | 2.12 to 2.19 | 1.91 | 0.20 | 0.990 | Br 67% |
| 54 | 2.15 to 2.21 | 1.95 | 0.17 | 0.990 | Br 70% |
| 55 | 2.18 to 2.24 | 1.94 | 0.15 | 0.990 | Br 70% |
| 56 | 2.21 to 2.26 | 2.07 | 0.20 | 0.989 | Br 71% |
| 57 | 2.23 to 2.29 | 2.02 | 0.15 | 0.989 | Br 69% |
| 58 | 2.27 to 2.33 | 1.93 | 0.16 | 0.989 | Br 72% |
| 59 | 2.29 to 2.35 | 1.95 | 0.14 | 0.989 | Br 72% |
| 60 | 2.32 to 2.38 | 1.89 | 0.14 | 0.988 | Br 72% |
| 61 | 2.34 to 2.41 | 1.85 | 0.17 | 0.988 | Br 73% |
| 62 | 2.36 to 2.43 | 1.81 | 0.15 | 0.988 | Br 72% |
| 63 | 2.38 to 2.45 | 1.83 | 0.12 | 0.988 | Br 75% |
| 64 | 2.39 to 2.48 | 1.87 | 0.10 | 0.987 | Br 75% |
| 65 | 2.42 to 2.50 | 1.87 | 0.10 | 0.987 | Br 75% |
| 66 | 2.45 to 2.54 | 1.85 | 0.09 | 0.987 | Br 76% |
| 67 | 2.47 to 2.56 | 1.80 | 0.12 | 0.987 | Br 76% |
| 68 | 2.52 to 2.59 | 1.83 | 0.12 | 0.986 | Br 77% |
| 69 | 2.54 to 2.61 | 1.77 | 0.14 | 0.986 | Br 76% |
| 70 | 2.55 to 2.64 | 1.80 | 0.13 | 0.986 | Br 76% |
| 71 | 2.57 to 2.67 | 1.85 | 0.13 | 0.985 | Br 75% |
| 72 | 2.60 to 2.69 | 1.89 | 0.15 | 0.985 | Br 75% |
| 73 | 2.64 to 2.71 | 1.84 | 0.17 | 0.985 | Br 76% |
| 74 | 2.67 to 2.73 | 1.87 | 0.20 | 0.985 | Br 76% |
| 75 | 2.70 to 2.76 | 2.01 | 0.12 | 0.984 | Br 75% |
| 76 | 2.73 to 2.78 | 1.86 | 0.16 | 0.984 | Br 76% |
| 77 | 2.75 to 2.80 | 1.82 | 0.15 | 0.984 | Br 76% |
| 78 | 2.77 to 2.82 | 1.69 | 0.15 | 0.983 | Br 78% |
| 79 | 2.79 to 2.85 | 1.65 | 0.15 | 0.983 | Br 77% |
| 80 | 2.81 to 2.88 | 1.77 | 0.13 | 0.983 | Br 76% |
| 81 | 2.86 to 2.90 | 1.60 | 0.10 | 0.982 | Br 81% |
| 82 | 2.88 to 2.92 | 1.43 | 0.10 | 0.982 | Br 82% |
| 83 | 2.92 to 2.97 | 1.43 | 0.10 | 0.982 | Br 81% |
| 84 | 2.94 to 3.00 | 1.29 | 0.10 | 0.981 | Br 82% |
| 85 | 2.97 to 3.06 | 1.14 | 0.13 | 0.981 | Br 81% |
| 86 | 3.02 to 3.13 | 1.25 | 0.10 | 0.980 | Br 85% |
| 87 | 3.03 to 3.15 | 1.26 | 0.12 | 0.980 | Br 87% |
| 88 | 3.07 to 3.18 | 1.24 | 0.06 | 0.979 | Br 90% |
| 89 | 3.10 to 3.21 | 1.22 | 0.07 | 0.979 | Br 90% |
| 90 | 3.14 to 3.27 | 1.18 | 0.06 | 0.978 | Br 89% |
| 91 | 3.17 to 3.31 | 1.13 | 0.08 | 0.978 | Br 86% |
| 92 | 3.20 to 3.36 | 1.12 | 0.12 | 0.977 | Br 88% |
| 93 | 3.26 to 3.41 | 1.22 | 0.11 | 0.977 | Br 91% |
| 94 | 3.28 to 3.44 | 1.22 | 0.10 | 0.976 | Br 89% |
| 95 | 3.35 to 3.48 | 1.10 | 0.08 | 0.975 | Br 90% |
| 96 | 3.39 to 3.54 | 1.15 | 0.08 | 0.975 | Br 91% |
| 97 | 3.47 to 3.59 | 1.16 | 0.07 | 0.974 | Br 87% |
| 98 | 3.54 to 3.63 | 1.02 | 0.06 | 0.973 | Br 87% |
| 99 | 3.60 to 3.67 | 1.00 | 0.06 | 0.972 | Br 89% |
| 100 | 3.72 to 3.78 | 0.81 | 0.06 | 0.971 | Br 93% |
| 101 | 3.75 to 3.85 | 0.80 | 0.05 | 0.970 | Br 93% |
| 102 | 3.84 to 3.88 | 0.78 | 0.05 | 0.969 | Br 90% |
| 103 | 3.86 to 3.92 | 0.73 | 0.04 | 0.968 | Br 90% |
| 104 | 3.99 to 4.06 | 0.46 | 0.15 | 0.966 | Br 81% |
| 105 | 4.06 to 4.10 | 0.80 | 0.09 | 0.965 | Br 78% |
| 106 | 4.11 to 4.23 | 0.84 | 0.07 | 0.964 | Br 62% |
| 107 | 4.19 to 4.26 | 0.88 | 0.09 | 0.963 | Br 55% |
| 108 | 4.23 to 4.32 | 0.92 | 0.11 | 0.962 | Br 52% |
| 109 | 4.31 to 4.39 | 0.85 | 0.16 | 0.961 | Br 54% |
| 110 | 4.36 to 4.45 | 0.10 | 0.29 | 0.960 | Br 72% |
| 111 | 4.43 to 4.60 | 0.71 | 0.25 | 0.958 | Br 47% |
| 112 | 4.55 to 4.66 | 1.08 | 0.14 | 0.956 | Br 40% |
| 113 | 4.63 to 4.80 | 1.00 | 0.16 | 0.954 | Br 40% |
| 114 | 4.69 to 4.95 | 0.87 | 0.23 | 0.952 | Sr 44% |
| 115 | 4.81 to 5.05 | 0.95 | 0.18 | 0.949 | Sr 45% |
| 116 | 5.05 to 5.18 | 0.48 | 0.10 | 0.947 | Sr 50% |
| 117 | 5.17 to 5.28 | 0.64 | 0.06 | 0.944 | Sr 51% |
| 118 | 5.43 to 5.52 | −1.21 | 0.14 | 0.938 | Br 56% |
| 119 | 5.57 to 5.68 | −0.20 | 0.15 | 0.935 | Mn 45% |
| 120 | 6.25 to 6.28 | 0.02 | 0.01 | 0.920 | Mn 70% |

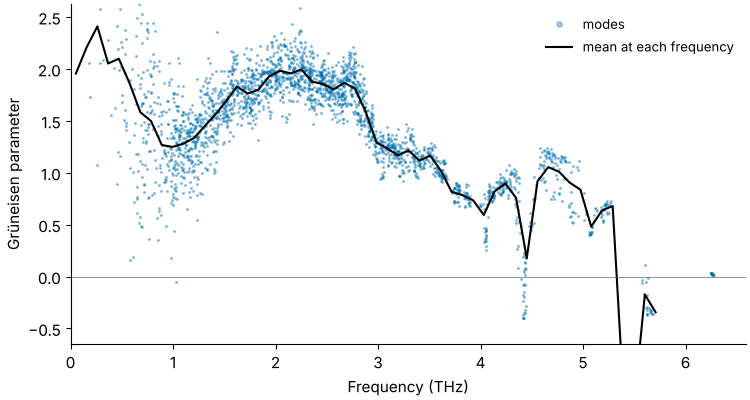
The volume Grüneisen parameters of 2,500 modes of ordering F3-199 picked at random from the mesh, of which 28 lie outside the plot. A positive one softens as the crystal swells. Modes with a negative one hold 1.8% of the heat capacity at 300 K.

#### Expansion to first order

Warming at a fixed cell builds up a thermal pressure, positive in compression, whose slope with temperature is Σ c·γᵢ/V over the modes, where c is a mode's heat capacity. Letting the cell yield turns that into α = S·Σ c·γ/V. At 300 K, Cv = 2.9510 k per atom and V = 34.887 Å³ per atom, so Cv/V = 1.1678 MPa/K.

| Direction | γ, weighted by heat capacity | Thermal pressure's slope (MPa/K) | α (10⁻⁶/K) |
| --- | --- | --- | --- |
| xx | 1.405 | 1.641 | 22.32 |
| yy | 1.430 | 1.669 | 36.80 |
| zz | 1.483 | 1.732 | 36.56 |
| yz | 0.021 | 0.024 | −5.71 |
| xz | 0.019 | 0.022 | 0.83 |
| xy | 0.001 | 0.001 | 0.46 |

The first three add up to a volume coefficient of 95.7×10⁻⁶/K, and the shears are engineering strains. The tensor's principal values are 22.3, 33.8, 39.5×10⁻⁶/K. Zero-point motion alone swells the static cell by 0.51% in volume. The heat capacity at constant pressure adds T·V·α·C·α, which is 0.1222 k per atom at 300 K.

| T (K) | γ = αBV/Cv | α along a (10⁻⁶/K) | along b | along c | α volume | Volume over the static one (%) | Cp (J/(K mol of atoms)) |
| --- | --- | --- | --- | --- | --- | --- | --- |
| 30 | 1.611 | 6.86 | 15.41 | 18.08 | 42.64 | 0.558 | 9.791 |
| 40 | 1.590 | 10.75 | 20.83 | 22.92 | 57.15 | 0.608 | 13.317 |
| 50 | 1.563 | 13.73 | 24.58 | 26.18 | 67.28 | 0.670 | 15.976 |
| 75 | 1.511 | 17.99 | 29.55 | 30.67 | 81.13 | 0.858 | 20.003 |
| 100 | 1.483 | 19.89 | 31.69 | 32.79 | 87.34 | 1.070 | 22.028 |
| 125 | 1.467 | 20.84 | 32.76 | 33.93 | 90.54 | 1.293 | 23.165 |
| 150 | 1.457 | 21.38 | 33.37 | 34.61 | 92.38 | 1.521 | 23.873 |
| 200 | 1.447 | 21.92 | 33.99 | 35.32 | 94.28 | 1.989 | 24.705 |
| 250 | 1.442 | 22.18 | 34.29 | 35.66 | 95.18 | 2.463 | 25.199 |
| 300 | 1.439 | 22.32 | 34.45 | 35.85 | 95.68 | 2.940 | 25.552 |
| 350 | 1.438 | 22.40 | 34.54 | 35.97 | 95.98 | 3.419 | 25.836 |
| 400 | 1.437 | 22.46 | 34.61 | 36.05 | 96.18 | 3.900 | 26.082 |
| 450 | 1.436 | 22.49 | 34.65 | 36.10 | 96.32 | 4.381 | 26.305 |
| 500 | 1.435 | 22.52 | 34.68 | 36.14 | 96.42 | 4.863 | 26.515 |

Under 30 K the mesh is too coarse for the few modes that count. By 600 K the strain from warming has passed 1.7% in the mean or 3% in one direction, and a theory of first order gives no value.

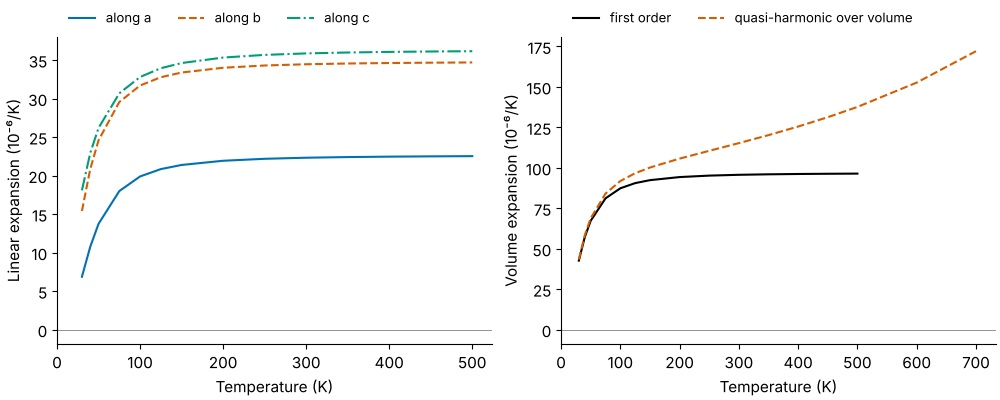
The coefficients of thermal expansion of ordering F3-199, along the conventional cell's axes to first order (left) and of its volume (right). The first-order curves end before the strain from warming passes 1.7% in the mean or 3% in one direction. The quasi-harmonic curve ends where its least free energy leaves the volumes in the fit, or at 1,000 K.

#### The quasi-harmonic approximation over volume

At each of these volumes the cell's shape and the atoms were relaxed in the static potential, and the phonons were calculated again. Energies are in meV per atom, the static one being measured from the static minimum.

| Change (%) | Volume (Å³/atom) | Static energy | Static pressure (GPa) | Lowest mode (THz) | Mean (THz) | Phonons' free energy at 0 K | 300 K | 600 K | 900 K | In the fit |
| --- | --- | --- | --- | --- | --- | --- | --- | --- | --- | --- |
| −3.5 | 33.666 | 2.56 | 0.703 | 0.11 | 2.620 | 16.25 | −76.76 | −262.07 | −487.73 | yes |
| −2.0 | 34.190 | 0.81 | 0.379 | 0.11 | 2.569 | 15.94 | −78.43 | −265.39 | −492.70 | yes |
| −1.0 | 34.538 | 0.20 | 0.183 | 0.11 | 2.537 | 15.74 | −79.52 | −267.55 | −495.93 | yes |
| 0.0 | 34.887 | 0.00 | 0.000 | 0.10 | 2.505 | 15.54 | −80.65 | −269.77 | −499.27 | yes |
| 1.0 | 35.236 | 0.19 | −0.169 | 0.10 | 2.474 | 15.35 | −81.77 | −272.00 | −502.60 | yes |
| 2.0 | 35.585 | 0.73 | −0.326 | 0.10 | 2.445 | 15.17 | −82.85 | −274.13 | −505.79 | yes |
| 3.5 | 36.108 | 2.15 | −0.540 | 0.10 | 2.402 | 14.90 | −84.51 | −277.43 | −510.73 | yes |
| 5.0 | 36.632 | 4.23 | −0.732 | 0.09 | 2.361 | 14.64 | −86.15 | −280.68 | −515.60 | yes |
| 7.0 | 37.329 | 7.92 | −0.954 | 0.09 | 2.308 | 14.32 | −88.32 | −284.98 | −522.04 | yes |
| 9.5 | 38.202 | 13.76 | −1.185 | 0.07 | 2.247 | 13.94 | −91.08 | −290.47 | −530.25 | yes |

The static energy is fitted by a third-order Birch–Murnaghan curve, which gives the calculated pressures within 0.01 GPa, and the phonons' free energy by a parabola, which misses it at 300 K by at most 0.023 meV per atom. Their sum F is least at the equilibrium volume. There B = V·∂²F/∂V², α = (∂s/∂V)/B with s the entropy, and Cp = Cv + T·V·B·α².

| T (K) | Volume (Å³/atom) | B (GPa) | α volume (10⁻⁶/K) | The same to first order | Cp (J/(K mol of atoms)) |
| --- | --- | --- | --- | --- | --- |
| 0 | 35.0643 | 17.3 | 0.0 | 0.0 | 0.000 |
| 50 | 35.1222 | 17.0 | 68.8 | 67.3 | 16.079 |
| 75 | 35.1902 | 16.7 | 84.1 | 81.1 | 20.089 |
| 100 | 35.2684 | 16.5 | 91.8 | 87.3 | 22.107 |
| 125 | 35.3523 | 16.2 | 96.7 | 90.5 | 23.243 |
| 150 | 35.4385 | 15.9 | 100.2 | 92.4 | 23.958 |
| 200 | 35.6222 | 15.4 | 105.7 | 94.3 | 24.821 |
| 250 | 35.8149 | 14.8 | 110.5 | 95.2 | 25.368 |
| 300 | 36.0179 | 14.3 | 115.3 | 95.7 | 25.795 |
| 350 | 36.2299 | 13.7 | 120.2 | 96.0 | 26.178 |
| 400 | 36.4533 | 13.2 | 125.5 | 96.2 | 26.550 |
| 450 | 36.6880 | 12.6 | 131.3 | 96.3 | 26.932 |
| 500 | 36.9352 | 12.0 | 137.6 | 96.4 | 27.336 |
| 600 | 37.4749 | 10.8 | 152.7 | none | 28.259 |
| 700 | 38.0860 | 9.6 | 172.0 | none | 29.419 |

By 800 K the least free energy has left the volumes in the fit, and no value is given.

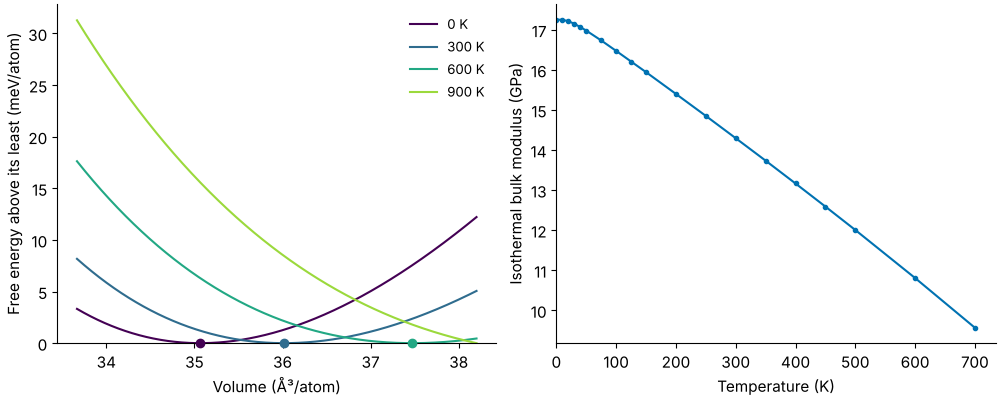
The fitted quasi-harmonic free energy of ordering F3-199 against volume, each curve measured from its own lowest value, with a dot on each minimum that lies inside the range (left). The bulk modulus is the curvature at the minimum (right).

#### Error bars

The first-order calculation was repeated with a supercell of 120 atoms, a mesh of 8×6×4 and strains of ±1.0%. Its lowest mode is 0.10 THz. At 300 K the two runs give the following.

| Run | α along a (10⁻⁶/K) | along b | along c | α volume | γ = αBV/Cv | Static B (GPa) | Cp (J/(K mol of atoms)) | Entropy (J/(K mol of atoms)) |
| --- | --- | --- | --- | --- | --- | --- | --- | --- |
| Main | 22.32 | 34.45 | 35.85 | 95.68 | 1.44 | 17.57 | 25.55 | 51.29 |
| Repeated | 23.33 | 33.36 | 36.35 | 95.48 | 1.44 | 17.59 | 25.55 | 51.35 |

The fit over volume was repeated without an outer volume.

| Fit | B (GPa) | α volume (10⁻⁶/K) |
| --- | --- | --- |
| All volumes | 14.29 | 115.26 |
| Without the smallest | 14.28 | 115.32 |
| Without the largest | 14.37 | 114.34 |

| Value | Source | Arithmetic | Change |
| --- | --- | --- | --- |
| Volume expansion, first order (10⁻⁶/K) | supercell, mesh and strain | 95.48 − 95.68 | −0.20 |
| Volume expansion, first order (10⁻⁶/K) | the two theories | 115.26 − 95.68 | 19.58 |
| Volume expansion, quasi-harmonic over volume (10⁻⁶/K) | the two theories | 95.68 − 115.26 | −19.58 |
| Volume expansion, quasi-harmonic over volume (10⁻⁶/K) | the fit's range | 114.34 − 115.26 | −0.92 |
| Grüneisen parameter, αBV/Cv | supercell, mesh and strain | 1.44 − 1.44 | 0.00 |
| Grüneisen parameter, αBV/Cv | the two theories | 19.58 × 0.0150, which is BV/Cv in 10⁶ K | 0.29 |
| Cp (J/(K mol of atoms)) | supercell, mesh and strain | 25.55 − 25.55 | 0.00 |
| Cp (J/(K mol of atoms)) | the expansion's bar | 2 × 19.58/95.68 × 1.02, which is Cp − Cv | 0.42 |
| Vibrational entropy (J/(K mol of atoms)) | supercell, mesh and strain | 51.35 − 51.29 | 0.06 |
| Static bulk modulus (GPa) | supercell, mesh and strain | 17.59 − 17.57 | 0.02 |
| Bulk modulus, quasi-harmonic over volume (GPa) | the fit's range | 14.37 − 14.29 | 0.08 |

A value's bar is the root of the sum of the squares of its changes, and at least one in the last place that is printed.

### Ordering F3-105

The ordering (P1, 40 atoms) was taken from DFT and relaxed again in the learned potential, since phonons need a structure at rest in the forces that are used. Its volume went from 35.569 to 35.051 Å³ per atom, a change of −1.5%, and the furthest that an atom moved within the cell was 0.072 Å. The conventional cell is then a = 8.942, b = 10.599 and c = 16.912 Å, with α = 84.7°, β = 74.7° and γ = 65.1°.

The force constants come from moving each of the 40 atoms of the primitive cell by ±0.02 Å along three axes, in a supercell of 200 atoms whose shortest repeat is 19.2 Å. On a mesh of 10×8×4 wave vectors, which avoids Γ, the frequencies reach 6.40 THz and average 2.50 THz. The lowest is 0.11 THz, so none is imaginary.

The mesh's modes are spread as follows, per atom of the crystal. Each mode is divided among the elements by their shares of its kinetic energy.

| Frequency (THz) | All | Mn | Br | Sr | Cs | Hg | Pb |
| --- | --- | --- | --- | --- | --- | --- | --- |
| 0.00 to 0.21 | 0.0014 | 0.0000 | 0.0006 | 0.0001 | 0.0004 | 0.0001 | 0.0002 |
| 0.21 to 0.43 | 0.0120 | 0.0003 | 0.0049 | 0.0004 | 0.0027 | 0.0018 | 0.0018 |
| 0.43 to 0.64 | 0.0580 | 0.0012 | 0.0186 | 0.0016 | 0.0095 | 0.0201 | 0.0070 |
| 0.64 to 0.85 | 0.1148 | 0.0021 | 0.0463 | 0.0036 | 0.0200 | 0.0173 | 0.0255 |
| 0.85 to 1.07 | 0.1477 | 0.0030 | 0.0614 | 0.0054 | 0.0361 | 0.0068 | 0.0350 |
| 1.07 to 1.28 | 0.2047 | 0.0041 | 0.0810 | 0.0067 | 0.0830 | 0.0048 | 0.0250 |
| 1.28 to 1.49 | 0.2066 | 0.0040 | 0.0800 | 0.0084 | 0.0938 | 0.0040 | 0.0164 |
| 1.49 to 1.71 | 0.1917 | 0.0046 | 0.0786 | 0.0082 | 0.0855 | 0.0027 | 0.0122 |
| 1.71 to 1.92 | 0.2053 | 0.0051 | 0.1085 | 0.0070 | 0.0718 | 0.0017 | 0.0113 |
| 1.92 to 2.13 | 0.1858 | 0.0043 | 0.1121 | 0.0071 | 0.0531 | 0.0012 | 0.0080 |
| 2.13 to 2.35 | 0.2027 | 0.0036 | 0.1419 | 0.0053 | 0.0420 | 0.0007 | 0.0092 |
| 2.35 to 2.56 | 0.1992 | 0.0029 | 0.1497 | 0.0026 | 0.0356 | 0.0006 | 0.0078 |
| 2.56 to 2.77 | 0.2142 | 0.0041 | 0.1593 | 0.0022 | 0.0386 | 0.0008 | 0.0093 |
| 2.77 to 2.99 | 0.1445 | 0.0027 | 0.1180 | 0.0015 | 0.0151 | 0.0003 | 0.0069 |
| 2.99 to 3.20 | 0.1480 | 0.0037 | 0.1294 | 0.0016 | 0.0058 | 0.0003 | 0.0071 |
| 3.20 to 3.41 | 0.1075 | 0.0019 | 0.0952 | 0.0012 | 0.0023 | 0.0003 | 0.0065 |
| 3.41 to 3.63 | 0.1059 | 0.0012 | 0.0908 | 0.0011 | 0.0017 | 0.0001 | 0.0110 |
| 3.63 to 3.84 | 0.0738 | 0.0037 | 0.0563 | 0.0066 | 0.0008 | 0.0000 | 0.0063 |
| 3.84 to 4.05 | 0.0800 | 0.0075 | 0.0646 | 0.0030 | 0.0007 | 0.0001 | 0.0042 |
| 4.05 to 4.27 | 0.0941 | 0.0182 | 0.0624 | 0.0056 | 0.0005 | 0.0004 | 0.0070 |
| 4.27 to 4.48 | 0.0506 | 0.0136 | 0.0297 | 0.0036 | 0.0003 | 0.0003 | 0.0031 |
| 4.48 to 4.69 | 0.0480 | 0.0080 | 0.0214 | 0.0165 | 0.0002 | 0.0001 | 0.0017 |
| 4.69 to 4.91 | 0.0625 | 0.0097 | 0.0349 | 0.0161 | 0.0003 | 0.0003 | 0.0013 |
| 4.91 to 5.12 | 0.0180 | 0.0035 | 0.0073 | 0.0065 | 0.0001 | 0.0001 | 0.0005 |
| 5.12 to 5.33 | 0.0231 | 0.0006 | 0.0092 | 0.0129 | 0.0001 | 0.0000 | 0.0003 |
| 5.33 to 5.55 | 0.0250 | 0.0014 | 0.0091 | 0.0143 | 0.0001 | 0.0000 | 0.0001 |
| 5.76 to 5.98 | 0.0250 | 0.0166 | 0.0074 | 0.0007 | 0.0001 | 0.0002 | 0.0001 |
| 6.19 to 6.40 | 0.0500 | 0.0185 | 0.0214 | 0.0003 | 0.0001 | 0.0096 | 0.0001 |

#### Heat capacity and entropy

With x = hν/kT, a mode adds k·x²eˣ/(eˣ − 1)² to the heat capacity, k[x/(eˣ − 1) − ln(1 − e⁻ˣ)] to the entropy, and hν/2 + kT ln(1 − e⁻ˣ) to the free energy. These are averaged over the mesh, and given per atom. The mean square frequency is 7.89 THz², which corresponds to a Debye temperature of (h/k)·√(5⟨ν²⟩/3) = 174 K.

| T (K) | Free energy (meV) | Energy (meV) | Entropy (k) | Cv (k) | Cv (J/(g K)) |
| --- | --- | --- | --- | --- | --- |
| 0 | 15.50 | 15.50 | 0.0000 | 0.0000 | 0.0000 |
| 30 | 14.91 | 16.70 | 0.6940 | 1.1924 | 0.0970 |
| 40 | 14.13 | 17.92 | 1.0967 | 1.6083 | 0.1308 |
| 50 | 13.02 | 19.44 | 1.4908 | 1.9192 | 0.1561 |
| 75 | 8.83 | 24.14 | 2.3687 | 2.3851 | 0.1940 |
| 100 | 2.93 | 29.55 | 3.0899 | 2.6148 | 0.2127 |
| 125 | −4.39 | 35.33 | 3.6881 | 2.7394 | 0.2229 |
| 150 | −12.90 | 41.32 | 4.1946 | 2.8132 | 0.2289 |
| 200 | −32.82 | 53.63 | 5.0161 | 2.8914 | 0.2352 |
| 250 | −55.88 | 66.18 | 5.6658 | 2.9294 | 0.2383 |
| 300 | −81.48 | 78.85 | 6.2019 | 2.9505 | 0.2400 |
| 350 | −109.21 | 91.59 | 6.6578 | 2.9635 | 0.2411 |
| 400 | −138.77 | 104.38 | 7.0541 | 2.9719 | 0.2418 |
| 450 | −169.93 | 117.20 | 7.4045 | 2.9778 | 0.2422 |
| 500 | −202.52 | 130.04 | 7.7185 | 2.9820 | 0.2426 |
| 600 | −271.45 | 155.76 | 8.2627 | 2.9874 | 0.2430 |
| 700 | −344.69 | 181.52 | 8.7235 | 2.9908 | 0.2433 |
| 800 | −421.62 | 207.30 | 9.1230 | 2.9929 | 0.2435 |
| 900 | −501.79 | 233.10 | 9.4756 | 2.9944 | 0.2436 |
| 1000 | −584.82 | 258.91 | 9.7911 | 2.9955 | 0.2437 |

#### Stiffness

The cell was strained by ±0.6% in each of the six Voigt directions, with shears as engineering strains, and its atoms were relaxed each time. x, y and z are the Cartesian axes in which the conventional cell's unit vectors are a = (1.000, 0.000, 0.000), b = (0.421, 0.907, 0.000), c = (0.263, −0.020, 0.964). Stresses are in GPa, and positive in tension.

| Strain | xx | yy | zz | yz | xz | xy | Energy (meV/atom) | Largest shift (Å) |
| --- | --- | --- | --- | --- | --- | --- | --- | --- |
| +xx | 0.152 | 0.088 | 0.064 | 0.010 | 0.007 | 0.001 | 0.105 | 0.085 |
| −xx | −0.174 | −0.093 | −0.070 | −0.011 | −0.003 | −0.002 | 0.113 | 0.028 |
| +yy | 0.087 | 0.145 | 0.078 | 0.012 | −0.001 | 0.003 | 0.099 | 0.015 |
| −yy | −0.093 | −0.155 | −0.080 | −0.012 | 0.001 | −0.003 | 0.103 | 0.014 |
| +zz | 0.066 | 0.077 | 0.163 | −0.001 | 0.001 | 0.000 | 0.111 | 0.017 |
| −zz | −0.070 | −0.081 | −0.173 | 0.002 | −0.001 | 0.000 | 0.115 | 0.017 |
| +yz | 0.010 | 0.012 | −0.003 | 0.049 | −0.001 | 0.000 | 0.035 | 0.011 |
| −yz | −0.011 | −0.012 | 0.001 | −0.049 | 0.001 | 0.000 | 0.035 | 0.011 |
| +xz | 0.003 | −0.002 | 0.000 | −0.001 | 0.054 | 0.004 | 0.036 | 0.027 |
| −xz | −0.004 | 0.000 | −0.002 | 0.001 | −0.054 | −0.004 | 0.038 | 0.025 |
| +xy | 0.001 | 0.002 | −0.001 | 0.000 | 0.004 | 0.078 | 0.054 | 0.014 |
| −xy | −0.003 | −0.004 | 0.000 | 0.000 | −0.004 | −0.078 | 0.054 | 0.014 |

Each column of the stiffness is the difference between two such stresses over 0.012. So C₁₁ = (0.152 − (−0.174))/0.012 = 27.1 GPa. Making the matrix symmetric and giving it the relaxed structure's symmetry changes no entry by more than 0.2 GPa.

| C (GPa) | xx | yy | zz | yz | xz | xy |
| --- | --- | --- | --- | --- | --- | --- |
| xx | 27.1 | 15.0 | 11.3 | 1.7 | 0.7 | 0.3 |
| yy | 15.0 | 25.0 | 13.2 | 2.0 | −0.2 | 0.5 |
| zz | 11.3 | 13.2 | 28.0 | −0.3 | 0.2 | −0.1 |
| yz | 1.7 | 2.0 | −0.3 | 8.1 | −0.1 | 0.0 |
| xz | 0.7 | −0.2 | 0.2 | −0.1 | 9.0 | 0.7 |
| xy | 0.3 | 0.5 | −0.1 | 0.0 | 0.7 | 13.0 |

Its least eigenvalue is 7.6 GPa, so it resists every strain. Its inverse is the compliance S, and one over the sum of S's upper left nine entries is the static bulk modulus under even pressure, 17.5 GPa.

#### Grüneisen parameters

The force constants were calculated again in each of the twelve strained cells. A mode with eigenvector e and angular frequency ω then has γᵢ = −⟨e|∂D/∂εᵢ|e⟩/(2ω²) = −∂ln ω/∂εᵢ, where D is the dynamical matrix, and its volume parameter is the mean of γ along x, y and z. The optical modes at Γ are these. Modes within 0.005 THz share their mean. No separate long-range electric term is added to the phonons, so the splitting of longitudinal from transverse optical modes is missing at Γ and rough near it.

| Mode | THz | Mostly | γ xx | γ yy | γ zz | γ volume |
| --- | --- | --- | --- | --- | --- | --- |
| 4 | 0.44 | Hg 78% | 27.52 | 9.63 | 1.56 | 12.90 |
| 5 | 0.65 | Br 40% | 0.79 | 1.50 | 3.03 | 1.77 |
| 6 | 0.73 | Br 47% | 1.42 | 1.49 | 2.76 | 1.89 |
| 7 | 0.73 | Hg 38% | 0.63 | 1.37 | 2.57 | 1.52 |
| 8 | 0.84 | Br 33% | 2.09 | 0.60 | 2.02 | 1.57 |
| 9 | 0.90 | Br 44% | 1.98 | −0.25 | 1.10 | 0.94 |
| 10 | 0.92 | Cs 40% | 0.65 | 0.25 | 1.71 | 0.87 |
| 11 | 1.01 | Pb 44% | 0.35 | 0.51 | 1.15 | 0.67 |
| 12 | 1.02 | Br 40% | 0.06 | −0.68 | 0.82 | 0.06 |
| 13 | 1.04 | Br 40% | 1.24 | 0.81 | 1.27 | 1.11 |
| 14 | 1.07 | Pb 51% | 0.16 | 0.97 | 0.70 | 0.61 |
| 15 | 1.10 | Pb 37% | 1.16 | 2.44 | 2.19 | 1.93 |
| 16 | 1.13 | Br 41% | 0.81 | 1.27 | 1.52 | 1.20 |
| 17 | 1.15 | Cs 53% | 1.09 | 1.85 | 1.95 | 1.63 |
| 18 | 1.18 | Cs 51% | 1.10 | 1.36 | 1.45 | 1.30 |
| 19 | 1.21 | Br 46% | 2.61 | 2.77 | 2.11 | 2.49 |
| 20 | 1.24 | Br 42% | 1.75 | 1.71 | 2.23 | 1.90 |
| 21 | 1.26 | Cs 49% | 1.31 | 1.68 | 1.82 | 1.60 |
| 22 | 1.29 | Cs 56% | 1.23 | 1.56 | 3.04 | 1.94 |
| 23 | 1.33 | Br 50% | 2.93 | 2.58 | 2.09 | 2.53 |
| 24 | 1.37 | Br 45% | 1.72 | 1.55 | 1.71 | 1.66 |
| 25 | 1.40 | Cs 44% | 1.51 | 1.40 | 1.95 | 1.62 |
| 26 | 1.42 | Br 48% | 2.70 | 1.59 | 2.14 | 2.14 |
| 27 | 1.43 | Cs 55% | 1.87 | 1.85 | 1.65 | 1.79 |
| 28 | 1.45 | Cs 41% | 2.22 | 1.94 | 2.23 | 2.13 |
| 29 | 1.48 | Br 43% | 1.83 | 1.84 | 2.17 | 1.95 |
| 30 | 1.51 | Cs 46% | 1.14 | 1.60 | 1.86 | 1.53 |
| 31 | 1.52 | Cs 62% | 1.35 | 1.84 | 2.24 | 1.81 |
| 32 | 1.54 | Cs 61% | 1.94 | 1.50 | 2.92 | 2.12 |
| 33 | 1.55 | Cs 68% | 1.92 | 1.95 | 2.05 | 1.97 |
| 34 | 1.60 | Cs 50% | 1.81 | 1.45 | 2.26 | 1.84 |
| 35 | 1.61 | Cs 77% | 1.98 | 2.27 | 3.00 | 2.42 |
| 36 | 1.62 | Cs 53% | 2.03 | 1.93 | 1.54 | 1.84 |
| 37 | 1.65 | Cs 48% | 2.25 | 1.89 | 1.86 | 2.00 |
| 38 | 1.70 | Cs 52% | 2.12 | 1.58 | 2.46 | 2.06 |
| 39 | 1.70 | Br 57% | 2.12 | 1.58 | 2.46 | 2.06 |
| 40 | 1.73 | Br 58% | 2.51 | 2.19 | 2.55 | 2.42 |
| 41 | 1.77 | Br 57% | 2.43 | 2.45 | 3.07 | 2.65 |
| 42 | 1.78 | Br 54% | 1.30 | 1.42 | 1.48 | 1.40 |
| 43 | 1.83 | Br 64% | 1.12 | 1.75 | 2.02 | 1.63 |
| 44 | 1.85 | Br 67% | 2.71 | 1.97 | 2.01 | 2.23 |
| 45 | 1.85 | Br 55% | 1.97 | 1.59 | 2.29 | 1.95 |
| 46 | 1.88 | Br 74% | 1.91 | 1.60 | 1.97 | 1.83 |
| 47 | 1.91 | Br 70% | 2.13 | 1.77 | 1.76 | 1.89 |
| 48 | 1.94 | Br 71% | 0.70 | 1.60 | 2.12 | 1.47 |
| 49 | 1.95 | Br 67% | 1.44 | 1.63 | 2.17 | 1.75 |
| 50 | 1.98 | Br 57% | 1.90 | 2.07 | 1.68 | 1.88 |
| 51 | 2.01 | Br 74% | 1.86 | 2.02 | 1.88 | 1.92 |
| 52 | 2.01 | Cs 47% | 1.89 | 2.82 | 1.77 | 2.16 |
| 53 | 2.07 | Br 80% | 2.14 | 2.03 | 1.82 | 2.00 |
| 54 | 2.11 | Br 56% | 1.75 | 1.84 | 2.67 | 2.09 |
| 55 | 2.12 | Br 70% | 1.26 | 1.69 | 2.14 | 1.70 |
| 56 | 2.19 | Br 66% | 1.07 | 1.53 | 1.68 | 1.43 |
| 57 | 2.19 | Br 61% | 1.98 | 1.99 | 2.43 | 2.13 |
| 58 | 2.23 | Br 72% | 1.71 | 2.16 | 2.06 | 1.98 |
| 59 | 2.25 | Br 70% | 1.99 | 1.96 | 2.09 | 2.01 |
| 60 | 2.30 | Br 77% | 1.21 | 2.30 | 1.54 | 1.68 |
| 61 | 2.34 | Br 73% | 2.03 | 2.14 | 2.05 | 2.07 |
| 62 | 2.35 | Br 68% | 1.67 | 2.51 | 2.34 | 2.17 |
| 63 | 2.37 | Br 79% | 1.48 | 1.88 | 2.19 | 1.85 |
| 64 | 2.38 | Br 72% | 2.15 | 2.09 | 2.19 | 2.14 |
| 65 | 2.43 | Br 76% | 2.03 | 2.68 | 1.98 | 2.23 |
| 66 | 2.47 | Br 71% | 1.97 | 2.23 | 1.59 | 1.93 |
| 67 | 2.50 | Br 72% | 1.68 | 2.21 | 1.90 | 1.93 |
| 68 | 2.52 | Br 71% | 1.71 | 2.25 | 1.78 | 1.91 |
| 69 | 2.55 | Br 73% | 1.94 | 1.99 | 1.81 | 1.91 |
| 70 | 2.56 | Br 72% | 2.79 | 2.51 | 1.96 | 2.42 |
| 71 | 2.60 | Br 68% | 1.77 | 2.31 | 1.78 | 1.95 |
| 72 | 2.63 | Br 73% | 1.90 | 1.79 | 1.60 | 1.76 |
| 73 | 2.63 | Br 78% | 2.12 | 2.21 | 1.68 | 2.00 |
| 74 | 2.66 | Br 78% | 1.95 | 1.99 | 1.03 | 1.66 |
| 75 | 2.69 | Br 75% | 1.67 | 2.06 | 2.03 | 1.92 |
| 76 | 2.71 | Br 78% | 2.28 | 2.30 | 1.47 | 2.02 |
| 77 | 2.71 | Br 72% | 1.73 | 2.01 | 1.52 | 1.76 |
| 78 | 2.75 | Br 67% | 2.25 | 2.03 | 1.62 | 1.97 |
| 79 | 2.78 | Br 80% | 1.69 | 1.63 | 1.32 | 1.55 |
| 80 | 2.82 | Br 75% | 1.29 | 1.35 | 1.39 | 1.35 |
| 81 | 2.87 | Br 82% | 1.12 | 1.45 | 1.52 | 1.36 |
| 82 | 2.90 | Br 94% | 1.30 | 1.31 | 1.07 | 1.22 |
| 83 | 2.92 | Br 88% | 1.55 | 1.45 | 1.13 | 1.38 |
| 84 | 2.98 | Br 76% | 1.49 | 1.49 | 1.48 | 1.49 |
| 85 | 3.02 | Br 83% | 1.25 | 1.29 | 1.22 | 1.25 |
| 86 | 3.07 | Br 92% | 0.98 | 1.06 | 1.40 | 1.14 |
| 87 | 3.09 | Br 93% | 1.67 | 1.27 | 1.09 | 1.34 |
| 88 | 3.10 | Br 95% | 1.92 | 1.32 | 0.91 | 1.38 |
| 89 | 3.14 | Br 84% | 0.65 | 0.79 | 0.96 | 0.80 |
| 90 | 3.18 | Br 93% | 1.46 | 1.27 | 1.19 | 1.31 |
| 91 | 3.21 | Br 91% | 1.65 | 1.11 | 1.00 | 1.25 |
| 92 | 3.24 | Br 92% | 1.46 | 1.50 | 0.93 | 1.30 |
| 93 | 3.25 | Br 93% | −0.03 | 1.36 | 0.51 | 0.61 |
| 94 | 3.40 | Br 79% | 1.42 | 1.31 | 0.53 | 1.09 |
| 95 | 3.42 | Br 76% | 1.47 | 1.30 | 0.73 | 1.17 |
| 96 | 3.50 | Br 85% | 1.04 | 1.15 | 0.95 | 1.04 |
| 97 | 3.53 | Br 93% | 1.65 | 0.98 | 0.82 | 1.15 |
| 98 | 3.60 | Br 89% | 1.22 | 0.96 | 0.73 | 0.97 |
| 99 | 3.69 | Br 76% | 1.80 | 0.84 | 0.73 | 1.12 |
| 100 | 3.70 | Br 82% | 1.56 | 1.06 | 0.71 | 1.11 |
| 101 | 3.79 | Br 79% | 1.72 | 1.02 | 0.46 | 1.07 |
| 102 | 3.86 | Br 84% | 1.61 | 0.51 | 1.00 | 1.04 |
| 103 | 3.97 | Br 66% | 1.34 | 0.88 | 0.66 | 0.96 |
| 104 | 4.00 | Br 84% | 0.51 | 0.54 | 0.86 | 0.64 |
| 105 | 4.05 | Br 75% | 0.80 | 0.66 | 0.95 | 0.80 |
| 106 | 4.10 | Br 66% | 0.31 | 0.46 | 0.51 | 0.43 |
| 107 | 4.22 | Br 54% | 0.09 | 0.38 | 0.49 | 0.32 |
| 108 | 4.24 | Br 81% | 0.67 | 0.30 | 0.65 | 0.54 |
| 109 | 4.30 | Br 63% | 0.12 | 0.57 | 0.69 | 0.46 |
| 110 | 4.36 | Br 50% | −0.57 | 0.50 | 0.39 | 0.11 |
| 111 | 4.51 | Br 48% | 0.35 | 0.40 | 0.10 | 0.28 |
| 112 | 4.61 | Sr 49% | 1.83 | 0.75 | 0.38 | 0.98 |
| 113 | 4.71 | Br 34% | 1.44 | 0.65 | 0.33 | 0.81 |
| 114 | 4.73 | Sr 58% | 1.68 | 1.19 | 0.54 | 1.14 |
| 115 | 4.80 | Br 88% | −1.24 | −0.11 | 0.36 | −0.33 |
| 116 | 5.11 | Sr 59% | −0.03 | 0.65 | 1.31 | 0.64 |
| 117 | 5.52 | Sr 57% | 0.05 | 0.43 | 1.26 | 0.58 |
| 118 | 5.84 | Mn 65% | 0.53 | 0.60 | 1.04 | 0.72 |
| 119 | 6.33 | Br 50% | −1.37 | −0.33 | 0.76 | −0.31 |
| 120 | 6.41 | Mn 49% | −0.75 | −0.11 | 0.87 | 0.00 |

Over the whole mesh, with the branches numbered by frequency at each wave vector:

| Branch | Range (THz) | Mean γ | Its standard deviation | Heat capacity at 300 K (k) | Mostly |
| --- | --- | --- | --- | --- | --- |
| 1 | 0.11 to 0.63 | 4.12 | 2.35 | 1.000 | Hg 35% |
| 2 | 0.14 to 0.70 | 3.54 | 1.75 | 0.999 | Br 34% |
| 3 | 0.23 to 0.75 | 3.49 | 2.15 | 0.999 | Br 37% |
| 4 | 0.44 to 0.76 | 2.54 | 1.82 | 0.999 | Br 37% |
| 5 | 0.52 to 0.82 | 1.85 | 1.07 | 0.999 | Br 40% |
| 6 | 0.58 to 0.86 | 1.85 | 0.98 | 0.999 | Br 41% |
| 7 | 0.72 to 0.89 | 1.59 | 0.43 | 0.999 | Br 41% |
| 8 | 0.79 to 0.92 | 1.51 | 0.51 | 0.998 | Br 43% |
| 9 | 0.85 to 0.95 | 1.48 | 0.41 | 0.998 | Br 42% |
| 10 | 0.89 to 0.99 | 1.34 | 0.33 | 0.998 | Br 42% |
| 11 | 0.95 to 1.01 | 1.25 | 0.36 | 0.998 | Br 42% |
| 12 | 0.97 to 1.04 | 1.20 | 0.43 | 0.998 | Br 41% |
| 13 | 1.01 to 1.08 | 1.26 | 0.39 | 0.998 | Br 41% |
| 14 | 1.04 to 1.11 | 1.31 | 0.27 | 0.998 | Br 41% |
| 15 | 1.07 to 1.12 | 1.34 | 0.27 | 0.997 | Br 39% |
| 16 | 1.10 to 1.16 | 1.37 | 0.26 | 0.997 | Br 40% |
| 17 | 1.13 to 1.18 | 1.39 | 0.21 | 0.997 | Cs 41% |
| 18 | 1.15 to 1.22 | 1.39 | 0.19 | 0.997 | Cs 42% |
| 19 | 1.18 to 1.25 | 1.44 | 0.25 | 0.997 | Cs 41% |
| 20 | 1.20 to 1.28 | 1.41 | 0.24 | 0.997 | Cs 43% |
| 21 | 1.23 to 1.29 | 1.54 | 0.23 | 0.997 | Cs 43% |
| 22 | 1.24 to 1.32 | 1.55 | 0.24 | 0.997 | Cs 45% |
| 23 | 1.27 to 1.34 | 1.59 | 0.21 | 0.996 | Cs 45% |
| 24 | 1.29 to 1.37 | 1.69 | 0.21 | 0.996 | Cs 44% |
| 25 | 1.32 to 1.40 | 1.71 | 0.24 | 0.996 | Cs 44% |
| 26 | 1.34 to 1.42 | 1.76 | 0.22 | 0.996 | Cs 45% |
| 27 | 1.36 to 1.44 | 1.78 | 0.27 | 0.996 | Cs 45% |
| 28 | 1.39 to 1.47 | 1.82 | 0.22 | 0.996 | Cs 46% |
| 29 | 1.43 to 1.50 | 1.85 | 0.25 | 0.995 | Cs 46% |
| 30 | 1.45 to 1.52 | 1.88 | 0.27 | 0.995 | Cs 47% |
| 31 | 1.48 to 1.54 | 1.94 | 0.32 | 0.995 | Cs 49% |
| 32 | 1.51 to 1.57 | 1.97 | 0.28 | 0.995 | Cs 49% |
| 33 | 1.54 to 1.59 | 1.93 | 0.29 | 0.995 | Cs 47% |
| 34 | 1.56 to 1.62 | 1.88 | 0.32 | 0.995 | Cs 45% |
| 35 | 1.58 to 1.66 | 1.93 | 0.28 | 0.994 | Cs 44% |
| 36 | 1.62 to 1.69 | 1.93 | 0.27 | 0.994 | Br 44% |
| 37 | 1.65 to 1.71 | 1.93 | 0.23 | 0.994 | Br 46% |
| 38 | 1.68 to 1.73 | 1.95 | 0.23 | 0.994 | Br 46% |
| 39 | 1.70 to 1.77 | 1.91 | 0.17 | 0.994 | Br 48% |
| 40 | 1.72 to 1.79 | 1.94 | 0.19 | 0.993 | Br 52% |
| 41 | 1.76 to 1.82 | 1.97 | 0.18 | 0.993 | Br 52% |
| 42 | 1.79 to 1.85 | 1.98 | 0.17 | 0.993 | Br 53% |
| 43 | 1.82 to 1.89 | 2.03 | 0.14 | 0.993 | Br 54% |
| 44 | 1.83 to 1.90 | 2.02 | 0.15 | 0.993 | Br 55% |
| 45 | 1.86 to 1.92 | 1.95 | 0.18 | 0.992 | Br 56% |
| 46 | 1.88 to 1.95 | 1.94 | 0.15 | 0.992 | Br 57% |
| 47 | 1.90 to 1.97 | 1.93 | 0.15 | 0.992 | Br 57% |
| 48 | 1.94 to 2.01 | 1.96 | 0.14 | 0.992 | Br 58% |
| 49 | 1.96 to 2.03 | 1.99 | 0.16 | 0.991 | Br 59% |
| 50 | 1.98 to 2.06 | 1.94 | 0.18 | 0.991 | Br 61% |
| 51 | 2.00 to 2.08 | 1.90 | 0.18 | 0.991 | Br 63% |
| 52 | 2.02 to 2.11 | 1.93 | 0.16 | 0.991 | Br 61% |
| 53 | 2.07 to 2.16 | 1.94 | 0.15 | 0.991 | Br 64% |
| 54 | 2.09 to 2.19 | 1.92 | 0.16 | 0.990 | Br 67% |
| 55 | 2.12 to 2.22 | 2.00 | 0.17 | 0.990 | Br 69% |
| 56 | 2.16 to 2.25 | 1.98 | 0.17 | 0.990 | Br 67% |
| 57 | 2.19 to 2.28 | 1.93 | 0.17 | 0.989 | Br 70% |
| 58 | 2.22 to 2.30 | 1.94 | 0.17 | 0.989 | Br 71% |
| 59 | 2.24 to 2.33 | 1.97 | 0.12 | 0.989 | Br 71% |
| 60 | 2.27 to 2.35 | 1.93 | 0.12 | 0.989 | Br 73% |
| 61 | 2.29 to 2.38 | 1.96 | 0.13 | 0.988 | Br 74% |
| 62 | 2.30 to 2.39 | 1.96 | 0.11 | 0.988 | Br 73% |
| 63 | 2.32 to 2.42 | 1.98 | 0.11 | 0.988 | Br 73% |
| 64 | 2.36 to 2.45 | 1.98 | 0.13 | 0.988 | Br 73% |
| 65 | 2.39 to 2.48 | 1.98 | 0.13 | 0.987 | Br 75% |
| 66 | 2.42 to 2.50 | 1.88 | 0.15 | 0.987 | Br 76% |
| 67 | 2.43 to 2.52 | 1.83 | 0.14 | 0.987 | Br 77% |
| 68 | 2.44 to 2.55 | 1.92 | 0.13 | 0.987 | Br 75% |
| 69 | 2.47 to 2.58 | 1.89 | 0.17 | 0.986 | Br 76% |
| 70 | 2.49 to 2.61 | 1.94 | 0.20 | 0.986 | Br 74% |
| 71 | 2.57 to 2.62 | 1.91 | 0.15 | 0.986 | Br 74% |
| 72 | 2.60 to 2.64 | 1.83 | 0.14 | 0.985 | Br 75% |
| 73 | 2.62 to 2.67 | 1.78 | 0.17 | 0.985 | Br 75% |
| 74 | 2.65 to 2.69 | 1.80 | 0.14 | 0.985 | Br 74% |
| 75 | 2.67 to 2.71 | 1.78 | 0.16 | 0.985 | Br 75% |
| 76 | 2.69 to 2.74 | 1.90 | 0.18 | 0.984 | Br 74% |
| 77 | 2.71 to 2.76 | 1.96 | 0.17 | 0.984 | Br 73% |
| 78 | 2.74 to 2.80 | 1.76 | 0.18 | 0.984 | Br 75% |
| 79 | 2.78 to 2.82 | 1.58 | 0.09 | 0.983 | Br 79% |
| 80 | 2.79 to 2.87 | 1.51 | 0.13 | 0.983 | Br 79% |
| 81 | 2.84 to 2.90 | 1.39 | 0.09 | 0.983 | Br 82% |
| 82 | 2.88 to 2.94 | 1.31 | 0.15 | 0.982 | Br 84% |
| 83 | 2.92 to 2.98 | 1.27 | 0.18 | 0.982 | Br 84% |
| 84 | 2.96 to 3.02 | 1.33 | 0.15 | 0.981 | Br 84% |
| 85 | 2.99 to 3.05 | 1.24 | 0.15 | 0.981 | Br 85% |
| 86 | 3.04 to 3.10 | 1.15 | 0.16 | 0.980 | Br 88% |
| 87 | 3.06 to 3.12 | 1.14 | 0.18 | 0.980 | Br 89% |
| 88 | 3.10 to 3.15 | 1.25 | 0.13 | 0.979 | Br 89% |
| 89 | 3.13 to 3.21 | 1.18 | 0.13 | 0.979 | Br 87% |
| 90 | 3.17 to 3.25 | 1.11 | 0.12 | 0.978 | Br 88% |
| 91 | 3.20 to 3.29 | 1.28 | 0.08 | 0.978 | Br 89% |
| 92 | 3.24 to 3.35 | 1.17 | 0.20 | 0.977 | Br 88% |
| 93 | 3.25 to 3.42 | 1.08 | 0.18 | 0.977 | Br 91% |
| 94 | 3.35 to 3.47 | 1.07 | 0.06 | 0.976 | Br 87% |
| 95 | 3.42 to 3.50 | 1.13 | 0.06 | 0.975 | Br 83% |
| 96 | 3.47 to 3.53 | 1.09 | 0.05 | 0.974 | Br 87% |
| 97 | 3.52 to 3.59 | 1.06 | 0.06 | 0.974 | Br 86% |
| 98 | 3.57 to 3.62 | 1.01 | 0.04 | 0.973 | Br 86% |
| 99 | 3.63 to 3.70 | 1.07 | 0.04 | 0.972 | Br 84% |
| 100 | 3.70 to 3.77 | 1.13 | 0.02 | 0.971 | Br 68% |
| 101 | 3.77 to 3.85 | 1.03 | 0.07 | 0.970 | Br 78% |
| 102 | 3.86 to 3.89 | 0.95 | 0.05 | 0.969 | Br 87% |
| 103 | 3.92 to 3.97 | 0.85 | 0.07 | 0.967 | Br 78% |
| 104 | 3.96 to 4.05 | 0.56 | 0.12 | 0.967 | Br 79% |
| 105 | 4.02 to 4.12 | 0.50 | 0.19 | 0.965 | Br 62% |
| 106 | 4.08 to 4.17 | 0.51 | 0.10 | 0.965 | Br 66% |
| 107 | 4.14 to 4.22 | 0.54 | 0.10 | 0.964 | Br 65% |
| 108 | 4.22 to 4.29 | 0.44 | 0.11 | 0.962 | Br 72% |
| 109 | 4.27 to 4.33 | 0.42 | 0.13 | 0.962 | Br 68% |
| 110 | 4.34 to 4.50 | 0.41 | 0.23 | 0.960 | Br 47% |
| 111 | 4.48 to 4.69 | 0.77 | 0.25 | 0.957 | Br 44% |
| 112 | 4.58 to 4.74 | 0.75 | 0.15 | 0.955 | Br 46% |
| 113 | 4.70 to 4.82 | 0.45 | 0.44 | 0.953 | Br 55% |
| 114 | 4.73 to 4.96 | 0.39 | 0.38 | 0.952 | Br 55% |
| 115 | 4.80 to 5.03 | 0.41 | 0.31 | 0.950 | Br 49% |
| 116 | 5.11 to 5.17 | 0.62 | 0.02 | 0.945 | Sr 56% |
| 117 | 5.49 to 5.54 | 0.58 | 0.01 | 0.938 | Sr 57% |
| 118 | 5.82 to 5.84 | 0.77 | 0.02 | 0.930 | Mn 66% |
| 119 | 6.31 to 6.34 | −0.41 | 0.09 | 0.919 | Br 51% |
| 120 | 6.33 to 6.40 | 0.06 | 0.09 | 0.918 | Mn 55% |

#### Expansion to first order

Warming at a fixed cell builds up a thermal pressure, positive in compression, whose slope with temperature is Σ c·γᵢ/V over the modes, where c is a mode's heat capacity. Letting the cell yield turns that into α = S·Σ c·γ/V. At 300 K, Cv = 2.9505 k per atom and V = 35.051 Å³ per atom, so Cv/V = 1.1622 MPa/K.

| Direction | γ, weighted by heat capacity | Thermal pressure's slope (MPa/K) | α (10⁻⁶/K) |
| --- | --- | --- | --- |
| xx | 1.589 | 1.847 | 39.19 |
| yy | 1.466 | 1.704 | 26.93 |
| zz | 1.556 | 1.809 | 35.98 |
| yz | −0.007 | −0.008 | −14.55 |
| xz | 0.006 | 0.007 | −2.55 |
| xy | −0.018 | −0.021 | −3.38 |

The first three add up to a volume coefficient of 102.1×10⁻⁶/K, and the shears are engineering strains. The tensor's principal values are 22.6, 39.3, 40.1×10⁻⁶/K. Zero-point motion alone swells the static cell by 0.52% in volume. The heat capacity at constant pressure adds T·V·α·C·α, which is 0.1398 k per atom at 300 K.

| T (K) | γ = αBV/Cv | α along a (10⁻⁶/K) | along b | along c | α volume | Volume over the static one (%) | Cp (J/(K mol of atoms)) |
| --- | --- | --- | --- | --- | --- | --- | --- |
| 30 | 1.823 | 22.66 | 9.89 | 17.68 | 48.92 | 0.575 | 9.941 |
| 40 | 1.760 | 27.43 | 14.68 | 22.68 | 63.69 | 0.632 | 13.433 |
| 50 | 1.710 | 30.74 | 18.11 | 26.02 | 73.86 | 0.701 | 16.060 |
| 75 | 1.633 | 35.13 | 22.85 | 30.60 | 87.65 | 0.906 | 20.046 |
| 100 | 1.594 | 36.97 | 24.98 | 32.75 | 93.82 | 1.133 | 22.068 |
| 125 | 1.573 | 37.86 | 26.07 | 33.90 | 96.99 | 1.372 | 23.214 |
| 150 | 1.561 | 38.35 | 26.69 | 34.58 | 98.82 | 1.617 | 23.935 |
| 200 | 1.548 | 38.84 | 27.34 | 35.31 | 100.70 | 2.117 | 24.794 |
| 250 | 1.541 | 39.07 | 27.65 | 35.66 | 101.60 | 2.623 | 25.315 |
| 300 | 1.538 | 39.19 | 27.81 | 35.85 | 102.10 | 3.132 | 25.694 |
| 350 | 1.535 | 39.27 | 27.92 | 35.97 | 102.40 | 3.643 | 26.003 |
| 400 | 1.534 | 39.31 | 27.98 | 36.05 | 102.60 | 4.156 | 26.274 |
| 450 | 1.533 | 39.35 | 28.03 | 36.10 | 102.73 | 4.669 | 26.523 |
| 500 | 1.532 | 39.37 | 28.06 | 36.14 | 102.83 | 5.183 | 26.758 |

Under 30 K the mesh is too coarse for the few modes that count. By 600 K the strain from warming has passed 1.7% in the mean or 3% in one direction, and a theory of first order gives no value.

#### The quasi-harmonic approximation over volume

At each of these volumes the cell's shape and the atoms were relaxed in the static potential, and the phonons were calculated again. Energies are in meV per atom, the static one being measured from the static minimum.

| Change (%) | Volume (Å³/atom) | Static energy | Static pressure (GPa) | Lowest mode (THz) | Mean (THz) | Phonons' free energy at 0 K | 300 K | 600 K | 900 K | In the fit |
| --- | --- | --- | --- | --- | --- | --- | --- | --- | --- | --- |
| −3.5 | 33.825 | 2.58 | 0.704 | 0.12 | 2.616 | 16.23 | −77.40 | −263.37 | −489.69 | yes |
| −2.0 | 34.350 | 0.81 | 0.380 | 0.12 | 2.564 | 15.91 | −79.13 | −266.80 | −494.82 | yes |
| −1.0 | 34.701 | 0.20 | 0.183 | 0.11 | 2.531 | 15.70 | −80.30 | −269.11 | −498.28 | yes |
| 0.0 | 35.051 | 0.00 | 0.000 | 0.11 | 2.499 | 15.50 | −81.48 | −271.45 | −501.79 | yes |
| 1.0 | 35.402 | 0.19 | −0.169 | 0.11 | 2.467 | 15.30 | −82.74 | −273.96 | −505.54 | yes |
| 2.0 | 35.753 | 0.72 | −0.316 | 0.10 | 2.440 | 15.14 | −83.78 | −276.02 | −508.64 | yes |
| 3.5 | 36.278 | 2.10 | −0.519 | 0.10 | 2.399 | 14.88 | −85.47 | −279.37 | −513.66 | yes |
| 5.0 | 36.804 | 4.10 | −0.699 | 0.08 | 2.361 | 14.65 | −87.08 | −282.57 | −518.43 | yes |
| 7.0 | 37.505 | 7.60 | −0.903 | 0.08 | 2.315 | 14.36 | −88.94 | −286.25 | −523.94 | yes |
| 9.5 | 38.381 | 13.17 | −1.127 | 0.04 | 2.256 | 14.00 | −91.61 | −291.54 | −531.87 | no |

Modes that are imaginary or under 0.1 THz are left out of the sums, and take their entropy with them. So the fit uses the longest run of volumes round the static one in which a real lowest mode keeps a third of its frequency, the share that is left out changes by under 0.05%, the cell relaxed, and the results lie on smooth curves.

The static energy is fitted by a third-order Birch–Murnaghan curve, which gives the calculated pressures within 0.01 GPa, and the phonons' free energy by a parabola, which misses it at 300 K by at most 0.083 meV per atom. Their sum F is least at the equilibrium volume. There B = V·∂²F/∂V², α = (∂s/∂V)/B with s the entropy, and Cp = Cv + T·V·B·α².

| T (K) | Volume (Å³/atom) | B (GPa) | α volume (10⁻⁶/K) | The same to first order | Cp (J/(K mol of atoms)) |
| --- | --- | --- | --- | --- | --- |
| 0 | 35.2306 | 17.0 | 0.0 | 0.0 | 0.000 |
| 50 | 35.2950 | 16.8 | 73.4 | 73.9 | 16.157 |
| 75 | 35.3668 | 16.6 | 87.9 | 87.7 | 20.117 |
| 100 | 35.4487 | 16.3 | 94.9 | 93.8 | 22.120 |
| 125 | 35.5342 | 16.1 | 98.8 | 97.0 | 23.252 |
| 150 | 35.6235 | 15.9 | 101.5 | 98.8 | 23.963 |
| 200 | 35.8084 | 15.4 | 105.1 | 100.7 | 24.811 |
| 250 | 35.9998 | 15.0 | 107.7 | 101.6 | 25.327 |
| 300 | 36.1958 | 14.6 | 109.9 | 102.1 | 25.705 |
| 350 | 36.3973 | 14.1 | 111.9 | 102.4 | 26.017 |
| 400 | 36.6034 | 13.7 | 113.8 | 102.6 | 26.293 |
| 450 | 36.8132 | 13.3 | 115.5 | 102.7 | 26.547 |
| 500 | 37.0285 | 12.9 | 117.2 | 102.8 | 26.787 |
| 600 | 37.4710 | 12.2 | 120.3 | none | 27.237 |

By 700 K the least free energy has left the volumes in the fit, and no value is given.

#### Error bars

A repeat of ordering F3-105 in a supercell of 120 atoms had atoms that moved by 0.16 Å under one sign of the xx strain and 0.04 Å under the other, and so fell into another minimum, so it gives no value, and the results are sensitive to those settings.

The fit over volume was repeated without an outer volume.

| Fit | B (GPa) | α volume (10⁻⁶/K) |
| --- | --- | --- |
| All volumes | 14.56 | 109.92 |
| Without the smallest | 14.97 | 106.85 |
| Without the largest | 13.90 | 118.74 |

| Value | Source | Arithmetic | Change |
| --- | --- | --- | --- |
| Volume expansion, first order (10⁻⁶/K) | the two theories | 109.92 − 102.10 | 7.82 |
| Volume expansion, quasi-harmonic over volume (10⁻⁶/K) | the two theories | 102.10 − 109.92 | −7.82 |
| Volume expansion, quasi-harmonic over volume (10⁻⁶/K) | the fit's range | 118.74 − 109.92 | 8.82 |
| Grüneisen parameter, αBV/Cv | the two theories | 7.82 × 0.0151, which is BV/Cv in 10⁶ K | 0.12 |
| Cp (J/(K mol of atoms)) | the expansion's bar | 2 × 7.82/102.10 × 1.16, which is Cp − Cv | 0.18 |
| Bulk modulus, quasi-harmonic over volume (GPa) | the fit's range | 13.90 − 14.56 | −0.66 |

A value's bar is the root of the sum of the squares of its changes, and at least one in the last place that is printed.

### Ordering F3-21

The ordering (P1, 40 atoms) was taken from DFT and relaxed again in the learned potential, since phonons need a structure at rest in the forces that are used. Its volume went from 35.420 to 34.907 Å³ per atom, a change of −1.4%, and the furthest that an atom moved within the cell was 0.079 Å. The conventional cell is then a = 8.912, b = 10.563 and c = 16.921 Å, with α = 84.5°, β = 75.0° and γ = 65.2°.

The force constants come from moving each of the 40 atoms of the primitive cell by ±0.02 Å along three axes, in a supercell of 200 atoms whose shortest repeat is 19.2 Å. On a mesh of 10×8×4 wave vectors, which avoids Γ, the frequencies reach 6.05 THz and average 2.50 THz. The lowest is 0.10 THz, so none is imaginary.

The mesh's modes are spread as follows, per atom of the crystal. Each mode is divided among the elements by their shares of its kinetic energy.

| Frequency (THz) | All | Pb | Br | Sr | Cs | Hg | Mn |
| --- | --- | --- | --- | --- | --- | --- | --- |
| 0.00 to 0.20 | 0.0011 | 0.0002 | 0.0005 | 0.0000 | 0.0003 | 0.0001 | 0.0000 |
| 0.20 to 0.40 | 0.0117 | 0.0019 | 0.0042 | 0.0003 | 0.0023 | 0.0027 | 0.0002 |
| 0.40 to 0.61 | 0.0387 | 0.0070 | 0.0134 | 0.0009 | 0.0072 | 0.0096 | 0.0007 |
| 0.61 to 0.81 | 0.0947 | 0.0228 | 0.0345 | 0.0023 | 0.0165 | 0.0170 | 0.0016 |
| 0.81 to 1.01 | 0.1263 | 0.0274 | 0.0503 | 0.0051 | 0.0303 | 0.0109 | 0.0022 |
| 1.01 to 1.21 | 0.1888 | 0.0272 | 0.0741 | 0.0068 | 0.0699 | 0.0075 | 0.0033 |
| 1.21 to 1.41 | 0.1980 | 0.0212 | 0.0757 | 0.0089 | 0.0847 | 0.0040 | 0.0035 |
| 1.41 to 1.61 | 0.1825 | 0.0170 | 0.0723 | 0.0088 | 0.0780 | 0.0029 | 0.0036 |
| 1.61 to 1.82 | 0.1689 | 0.0104 | 0.0767 | 0.0055 | 0.0701 | 0.0017 | 0.0045 |
| 1.82 to 2.02 | 0.1937 | 0.0098 | 0.1061 | 0.0050 | 0.0657 | 0.0015 | 0.0056 |
| 2.02 to 2.22 | 0.1820 | 0.0088 | 0.1169 | 0.0033 | 0.0479 | 0.0012 | 0.0039 |
| 2.22 to 2.42 | 0.1741 | 0.0071 | 0.1251 | 0.0029 | 0.0339 | 0.0011 | 0.0039 |
| 2.42 to 2.62 | 0.1897 | 0.0065 | 0.1444 | 0.0031 | 0.0312 | 0.0007 | 0.0037 |
| 2.62 to 2.83 | 0.2048 | 0.0080 | 0.1559 | 0.0019 | 0.0342 | 0.0007 | 0.0042 |
| 2.83 to 3.03 | 0.1680 | 0.0069 | 0.1369 | 0.0010 | 0.0178 | 0.0006 | 0.0048 |
| 3.03 to 3.23 | 0.1333 | 0.0054 | 0.1209 | 0.0006 | 0.0037 | 0.0007 | 0.0019 |
| 3.23 to 3.43 | 0.1064 | 0.0082 | 0.0931 | 0.0004 | 0.0016 | 0.0010 | 0.0021 |
| 3.43 to 3.63 | 0.0833 | 0.0092 | 0.0696 | 0.0004 | 0.0013 | 0.0007 | 0.0022 |
| 3.63 to 3.83 | 0.0814 | 0.0035 | 0.0742 | 0.0007 | 0.0012 | 0.0002 | 0.0016 |
| 3.83 to 4.04 | 0.0727 | 0.0029 | 0.0654 | 0.0004 | 0.0007 | 0.0002 | 0.0031 |
| 4.04 to 4.24 | 0.0573 | 0.0024 | 0.0371 | 0.0080 | 0.0003 | 0.0001 | 0.0094 |
| 4.24 to 4.44 | 0.0708 | 0.0052 | 0.0346 | 0.0102 | 0.0003 | 0.0001 | 0.0204 |
| 4.44 to 4.64 | 0.0747 | 0.0029 | 0.0434 | 0.0126 | 0.0003 | 0.0003 | 0.0151 |
| 4.64 to 4.84 | 0.0331 | 0.0011 | 0.0133 | 0.0126 | 0.0002 | 0.0001 | 0.0059 |
| 4.84 to 5.04 | 0.0473 | 0.0009 | 0.0162 | 0.0251 | 0.0002 | 0.0000 | 0.0049 |
| 5.04 to 5.25 | 0.0373 | 0.0007 | 0.0133 | 0.0192 | 0.0002 | 0.0001 | 0.0039 |
| 5.25 to 5.45 | 0.0044 | 0.0001 | 0.0015 | 0.0017 | 0.0000 | 0.0000 | 0.0010 |
| 5.65 to 5.85 | 0.0250 | 0.0001 | 0.0080 | 0.0014 | 0.0000 | 0.0002 | 0.0153 |
| 5.85 to 6.05 | 0.0500 | 0.0003 | 0.0226 | 0.0007 | 0.0001 | 0.0091 | 0.0173 |

#### Heat capacity and entropy

With x = hν/kT, a mode adds k·x²eˣ/(eˣ − 1)² to the heat capacity, k[x/(eˣ − 1) − ln(1 − e⁻ˣ)] to the entropy, and hν/2 + kT ln(1 − e⁻ˣ) to the free energy. These are averaged over the mesh, and given per atom. The mean square frequency is 7.83 THz², which corresponds to a Debye temperature of (h/k)·√(5⟨ν²⟩/3) = 173 K.

| T (K) | Free energy (meV) | Energy (meV) | Entropy (k) | Cv (k) | Cv (J/(g K)) |
| --- | --- | --- | --- | --- | --- |
| 0 | 15.53 | 15.53 | 0.0000 | 0.0000 | 0.0000 |
| 30 | 14.95 | 16.71 | 0.6787 | 1.1786 | 0.0959 |
| 40 | 14.20 | 17.91 | 1.0778 | 1.5976 | 0.1300 |
| 50 | 13.10 | 19.43 | 1.4699 | 1.9120 | 0.1555 |
| 75 | 8.96 | 24.12 | 2.3460 | 2.3831 | 0.1939 |
| 100 | 3.10 | 29.53 | 3.0669 | 2.6146 | 0.2127 |
| 125 | −4.17 | 35.31 | 3.6651 | 2.7397 | 0.2229 |
| 150 | −12.62 | 41.30 | 4.1717 | 2.8135 | 0.2289 |
| 200 | −32.44 | 53.61 | 4.9933 | 2.8916 | 0.2352 |
| 250 | −55.41 | 66.16 | 5.6431 | 2.9295 | 0.2383 |
| 300 | −80.91 | 78.84 | 6.1792 | 2.9505 | 0.2400 |
| 350 | −108.54 | 91.58 | 6.6351 | 2.9634 | 0.2411 |
| 400 | −138.00 | 104.37 | 7.0314 | 2.9718 | 0.2418 |
| 450 | −169.07 | 117.18 | 7.3817 | 2.9776 | 0.2422 |
| 500 | −201.56 | 130.02 | 7.6957 | 2.9818 | 0.2426 |
| 600 | −270.29 | 155.74 | 8.2399 | 2.9872 | 0.2430 |
| 700 | −343.33 | 181.50 | 8.7006 | 2.9905 | 0.2433 |
| 800 | −420.07 | 207.28 | 9.1001 | 2.9927 | 0.2435 |
| 900 | −500.04 | 233.08 | 9.4527 | 2.9941 | 0.2436 |
| 1000 | −582.88 | 258.88 | 9.7682 | 2.9952 | 0.2437 |

#### Stiffness

The cell was strained by ±0.6% in each of the six Voigt directions, with shears as engineering strains, and its atoms were relaxed each time. x, y and z are the Cartesian axes in which the conventional cell's unit vectors are a = (−1.000, −0.002, 0.002), b = (−0.421, 0.907, 0.011), c = (−0.261, −0.004, −0.965). Stresses are in GPa, and positive in tension.

| Strain | xx | yy | zz | yz | xz | xy | Energy (meV/atom) | Largest shift (Å) |
| --- | --- | --- | --- | --- | --- | --- | --- | --- |
| +xx | 0.186 | 0.084 | 0.069 | −0.006 | −0.002 | 0.002 | 0.122 | 0.037 |
| −xx | −0.193 | −0.089 | −0.074 | 0.005 | 0.001 | −0.002 | 0.126 | 0.022 |
| +yy | 0.083 | 0.142 | 0.076 | −0.004 | 0.001 | 0.001 | 0.094 | 0.016 |
| −yy | −0.089 | −0.154 | −0.079 | 0.004 | −0.001 | −0.001 | 0.100 | 0.014 |
| +zz | 0.069 | 0.075 | 0.156 | −0.003 | −0.001 | 0.000 | 0.103 | 0.026 |
| −zz | −0.075 | −0.079 | −0.166 | 0.003 | 0.001 | 0.000 | 0.108 | 0.023 |
| +yz | −0.006 | −0.005 | −0.004 | 0.048 | −0.001 | −0.001 | 0.032 | 0.017 |
| −yz | 0.005 | 0.004 | 0.002 | −0.049 | 0.001 | 0.001 | 0.032 | 0.015 |
| +xz | −0.002 | 0.000 | −0.002 | −0.001 | 0.057 | 0.000 | 0.037 | 0.017 |
| −xz | 0.001 | −0.002 | 0.000 | 0.001 | −0.057 | 0.000 | 0.037 | 0.015 |
| +xy | 0.001 | −0.001 | −0.001 | −0.001 | 0.000 | 0.084 | 0.055 | 0.009 |
| −xy | −0.003 | −0.002 | −0.001 | 0.000 | 0.000 | −0.084 | 0.055 | 0.008 |

Each column of the stiffness is the difference between two such stresses over 0.012. So C₁₁ = (0.186 − (−0.193))/0.012 = 31.6 GPa. Making the matrix symmetric and giving it the relaxed structure's symmetry changes no entry by more than 0.1 GPa.

| C (GPa) | xx | yy | zz | yz | xz | xy |
| --- | --- | --- | --- | --- | --- | --- |
| xx | 31.6 | 14.4 | 12.0 | −0.9 | −0.2 | 0.3 |
| yy | 14.4 | 24.7 | 12.8 | −0.7 | 0.2 | 0.1 |
| zz | 12.0 | 12.8 | 26.8 | −0.5 | −0.1 | 0.0 |
| yz | −0.9 | −0.7 | −0.5 | 8.1 | −0.2 | −0.1 |
| xz | −0.2 | 0.2 | −0.1 | −0.2 | 9.5 | 0.0 |
| xy | 0.3 | 0.1 | 0.0 | −0.1 | 0.0 | 14.0 |

Its least eigenvalue is 8.0 GPa, so it resists every strain. Its inverse is the compliance S, and one over the sum of S's upper left nine entries is the static bulk modulus under even pressure, 17.7 GPa.

#### Grüneisen parameters

The force constants were calculated again in each of the twelve strained cells. A mode with eigenvector e and angular frequency ω then has γᵢ = −⟨e|∂D/∂εᵢ|e⟩/(2ω²) = −∂ln ω/∂εᵢ, where D is the dynamical matrix, and its volume parameter is the mean of γ along x, y and z. The optical modes at Γ are these. Modes within 0.005 THz share their mean. No separate long-range electric term is added to the phonons, so the splitting of longitudinal from transverse optical modes is missing at Γ and rough near it.

| Mode | THz | Mostly | γ xx | γ yy | γ zz | γ volume |
| --- | --- | --- | --- | --- | --- | --- |
| 4 | 0.39 | Hg 75% | 17.63 | 10.98 | 2.93 | 10.51 |
| 5 | 0.62 | Br 42% | 1.07 | 1.48 | 2.71 | 1.75 |
| 6 | 0.68 | Br 33% | 3.33 | 2.76 | 2.33 | 2.81 |
| 7 | 0.78 | Br 36% | 3.29 | 2.71 | 2.46 | 2.82 |
| 8 | 0.83 | Cs 39% | 1.38 | 0.99 | 2.23 | 1.53 |
| 9 | 0.91 | Cs 54% | 0.76 | 1.02 | 2.68 | 1.49 |
| 10 | 0.95 | Pb 44% | 0.74 | 0.02 | 0.42 | 0.39 |
| 11 | 0.99 | Br 35% | 1.73 | 2.23 | 1.72 | 1.89 |
| 12 | 1.03 | Cs 36% | 2.31 | 0.72 | 1.15 | 1.39 |
| 13 | 1.09 | Br 42% | 0.91 | 1.12 | 0.89 | 0.98 |
| 14 | 1.10 | Br 36% | 1.34 | 0.72 | 2.14 | 1.40 |
| 15 | 1.11 | Br 41% | 0.90 | 1.04 | 1.32 | 1.08 |
| 16 | 1.15 | Pb 31% | 1.51 | 1.11 | 1.53 | 1.38 |
| 17 | 1.18 | Br 43% | −0.19 | 1.14 | 1.16 | 0.70 |
| 18 | 1.19 | Cs 45% | 1.15 | 1.37 | 1.13 | 1.22 |
| 19 | 1.23 | Br 40% | 1.14 | 1.14 | 2.32 | 1.53 |
| 20 | 1.25 | Cs 41% | 0.91 | 1.03 | 1.26 | 1.07 |
| 21 | 1.27 | Br 49% | 0.61 | 0.76 | 1.56 | 0.98 |
| 22 | 1.31 | Br 47% | 1.39 | 2.23 | 1.76 | 1.79 |
| 23 | 1.32 | Br 41% | 1.13 | 2.09 | 1.97 | 1.73 |
| 24 | 1.35 | Br 40% | 1.21 | 1.60 | 2.68 | 1.83 |
| 25 | 1.37 | Br 50% | 1.70 | 1.52 | 2.23 | 1.81 |
| 26 | 1.39 | Br 42% | 1.29 | 1.71 | 1.51 | 1.50 |
| 27 | 1.42 | Cs 61% | 0.98 | 1.19 | 2.08 | 1.41 |
| 28 | 1.46 | Br 49% | 0.82 | 1.16 | 1.85 | 1.28 |
| 29 | 1.48 | Cs 61% | 1.52 | 2.22 | 2.95 | 2.23 |
| 30 | 1.50 | Br 42% | 1.07 | 1.35 | 1.92 | 1.45 |
| 31 | 1.52 | Cs 51% | 1.68 | 1.73 | 2.69 | 2.03 |
| 32 | 1.57 | Cs 61% | 1.15 | 2.11 | 1.86 | 1.71 |
| 33 | 1.58 | Cs 72% | 1.65 | 1.65 | 2.84 | 2.05 |
| 34 | 1.59 | Cs 58% | 1.40 | 1.74 | 1.76 | 1.63 |
| 35 | 1.61 | Cs 58% | 1.75 | 2.17 | 2.13 | 2.02 |
| 36 | 1.67 | Br 46% | 0.55 | 1.04 | 1.70 | 1.10 |
| 37 | 1.68 | Br 44% | 1.21 | 1.33 | 1.60 | 1.38 |
| 38 | 1.70 | Cs 50% | 1.43 | 1.43 | 1.61 | 1.49 |
| 39 | 1.72 | Cs 61% | 1.50 | 1.93 | 1.72 | 1.71 |
| 40 | 1.74 | Br 47% | 1.54 | 1.83 | 2.44 | 1.94 |
| 41 | 1.76 | Cs 53% | 1.34 | 1.79 | 1.81 | 1.64 |
| 42 | 1.78 | Br 54% | 1.97 | 2.27 | 1.72 | 1.98 |
| 43 | 1.84 | Br 65% | 2.07 | 1.78 | 2.04 | 1.97 |
| 44 | 1.86 | Br 62% | 2.07 | 1.70 | 1.44 | 1.74 |
| 45 | 1.90 | Br 59% | 2.32 | 1.97 | 2.09 | 2.12 |
| 46 | 1.96 | Br 49% | 2.25 | 2.14 | 1.73 | 2.04 |
| 47 | 1.99 | Br 65% | 1.71 | 2.05 | 1.78 | 1.85 |
| 48 | 2.01 | Cs 53% | 1.87 | 2.34 | 1.80 | 2.00 |
| 49 | 2.02 | Br 82% | 1.64 | 2.26 | 1.91 | 1.94 |
| 50 | 2.04 | Br 82% | 1.48 | 2.06 | 2.01 | 1.85 |
| 51 | 2.08 | Br 69% | 3.65 | 1.59 | 1.27 | 2.17 |
| 52 | 2.15 | Br 72% | 1.54 | 2.00 | 1.54 | 1.69 |
| 53 | 2.16 | Br 62% | 1.91 | 2.58 | 2.38 | 2.29 |
| 54 | 2.17 | Br 76% | 1.60 | 1.83 | 1.69 | 1.71 |
| 55 | 2.18 | Br 75% | 1.68 | 1.48 | 2.17 | 1.77 |
| 56 | 2.21 | Br 73% | 1.40 | 1.58 | 2.11 | 1.70 |
| 57 | 2.23 | Br 71% | 1.88 | 2.10 | 1.99 | 1.99 |
| 58 | 2.28 | Br 76% | 2.18 | 1.98 | 1.80 | 1.99 |
| 59 | 2.33 | Br 56% | 2.64 | 2.36 | 2.00 | 2.33 |
| 60 | 2.35 | Br 80% | 2.47 | 2.17 | 1.39 | 2.01 |
| 61 | 2.36 | Br 66% | 2.06 | 2.19 | 2.16 | 2.14 |
| 62 | 2.42 | Br 75% | 2.09 | 2.26 | 1.58 | 1.97 |
| 63 | 2.45 | Br 75% | 2.00 | 2.02 | 1.41 | 1.81 |
| 64 | 2.46 | Br 87% | 2.00 | 2.02 | 1.41 | 1.81 |
| 65 | 2.48 | Br 71% | 2.00 | 2.11 | 1.59 | 1.90 |
| 66 | 2.50 | Br 70% | 1.98 | 2.18 | 1.79 | 1.98 |
| 67 | 2.56 | Br 83% | 1.92 | 1.77 | 1.64 | 1.78 |
| 68 | 2.56 | Br 77% | 1.92 | 1.77 | 1.64 | 1.78 |
| 69 | 2.58 | Br 75% | 2.66 | 2.11 | 1.83 | 2.20 |
| 70 | 2.61 | Br 72% | 1.74 | 1.52 | 2.11 | 1.79 |
| 71 | 2.64 | Br 73% | 1.82 | 1.86 | 1.74 | 1.81 |
| 72 | 2.65 | Br 74% | 1.68 | 1.95 | 1.78 | 1.81 |
| 73 | 2.67 | Br 70% | 2.06 | 2.35 | 1.66 | 2.02 |
| 74 | 2.67 | Br 73% | 2.06 | 2.35 | 1.66 | 2.02 |
| 75 | 2.70 | Br 69% | 1.94 | 2.01 | 1.77 | 1.91 |
| 76 | 2.73 | Br 81% | 1.61 | 1.59 | 1.46 | 1.55 |
| 77 | 2.74 | Br 80% | 2.01 | 1.94 | 1.34 | 1.76 |
| 78 | 2.81 | Br 79% | 1.60 | 1.61 | 1.69 | 1.63 |
| 79 | 2.82 | Br 73% | 2.05 | 2.01 | 1.66 | 1.90 |
| 80 | 2.84 | Br 79% | 0.80 | 1.20 | 1.21 | 1.07 |
| 81 | 2.89 | Br 78% | 1.09 | 1.23 | 1.16 | 1.16 |
| 82 | 2.89 | Br 76% | 1.09 | 1.23 | 1.16 | 1.16 |
| 83 | 2.92 | Br 85% | 1.81 | 1.52 | 0.94 | 1.42 |
| 84 | 2.93 | Br 92% | 2.59 | 1.35 | 0.78 | 1.57 |
| 85 | 2.95 | Br 88% | 1.68 | 0.94 | 1.31 | 1.31 |
| 86 | 3.01 | Br 82% | 1.84 | 1.32 | 1.35 | 1.50 |
| 87 | 3.04 | Br 91% | 1.43 | 1.35 | 0.53 | 1.10 |
| 88 | 3.06 | Br 97% | 1.58 | 1.35 | 0.75 | 1.22 |
| 89 | 3.13 | Br 89% | 1.21 | 1.37 | 0.64 | 1.07 |
| 90 | 3.16 | Br 94% | 1.54 | 1.02 | 1.40 | 1.32 |
| 91 | 3.18 | Br 92% | 2.03 | 1.20 | 1.46 | 1.56 |
| 92 | 3.22 | Br 93% | 0.71 | 0.83 | 1.13 | 0.89 |
| 93 | 3.24 | Br 81% | 0.99 | 0.70 | 1.10 | 0.93 |
| 94 | 3.34 | Br 96% | 0.88 | 0.88 | 1.06 | 0.94 |
| 95 | 3.37 | Br 78% | 0.89 | 1.18 | 0.88 | 0.98 |
| 96 | 3.45 | Br 90% | 0.94 | 0.92 | 0.69 | 0.85 |
| 97 | 3.56 | Br 82% | 1.58 | 1.03 | 0.83 | 1.15 |
| 98 | 3.60 | Br 83% | 1.68 | 1.02 | 0.80 | 1.17 |
| 99 | 3.66 | Br 78% | 1.46 | 0.78 | 0.74 | 0.99 |
| 100 | 3.70 | Br 95% | 0.99 | 0.85 | 0.88 | 0.91 |
| 101 | 3.73 | Br 94% | 1.06 | 1.06 | 0.83 | 0.98 |
| 102 | 3.84 | Br 95% | 0.60 | 0.61 | 0.68 | 0.63 |
| 103 | 3.87 | Br 96% | 0.79 | 0.65 | 0.77 | 0.73 |
| 104 | 4.00 | Br 87% | 0.33 | 0.29 | 1.02 | 0.54 |
| 105 | 4.06 | Br 90% | 0.87 | 0.60 | 0.96 | 0.81 |
| 106 | 4.20 | Sr 52% | 2.10 | 1.15 | 0.73 | 1.33 |
| 107 | 4.26 | Br 52% | 1.85 | 1.08 | −0.11 | 0.94 |
| 108 | 4.34 | Br 70% | 1.00 | 0.76 | 1.02 | 0.93 |
| 109 | 4.39 | Mn 42% | 2.13 | 0.92 | 0.43 | 1.16 |
| 110 | 4.41 | Mn 51% | 2.55 | 1.16 | 0.40 | 1.37 |
| 111 | 4.47 | Sr 55% | 1.72 | 1.46 | 0.45 | 1.21 |
| 112 | 4.53 | Mn 55% | 2.09 | 0.52 | 0.54 | 1.05 |
| 113 | 4.59 | Br 93% | −1.39 | −0.36 | 0.29 | −0.49 |
| 114 | 4.82 | Sr 53% | 1.84 | 0.60 | 0.51 | 0.98 |
| 115 | 4.90 | Sr 49% | 0.50 | 0.56 | 0.80 | 0.62 |
| 116 | 5.02 | Sr 67% | 1.65 | 0.98 | 0.50 | 1.05 |
| 117 | 5.20 | Sr 53% | 0.31 | 0.47 | 1.13 | 0.64 |
| 118 | 5.74 | Mn 63% | −0.97 | −0.03 | 0.90 | −0.03 |
| 119 | 5.90 | Br 59% | −2.19 | −0.91 | 0.63 | −0.82 |
| 120 | 6.06 | Mn 60% | −0.99 | −0.14 | 0.90 | −0.08 |

Over the whole mesh, with the branches numbered by frequency at each wave vector:

| Branch | Range (THz) | Mean γ | Its standard deviation | Heat capacity at 300 K (k) | Mostly |
| --- | --- | --- | --- | --- | --- |
| 1 | 0.10 to 0.71 | 3.18 | 2.52 | 0.987 | Br 35% |
| 2 | 0.13 to 0.74 | 2.34 | 1.19 | 0.999 | Br 35% |
| 3 | 0.22 to 0.77 | 2.69 | 1.48 | 0.999 | Br 34% |
| 4 | 0.40 to 0.80 | 2.39 | 1.44 | 0.999 | Br 37% |
| 5 | 0.49 to 0.84 | 1.89 | 0.69 | 0.999 | Br 38% |
| 6 | 0.58 to 0.87 | 1.83 | 0.53 | 0.999 | Br 39% |
| 7 | 0.73 to 0.90 | 1.73 | 0.62 | 0.999 | Br 39% |
| 8 | 0.80 to 0.94 | 1.53 | 0.42 | 0.998 | Br 39% |
| 9 | 0.87 to 0.97 | 1.36 | 0.37 | 0.998 | Br 39% |
| 10 | 0.91 to 1.00 | 1.25 | 0.31 | 0.998 | Br 41% |
| 11 | 0.95 to 1.03 | 1.28 | 0.27 | 0.998 | Br 40% |
| 12 | 0.99 to 1.07 | 1.26 | 0.25 | 0.998 | Br 39% |
| 13 | 1.01 to 1.09 | 1.17 | 0.26 | 0.998 | Br 40% |
| 14 | 1.04 to 1.11 | 1.16 | 0.25 | 0.998 | Br 40% |
| 15 | 1.07 to 1.14 | 1.13 | 0.21 | 0.997 | Br 40% |
| 16 | 1.11 to 1.16 | 1.22 | 0.25 | 0.997 | Br 39% |
| 17 | 1.13 to 1.19 | 1.24 | 0.24 | 0.997 | Cs 39% |
| 18 | 1.16 to 1.23 | 1.28 | 0.22 | 0.997 | Cs 42% |
| 19 | 1.19 to 1.24 | 1.35 | 0.21 | 0.997 | Cs 43% |
| 20 | 1.20 to 1.27 | 1.38 | 0.19 | 0.997 | Cs 43% |
| 21 | 1.23 to 1.30 | 1.40 | 0.22 | 0.997 | Cs 44% |
| 22 | 1.26 to 1.32 | 1.38 | 0.22 | 0.996 | Cs 43% |
| 23 | 1.29 to 1.35 | 1.42 | 0.19 | 0.996 | Cs 44% |
| 24 | 1.31 to 1.37 | 1.44 | 0.21 | 0.996 | Cs 43% |
| 25 | 1.34 to 1.40 | 1.47 | 0.20 | 0.996 | Cs 43% |
| 26 | 1.36 to 1.42 | 1.46 | 0.20 | 0.996 | Cs 41% |
| 27 | 1.38 to 1.46 | 1.49 | 0.21 | 0.996 | Cs 41% |
| 28 | 1.40 to 1.48 | 1.52 | 0.19 | 0.996 | Br 40% |
| 29 | 1.42 to 1.52 | 1.54 | 0.24 | 0.995 | Br 41% |
| 30 | 1.46 to 1.54 | 1.54 | 0.22 | 0.995 | Cs 42% |
| 31 | 1.49 to 1.57 | 1.55 | 0.21 | 0.995 | Cs 41% |
| 32 | 1.52 to 1.60 | 1.63 | 0.19 | 0.995 | Cs 46% |
| 33 | 1.55 to 1.63 | 1.67 | 0.20 | 0.995 | Cs 46% |
| 34 | 1.57 to 1.66 | 1.69 | 0.18 | 0.994 | Cs 45% |
| 35 | 1.60 to 1.68 | 1.76 | 0.22 | 0.994 | Cs 45% |
| 36 | 1.63 to 1.71 | 1.78 | 0.24 | 0.994 | Cs 46% |
| 37 | 1.65 to 1.74 | 1.79 | 0.22 | 0.994 | Br 45% |
| 38 | 1.67 to 1.77 | 1.84 | 0.18 | 0.994 | Br 48% |
| 39 | 1.72 to 1.80 | 1.89 | 0.19 | 0.993 | Br 49% |
| 40 | 1.74 to 1.82 | 1.77 | 0.23 | 0.993 | Br 49% |
| 41 | 1.77 to 1.85 | 1.87 | 0.19 | 0.993 | Br 50% |
| 42 | 1.79 to 1.88 | 1.83 | 0.19 | 0.993 | Br 50% |
| 43 | 1.84 to 1.91 | 1.81 | 0.17 | 0.993 | Br 53% |
| 44 | 1.86 to 1.93 | 1.86 | 0.18 | 0.992 | Br 55% |
| 45 | 1.89 to 1.96 | 1.91 | 0.18 | 0.992 | Br 55% |
| 46 | 1.93 to 1.99 | 1.93 | 0.17 | 0.992 | Br 57% |
| 47 | 1.95 to 2.02 | 1.96 | 0.15 | 0.992 | Br 57% |
| 48 | 1.97 to 2.04 | 1.95 | 0.16 | 0.991 | Br 58% |
| 49 | 1.99 to 2.07 | 1.91 | 0.16 | 0.991 | Br 60% |
| 50 | 2.01 to 2.10 | 1.89 | 0.14 | 0.991 | Br 61% |
| 51 | 2.04 to 2.14 | 1.97 | 0.13 | 0.991 | Br 62% |
| 52 | 2.05 to 2.15 | 1.91 | 0.11 | 0.991 | Br 63% |
| 53 | 2.09 to 2.18 | 1.93 | 0.14 | 0.990 | Br 64% |
| 54 | 2.12 to 2.20 | 1.95 | 0.13 | 0.990 | Br 67% |
| 55 | 2.15 to 2.23 | 1.94 | 0.12 | 0.990 | Br 68% |
| 56 | 2.19 to 2.25 | 1.97 | 0.18 | 0.990 | Br 69% |
| 57 | 2.23 to 2.28 | 1.95 | 0.13 | 0.989 | Br 71% |
| 58 | 2.26 to 2.31 | 1.90 | 0.16 | 0.989 | Br 70% |
| 59 | 2.29 to 2.34 | 1.90 | 0.17 | 0.989 | Br 70% |
| 60 | 2.32 to 2.37 | 1.95 | 0.14 | 0.988 | Br 72% |
| 61 | 2.34 to 2.39 | 1.82 | 0.15 | 0.988 | Br 74% |
| 62 | 2.36 to 2.43 | 1.82 | 0.15 | 0.988 | Br 74% |
| 63 | 2.38 to 2.46 | 1.72 | 0.16 | 0.988 | Br 74% |
| 64 | 2.41 to 2.47 | 1.73 | 0.13 | 0.987 | Br 75% |
| 65 | 2.43 to 2.52 | 1.81 | 0.12 | 0.987 | Br 76% |
| 66 | 2.45 to 2.53 | 1.87 | 0.13 | 0.987 | Br 75% |
| 67 | 2.47 to 2.57 | 1.84 | 0.12 | 0.986 | Br 76% |
| 68 | 2.50 to 2.59 | 1.84 | 0.13 | 0.986 | Br 76% |
| 69 | 2.51 to 2.62 | 1.78 | 0.13 | 0.986 | Br 77% |
| 70 | 2.56 to 2.64 | 1.73 | 0.11 | 0.986 | Br 78% |
| 71 | 2.59 to 2.66 | 1.74 | 0.15 | 0.985 | Br 79% |
| 72 | 2.63 to 2.68 | 1.77 | 0.15 | 0.985 | Br 75% |
| 73 | 2.66 to 2.71 | 1.84 | 0.16 | 0.985 | Br 75% |
| 74 | 2.67 to 2.73 | 1.88 | 0.19 | 0.985 | Br 75% |
| 75 | 2.70 to 2.75 | 1.90 | 0.18 | 0.984 | Br 75% |
| 76 | 2.73 to 2.78 | 1.81 | 0.15 | 0.984 | Br 76% |
| 77 | 2.75 to 2.81 | 1.72 | 0.14 | 0.984 | Br 77% |
| 78 | 2.79 to 2.82 | 1.67 | 0.11 | 0.983 | Br 77% |
| 79 | 2.82 to 2.84 | 1.63 | 0.12 | 0.983 | Br 78% |
| 80 | 2.84 to 2.87 | 1.58 | 0.20 | 0.983 | Br 78% |
| 81 | 2.86 to 2.89 | 1.43 | 0.15 | 0.983 | Br 80% |
| 82 | 2.88 to 2.93 | 1.50 | 0.14 | 0.982 | Br 80% |
| 83 | 2.90 to 2.95 | 1.45 | 0.12 | 0.982 | Br 82% |
| 84 | 2.93 to 3.01 | 1.37 | 0.15 | 0.981 | Br 86% |
| 85 | 2.96 to 3.06 | 1.30 | 0.08 | 0.981 | Br 85% |
| 86 | 3.01 to 3.12 | 1.24 | 0.13 | 0.980 | Br 88% |
| 87 | 3.04 to 3.15 | 1.14 | 0.12 | 0.980 | Br 92% |
| 88 | 3.07 to 3.19 | 1.24 | 0.09 | 0.979 | Br 92% |
| 89 | 3.12 to 3.22 | 1.18 | 0.12 | 0.979 | Br 90% |
| 90 | 3.15 to 3.26 | 1.22 | 0.12 | 0.978 | Br 92% |
| 91 | 3.17 to 3.35 | 1.18 | 0.15 | 0.978 | Br 89% |
| 92 | 3.22 to 3.37 | 1.10 | 0.13 | 0.977 | Br 89% |
| 93 | 3.24 to 3.39 | 0.95 | 0.15 | 0.977 | Br 87% |
| 94 | 3.35 to 3.42 | 0.96 | 0.11 | 0.976 | Br 90% |
| 95 | 3.37 to 3.47 | 1.01 | 0.08 | 0.975 | Br 83% |
| 96 | 3.44 to 3.52 | 0.95 | 0.09 | 0.975 | Br 86% |
| 97 | 3.49 to 3.59 | 1.04 | 0.08 | 0.974 | Br 80% |
| 98 | 3.57 to 3.66 | 1.08 | 0.06 | 0.973 | Br 83% |
| 99 | 3.63 to 3.68 | 0.95 | 0.04 | 0.972 | Br 89% |
| 100 | 3.67 to 3.72 | 0.91 | 0.05 | 0.971 | Br 93% |
| 101 | 3.70 to 3.76 | 1.01 | 0.04 | 0.971 | Br 93% |
| 102 | 3.83 to 3.89 | 0.70 | 0.08 | 0.969 | Br 92% |
| 103 | 3.86 to 3.91 | 0.73 | 0.04 | 0.968 | Br 93% |
| 104 | 3.98 to 4.00 | 0.80 | 0.12 | 0.967 | Br 85% |
| 105 | 4.04 to 4.08 | 0.63 | 0.10 | 0.966 | Br 88% |
| 106 | 4.13 to 4.23 | 1.21 | 0.11 | 0.963 | Br 47% |
| 107 | 4.19 to 4.31 | 1.12 | 0.09 | 0.962 | Br 51% |
| 108 | 4.23 to 4.37 | 1.08 | 0.07 | 0.961 | Br 53% |
| 109 | 4.31 to 4.42 | 1.22 | 0.08 | 0.960 | Br 44% |
| 110 | 4.41 to 4.57 | 1.16 | 0.12 | 0.958 | Br 45% |
| 111 | 4.48 to 4.61 | 0.30 | 0.66 | 0.957 | Br 67% |
| 112 | 4.53 to 4.70 | 0.57 | 0.46 | 0.956 | Br 54% |
| 113 | 4.59 to 4.80 | 0.70 | 0.43 | 0.955 | Br 49% |
| 114 | 4.74 to 4.90 | 0.83 | 0.12 | 0.951 | Sr 50% |
| 115 | 4.90 to 5.04 | 0.84 | 0.11 | 0.949 | Sr 51% |
| 116 | 5.01 to 5.13 | 0.90 | 0.11 | 0.947 | Sr 56% |
| 117 | 5.18 to 5.29 | 0.74 | 0.05 | 0.944 | Sr 49% |
| 118 | 5.74 to 5.82 | −0.04 | 0.02 | 0.932 | Mn 61% |
| 119 | 5.89 to 5.90 | −0.89 | 0.04 | 0.929 | Br 60% |
| 120 | 5.93 to 6.05 | −0.04 | 0.04 | 0.927 | Mn 64% |

#### Expansion to first order

Warming at a fixed cell builds up a thermal pressure, positive in compression, whose slope with temperature is Σ c·γᵢ/V over the modes, where c is a mode's heat capacity. Letting the cell yield turns that into α = S·Σ c·γ/V. At 300 K, Cv = 2.9505 k per atom and V = 34.907 Å³ per atom, so Cv/V = 1.1670 MPa/K.

| Direction | γ, weighted by heat capacity | Thermal pressure's slope (MPa/K) | α (10⁻⁶/K) |
| --- | --- | --- | --- |
| xx | 1.493 | 1.742 | 26.02 |
| yy | 1.451 | 1.693 | 35.40 |
| zz | 1.459 | 1.703 | 35.11 |
| yz | 0.007 | 0.008 | 9.37 |
| xz | 0.007 | 0.009 | 1.42 |
| xy | 0.019 | 0.022 | 0.88 |

The first three add up to a volume coefficient of 96.5×10⁻⁶/K, and the shears are engineering strains. The tensor's principal values are 26.0, 30.6, 40.0×10⁻⁶/K. Zero-point motion alone swells the static cell by 0.51% in volume. The heat capacity at constant pressure adds T·V·α·C·α, which is 0.1253 k per atom at 300 K.

| T (K) | γ = αBV/Cv | α along a (10⁻⁶/K) | along b | along c | α volume | Volume over the static one (%) | Cp (J/(K mol of atoms)) |
| --- | --- | --- | --- | --- | --- | --- | --- |
| 30 | 1.673 | 10.28 | 14.92 | 17.24 | 44.05 | 0.561 | 9.821 |
| 40 | 1.633 | 14.14 | 20.11 | 22.10 | 58.25 | 0.612 | 13.334 |
| 50 | 1.597 | 17.12 | 23.72 | 25.35 | 68.21 | 0.676 | 15.984 |
| 75 | 1.539 | 21.44 | 28.59 | 29.81 | 81.92 | 0.866 | 20.002 |
| 100 | 1.509 | 23.42 | 30.71 | 31.89 | 88.13 | 1.079 | 22.028 |
| 125 | 1.493 | 24.43 | 31.79 | 33.01 | 91.34 | 1.304 | 23.168 |
| 150 | 1.483 | 25.00 | 32.40 | 33.66 | 93.19 | 1.535 | 23.879 |
| 200 | 1.473 | 25.59 | 33.03 | 34.36 | 95.10 | 2.006 | 24.716 |
| 250 | 1.468 | 25.87 | 33.32 | 34.69 | 96.02 | 2.484 | 25.216 |
| 300 | 1.465 | 26.02 | 33.49 | 34.88 | 96.52 | 2.966 | 25.573 |
| 350 | 1.463 | 26.11 | 33.58 | 34.99 | 96.83 | 3.449 | 25.862 |
| 400 | 1.462 | 26.17 | 33.65 | 35.07 | 97.03 | 3.934 | 26.112 |
| 450 | 1.461 | 26.21 | 33.69 | 35.12 | 97.17 | 4.420 | 26.340 |
| 500 | 1.461 | 26.24 | 33.72 | 35.16 | 97.26 | 4.906 | 26.554 |

Under 30 K the mesh is too coarse for the few modes that count. By 600 K the strain from warming has passed 1.7% in the mean or 3% in one direction, and a theory of first order gives no value.

#### The quasi-harmonic approximation over volume

At each of these volumes the cell's shape and the atoms were relaxed in the static potential, and the phonons were calculated again. Energies are in meV per atom, the static one being measured from the static minimum.

| Change (%) | Volume (Å³/atom) | Static energy | Static pressure (GPa) | Lowest mode (THz) | Mean (THz) | Phonons' free energy at 0 K | 300 K | 600 K | 900 K | In the fit |
| --- | --- | --- | --- | --- | --- | --- | --- | --- | --- | --- |
| −3.5 | 33.685 | 2.60 | 0.712 | 0.11 | 2.622 | 16.26 | −76.91 | −262.38 | −488.20 | yes |
| −2.0 | 34.209 | 0.81 | 0.384 | 0.10 | 2.570 | 15.94 | −78.64 | −265.80 | −493.33 | yes |
| −1.0 | 34.558 | 0.20 | 0.185 | 0.10 | 2.536 | 15.73 | −79.78 | −268.06 | −496.69 | yes |
| 0.0 | 34.907 | 0.00 | 0.000 | 0.10 | 2.504 | 15.53 | −80.91 | −270.29 | −500.03 | yes |
| 1.0 | 35.256 | 0.19 | −0.170 | 0.09 | 2.473 | 15.34 | −82.05 | −272.55 | −503.42 | yes |
| 2.0 | 35.605 | 0.73 | −0.326 | 0.09 | 2.444 | 15.16 | −83.12 | −274.68 | −506.61 | yes |
| 3.5 | 36.129 | 2.15 | −0.538 | 0.09 | 2.401 | 14.90 | −84.71 | −277.83 | −511.33 | yes |
| 5.0 | 36.652 | 4.22 | −0.726 | 0.08 | 2.361 | 14.65 | −86.31 | −281.01 | −516.09 | yes |
| 7.0 | 37.351 | 7.87 | −0.944 | 0.07 | 2.310 | 14.33 | −88.40 | −285.16 | −522.30 | yes |
| 9.5 | 38.223 | 13.64 | −1.167 | 0.06 | 2.252 | 13.97 | −90.93 | −290.16 | −529.79 | yes |

The static energy is fitted by a third-order Birch–Murnaghan curve, which gives the calculated pressures within 0.01 GPa, and the phonons' free energy by a parabola, which misses it at 300 K by at most 0.033 meV per atom. Their sum F is least at the equilibrium volume. There B = V·∂²F/∂V², α = (∂s/∂V)/B with s the entropy, and Cp = Cv + T·V·B·α².

| T (K) | Volume (Å³/atom) | B (GPa) | α volume (10⁻⁶/K) | The same to first order | Cp (J/(K mol of atoms)) |
| --- | --- | --- | --- | --- | --- |
| 0 | 35.0865 | 17.3 | 0.0 | 0.0 | 0.000 |
| 50 | 35.1443 | 17.1 | 68.4 | 68.2 | 16.084 |
| 75 | 35.2112 | 16.9 | 83.1 | 81.9 | 20.082 |
| 100 | 35.2884 | 16.7 | 90.4 | 88.1 | 22.095 |
| 125 | 35.3701 | 16.4 | 94.8 | 91.3 | 23.228 |
| 150 | 35.4563 | 16.2 | 97.8 | 93.2 | 23.937 |
| 200 | 35.6333 | 15.7 | 102.2 | 95.1 | 24.783 |
| 250 | 35.8193 | 15.2 | 105.7 | 96.0 | 25.305 |
| 300 | 36.0122 | 14.8 | 108.9 | 96.5 | 25.696 |
| 350 | 36.2119 | 14.3 | 112.1 | 96.8 | 26.030 |
| 400 | 36.4183 | 13.8 | 115.3 | 97.0 | 26.339 |
| 450 | 36.6316 | 13.4 | 118.6 | 97.2 | 26.638 |
| 500 | 36.8528 | 12.9 | 122.1 | 97.3 | 26.937 |
| 600 | 37.3191 | 12.0 | 129.6 | none | 27.555 |
| 700 | 37.8217 | 11.0 | 137.9 | none | 28.221 |

By 800 K the least free energy has left the volumes in the fit, and no value is given.

#### Error bars

The first-order calculation was repeated with a supercell of 120 atoms, a mesh of 8×6×4 and strains of ±1.0%. Its lowest mode is 0.10 THz. At 300 K the two runs give the following.

| Run | α along a (10⁻⁶/K) | along b | along c | α volume | γ = αBV/Cv | Static B (GPa) | Cp (J/(K mol of atoms)) | Entropy (J/(K mol of atoms)) |
| --- | --- | --- | --- | --- | --- | --- | --- | --- |
| Main | 26.02 | 33.49 | 34.88 | 96.52 | 1.46 | 17.71 | 25.57 | 51.38 |
| Repeated | 25.52 | 33.36 | 35.46 | 98.49 | 1.50 | 17.72 | 25.62 | 51.47 |

The fit over volume was repeated without an outer volume.

| Fit | B (GPa) | α volume (10⁻⁶/K) |
| --- | --- | --- |
| All volumes | 14.77 | 108.89 |
| Without the smallest | 14.75 | 109.02 |
| Without the largest | 14.79 | 108.70 |

| Value | Source | Arithmetic | Change |
| --- | --- | --- | --- |
| Volume expansion, first order (10⁻⁶/K) | supercell, mesh and strain | 98.49 − 96.52 | 1.97 |
| Volume expansion, first order (10⁻⁶/K) | the two theories | 108.89 − 96.52 | 12.37 |
| Volume expansion, quasi-harmonic over volume (10⁻⁶/K) | the two theories | 96.52 − 108.89 | −12.37 |
| Volume expansion, quasi-harmonic over volume (10⁻⁶/K) | the fit's range | 108.70 − 108.89 | −0.19 |
| Grüneisen parameter, αBV/Cv | supercell, mesh and strain | 1.50 − 1.46 | 0.04 |
| Grüneisen parameter, αBV/Cv | the two theories | 12.37 × 0.0152, which is BV/Cv in 10⁶ K | 0.19 |
| Cp (J/(K mol of atoms)) | supercell, mesh and strain | 25.62 − 25.57 | 0.05 |
| Cp (J/(K mol of atoms)) | the expansion's bar | 2 × 12.53/96.52 × 1.04, which is Cp − Cv | 0.27 |
| Vibrational entropy (J/(K mol of atoms)) | supercell, mesh and strain | 51.47 − 51.38 | 0.09 |
| Static bulk modulus (GPa) | supercell, mesh and strain | 17.72 − 17.71 | 0.01 |
| Bulk modulus, quasi-harmonic over volume (GPa) | the fit's range | 14.75 − 14.77 | −0.02 |

A value's bar is the root of the sum of the squares of its changes, and at least one in the last place that is printed.

### The polymorph's values

| At 300 K | Value | Error bar | The bar covers | Spread among orderings |
| --- | --- | --- | --- | --- |
| Volume expansion, first order (10⁻⁶/K) | 97.3 | ±15.7 | supercell, mesh and strain (for some orderings); the two theories | 2.7 |
| Volume expansion, quasi-harmonic over volume (10⁻⁶/K) | 113.0 | ±16.7 | the two theories; the fit's range | 2.8 |
| Grüneisen parameter, αBV/Cv | 1.47 | ±0.24 | supercell, mesh and strain (for some orderings); the two theories | 0.04 |
| Cp (J/(K mol of atoms)) | 25.59 | ±0.34 | supercell, mesh and strain (for some orderings); the expansion's bar | 0.06 |
| Vibrational entropy (J/(K mol of atoms)) | 51.37 | not calculated | nothing | 0.11 |
| Static bulk modulus (GPa) | 17.6 | not calculated | nothing | 0.1 |
| Bulk modulus, quasi-harmonic over volume (GPa) | 14.4 | ±0.2 | the fit's range | 0.2 |
| Cp (J/(g K)) | 0.250 | ±0.003 | supercell, mesh and strain (for some orderings); the expansion's bar | 0.001 |
| Debye temperature of the hot limit, from the mean square frequency (K) | 173 | not calculated | nothing | 0 |

The linear expansion of ordering F3-199 at 300 K, to first order and in 10⁻⁶/K, is:

| Run | Along a | Along b | Along c | Least principal value | Middle | Greatest |
| --- | --- | --- | --- | --- | --- | --- |
| Main | 22.3 | 34.4 | 35.9 | 22.3 | 33.8 | 39.5 |
| Repeated with other settings | 23.3 | 33.4 | 36.3 | 23.2 | 33.2 | 39.0 |

As a test, six supercells were drawn from the harmonic phonons' own distribution of displacements, with zero-point motion. This is the rms force that the harmonic constants miss in them, as a share of the whole, at the first of 100, 300 and 600 K where it passes 40%. A large share need not shift an element's mean frequency much.

| T (K) | All atoms of ordering F3-199 | Pb | Sr | Br | Mn | Hg | Cs |
| --- | --- | --- | --- | --- | --- | --- | --- |
| 300 | 41% | 32% | 33% | 40% | 50% | 65% | 37% |

| T (K) | All atoms of ordering F3-105 | Mn | Br | Sr | Cs | Hg | Pb |
| --- | --- | --- | --- | --- | --- | --- | --- |
| 100 | 29% | 33% | 28% | 20% | 22% | 52% | 23% |
| 300 | 52% | 41% | 51% | 28% | 33% | 84% | 31% |

| T (K) | All atoms of ordering F3-21 | Pb | Br | Sr | Cs | Hg | Mn |
| --- | --- | --- | --- | --- | --- | --- | --- |
| 100 | 27% | 28% | 26% | 19% | 23% | 53% | 29% |
| 300 | 54% | 40% | 52% | 27% | 41% | 87% | 60% |

Each error bar is the weighted mean of the orderings' own. No bar covers anharmonicity beyond the quasi-harmonic level or the functional's error. A repeat of ordering F3-105 in a supercell of 120 atoms had atoms that moved by 0.16 Å under one sign of the xx strain and 0.04 Å under the other, and so fell into another minimum, so it gives no value, and the results are sensitive to those settings. The potential has no spins, so magnetic order, its heat capacity and its coupling to the lattice are left out. In ordering F3-199 41% of the rms force at 300 K isn't harmonic, so its values at that temperature and above are rough. In ordering F3-105 52% of the rms force at 300 K isn't harmonic, so its values at that temperature and above are rough. For Hg in ordering F3-105 52% of the rms force isn't harmonic at 100 K, so that element's motion is rough from there. In ordering F3-21 54% of the rms force at 300 K isn't harmonic, so its values at that temperature and above are rough. For Hg in ordering F3-21 53% of the rms force isn't harmonic at 100 K, so that element's motion is rough from there. No separate long-range electric term is added to the phonons, so the splitting of longitudinal from transverse optical modes is missing at Γ and rough near it. Values above room temperature assume that the phase survives.

## Thermal conductivity of the lattice of polymorph F3

The phonons here are calculated in the learned interatomic potential that was used for the structure search.

Phonons carry heat in two ways. Each mode travels as a particle until it is scattered, which gives κ = Σ c·v·v·τ/V from its heat capacity c, group velocity v and lifetime τ. Where branches lie closer together than their widths, heat also passes between them like a wave. That second part, the coherence, comes from the terms of the Green–Kubo formula that join two different branches at one wave vector, each weighted by a Lorentzian of their difference in frequency with the sum of their widths. It is negligible in simple crystals, but its share grows with temperature, and it can dominate in large or soft cells. Both need the modes' widths, and so the cubic part of the energy.

Polymorph F3 is an ensemble of orderings. The values are for ordering F3-199 (P1, 40 atoms), ordering F3-105 (P1, 40 atoms) and ordering F3-21 (P1, 40 atoms), which stand for 58%, 23% and 14% of its weight at 300 K, each for itself and for any uncalculated orderings that are assigned to it. Its values are their averages with those weights, scaled to add up to one, at every temperature, and a spread is their weighted standard deviation. Each is a periodic ordering, so disorder within a crystal isn't included.

### Ordering F3-199

The structure (40 atoms in the primitive cell) is at rest in the potential, and its harmonic constants come from a supercell of 200 atoms.

#### How anharmonic it is

Six supercells were drawn at each temperature from the harmonic phonons' own distribution of displacements, with zero-point motion and without modes under 0.3 THz. The measure is the rms of the force that the harmonic constants miss, over the rms of the whole force. Perturbation theory is taken here to be rough where that passes 0.4.

| T (K) | All atoms | Pb | Sr | Br | Mn | Hg | Cs |
| --- | --- | --- | --- | --- | --- | --- | --- |
| 100 | 0.236 | 0.239 | 0.182 | 0.230 | 0.296 | 0.355 | 0.207 |
| 300 | 0.413 | 0.319 | 0.327 | 0.397 | 0.495 | 0.651 | 0.367 |
| 600 | 0.608 | 0.425 | 0.419 | 0.597 | 0.595 | 0.877 | 0.526 |

#### Third-order force constants

Each atom of the primitive cell was moved by ±0.03 Å along each axis, together with each atom within 6.87 Å of it, in a supercell of 120 atoms. That took 54,360 supercells. From the force F on a third atom, Φ = −[F(+,+) − F(+,−) − F(−,+) + F(−,−)]/(4h²), where h is the step. The constants were kept for the 28,072 ordered sets of three atoms, the first in the primitive cell, that all lie within that range of one another. They should not depend on the order of the three, and averaging over the orders changed them by 1.53%. They should also sum to zero over any one atom, since moving the whole crystal costs nothing. The cut-off breaks that rule slightly, and restoring it changed them by 1.39%.

#### Widths

A mode decays into two others, or merges with one, at a rate given by the golden rule, and its width is that rate over 2π. The sum runs over a mesh of 126 wave vectors, of which 64 are distinct, with tetrahedra for the conservation of energy. Natural isotopes add a width that doesn't depend on temperature. Widths here are full widths in THz, and a lifetime is τ = 1/(2π × width). These are the optical modes at Γ. The rule fails for a mode that is wider than its frequency, and overstates the isotopes' width in a flat branch. No separate long-range electric term is added to the phonons, so the splitting of longitudinal from transverse optical modes is missing at Γ and rough near it.

| Mode | THz | Width at 100 K | 300 K | 600 K | From isotopes | Lifetime at 300 K (ps) |
| --- | --- | --- | --- | --- | --- | --- |
| 4 | 0.61 | 0.0113 | 0.0361 | 0.0727 | 0.0000 | 4.40 |
| 5 | 0.69 | 0.0113 | 0.0362 | 0.0729 | 0.0000 | 4.39 |
| 6 | 0.79 | 0.0234 | 0.0747 | 0.1503 | 0.0001 | 2.13 |
| 7 | 0.83 | 0.0209 | 0.0666 | 0.1339 | 0.0000 | 2.39 |
| 8 | 0.88 | 0.0272 | 0.0867 | 0.1745 | 0.0001 | 1.83 |
| 9 | 0.96 | 0.0144 | 0.0463 | 0.0932 | 0.0000 | 3.44 |
| 10 | 0.99 | 0.0135 | 0.0434 | 0.0873 | 0.0000 | 3.67 |
| 11 | 1.00 | 0.0376 | 0.1214 | 0.2446 | 0.0001 | 1.31 |
| 12 | 1.03 | 0.0195 | 0.0633 | 0.1275 | 0.0001 | 2.51 |
| 13 | 1.07 | 0.0183 | 0.0597 | 0.1204 | 0.0000 | 2.66 |
| 14 | 1.09 | 0.0176 | 0.0567 | 0.1143 | 0.0000 | 2.80 |
| 15 | 1.13 | 0.0167 | 0.0540 | 0.1088 | 0.0000 | 2.94 |
| 16 | 1.14 | 0.0173 | 0.0559 | 0.1126 | 0.0001 | 2.84 |
| 17 | 1.17 | 0.0190 | 0.0606 | 0.1220 | 0.0001 | 2.62 |
| 18 | 1.19 | 0.0163 | 0.0522 | 0.1051 | 0.0001 | 3.04 |
| 19 | 1.20 | 0.0225 | 0.0719 | 0.1446 | 0.0000 | 2.21 |
| 20 | 1.24 | 0.0169 | 0.0539 | 0.1084 | 0.0001 | 2.95 |
| 21 | 1.26 | 0.0277 | 0.0889 | 0.1789 | 0.0001 | 1.79 |
| 22 | 1.29 | 0.0166 | 0.0527 | 0.1060 | 0.0000 | 3.02 |
| 23 | 1.29 | 0.0236 | 0.0753 | 0.1517 | 0.0001 | 2.11 |
| 24 | 1.34 | 0.0264 | 0.0838 | 0.1685 | 0.0001 | 1.90 |
| 25 | 1.38 | 0.0234 | 0.0740 | 0.1488 | 0.0001 | 2.15 |
| 26 | 1.43 | 0.0255 | 0.0814 | 0.1639 | 0.0000 | 1.95 |
| 27 | 1.46 | 0.0255 | 0.0813 | 0.1636 | 0.0000 | 1.96 |
| 28 | 1.47 | 0.0357 | 0.1135 | 0.2283 | 0.0001 | 1.40 |
| 29 | 1.50 | 0.0216 | 0.0685 | 0.1377 | 0.0000 | 2.32 |
| 30 | 1.52 | 0.0176 | 0.0556 | 0.1119 | 0.0001 | 2.86 |
| 31 | 1.55 | 0.0361 | 0.1137 | 0.2285 | 0.0000 | 1.40 |
| 32 | 1.57 | 0.0244 | 0.0767 | 0.1540 | 0.0000 | 2.08 |
| 33 | 1.58 | 0.0293 | 0.0920 | 0.1849 | 0.0000 | 1.73 |
| 34 | 1.61 | 0.0303 | 0.0958 | 0.1927 | 0.0001 | 1.66 |
| 35 | 1.65 | 0.0281 | 0.0897 | 0.1805 | 0.0000 | 1.77 |
| 36 | 1.66 | 0.0396 | 0.1229 | 0.2468 | 0.0001 | 1.29 |
| 37 | 1.67 | 0.0310 | 0.0983 | 0.1977 | 0.0001 | 1.62 |
| 38 | 1.71 | 0.0230 | 0.0729 | 0.1467 | 0.0001 | 2.18 |
| 39 | 1.72 | 0.0382 | 0.1209 | 0.2431 | 0.0002 | 1.31 |
| 40 | 1.74 | 0.0349 | 0.1111 | 0.2235 | 0.0002 | 1.43 |
| 41 | 1.77 | 0.0419 | 0.1355 | 0.2731 | 0.0004 | 1.17 |
| 42 | 1.80 | 0.0500 | 0.1565 | 0.3144 | 0.0002 | 1.02 |
| 43 | 1.83 | 0.0350 | 0.1123 | 0.2260 | 0.0003 | 1.41 |
| 44 | 1.91 | 0.0531 | 0.1658 | 0.3330 | 0.0003 | 0.958 |
| 45 | 1.93 | 0.0506 | 0.1629 | 0.3282 | 0.0005 | 0.974 |
| 46 | 2.00 | 0.0861 | 0.2760 | 0.5557 | 0.0005 | 0.576 |
| 47 | 2.01 | 0.0803 | 0.2541 | 0.5110 | 0.0003 | 0.625 |
| 48 | 2.02 | 0.0436 | 0.1393 | 0.2802 | 0.0002 | 1.14 |
| 49 | 2.04 | 0.0630 | 0.2063 | 0.4162 | 0.0004 | 0.770 |
| 50 | 2.07 | 0.0585 | 0.1834 | 0.3684 | 0.0006 | 0.865 |
| 51 | 2.08 | 0.0705 | 0.2230 | 0.4483 | 0.0004 | 0.713 |
| 52 | 2.12 | 0.0581 | 0.1861 | 0.3747 | 0.0005 | 0.853 |
| 53 | 2.16 | 0.0489 | 0.1569 | 0.3159 | 0.0005 | 1.01 |
| 54 | 2.17 | 0.0694 | 0.2249 | 0.4533 | 0.0005 | 0.706 |
| 55 | 2.22 | 0.0649 | 0.2071 | 0.4168 | 0.0010 | 0.765 |
| 56 | 2.24 | 0.0667 | 0.2085 | 0.4187 | 0.0017 | 0.757 |
| 57 | 2.27 | 0.0583 | 0.1829 | 0.3675 | 0.0011 | 0.865 |
| 58 | 2.27 | 0.0724 | 0.2299 | 0.4625 | 0.0002 | 0.692 |
| 59 | 2.32 | 0.0456 | 0.1413 | 0.2837 | 0.0003 | 1.12 |
| 60 | 2.34 | 0.0501 | 0.1546 | 0.3100 | 0.0010 | 1.02 |
| 61 | 2.38 | 0.0599 | 0.1955 | 0.3944 | 0.0010 | 0.810 |
| 62 | 2.40 | 0.0506 | 0.1610 | 0.3239 | 0.0011 | 0.982 |
| 63 | 2.43 | 0.0572 | 0.1773 | 0.3559 | 0.0020 | 0.887 |
| 64 | 2.45 | 0.0549 | 0.1708 | 0.3428 | 0.0005 | 0.929 |
| 65 | 2.47 | 0.0522 | 0.1633 | 0.3280 | 0.0008 | 0.970 |
| 66 | 2.47 | 0.0511 | 0.1601 | 0.3216 | 0.0007 | 0.990 |
| 67 | 2.54 | 0.0479 | 0.1474 | 0.2955 | 0.0007 | 1.07 |
| 68 | 2.56 | 0.0387 | 0.1175 | 0.2353 | 0.0009 | 1.34 |
| 69 | 2.58 | 0.0376 | 0.1143 | 0.2289 | 0.0007 | 1.38 |
| 70 | 2.60 | 0.0550 | 0.1707 | 0.3427 | 0.0011 | 0.926 |
| 71 | 2.62 | 0.0649 | 0.2065 | 0.4155 | 0.0010 | 0.767 |
| 72 | 2.63 | 0.0426 | 0.1301 | 0.2607 | 0.0010 | 1.21 |
| 73 | 2.68 | 0.0275 | 0.0830 | 0.1661 | 0.0021 | 1.87 |
| 74 | 2.68 | 0.0631 | 0.1959 | 0.3933 | 0.0012 | 0.807 |
| 75 | 2.72 | 0.0481 | 0.1465 | 0.2935 | 0.0019 | 1.07 |
| 76 | 2.73 | 0.0449 | 0.1364 | 0.2733 | 0.0009 | 1.16 |
| 77 | 2.75 | 0.0604 | 0.1846 | 0.3700 | 0.0017 | 0.854 |
| 78 | 2.76 | 0.0379 | 0.1137 | 0.2274 | 0.0016 | 1.38 |
| 79 | 2.79 | 0.0528 | 0.1614 | 0.3235 | 0.0011 | 0.980 |
| 80 | 2.81 | 0.0436 | 0.1336 | 0.2678 | 0.0023 | 1.17 |
| 81 | 2.87 | 0.0620 | 0.1882 | 0.3770 | 0.0035 | 0.830 |
| 82 | 2.92 | 0.0812 | 0.2445 | 0.4892 | 0.0010 | 0.648 |
| 83 | 2.93 | 0.0889 | 0.2673 | 0.5347 | 0.0010 | 0.593 |
| 84 | 2.95 | 0.0727 | 0.2191 | 0.4384 | 0.0013 | 0.722 |
| 85 | 2.97 | 0.0589 | 0.1759 | 0.3517 | 0.0008 | 0.901 |
| 86 | 3.02 | 0.0702 | 0.2105 | 0.4210 | 0.0015 | 0.751 |
| 87 | 3.03 | 0.0773 | 0.2329 | 0.4661 | 0.0025 | 0.676 |
| 88 | 3.09 | 0.1358 | 0.4032 | 0.8057 | 0.0019 | 0.393 |
| 89 | 3.10 | 0.0594 | 0.1770 | 0.3539 | 0.0023 | 0.888 |
| 90 | 3.15 | 0.0620 | 0.1866 | 0.3733 | 0.0018 | 0.845 |
| 91 | 3.16 | 0.0636 | 0.1914 | 0.3829 | 0.0016 | 0.825 |
| 92 | 3.22 | 0.0707 | 0.2109 | 0.4216 | 0.0021 | 0.747 |
| 93 | 3.26 | 0.0477 | 0.1430 | 0.2861 | 0.0008 | 1.11 |
| 94 | 3.28 | 0.1436 | 0.4272 | 0.8538 | 0.0020 | 0.371 |
| 95 | 3.34 | 0.0590 | 0.1777 | 0.3556 | 0.0016 | 0.888 |
| 96 | 3.41 | 0.0618 | 0.1859 | 0.3720 | 0.0040 | 0.838 |
| 97 | 3.47 | 0.0887 | 0.2608 | 0.5207 | 0.0005 | 0.609 |
| 98 | 3.56 | 0.0883 | 0.2597 | 0.5184 | 0.0037 | 0.604 |
| 99 | 3.65 | 0.1009 | 0.2923 | 0.5827 | 0.0043 | 0.537 |
| 100 | 3.76 | 0.0849 | 0.2472 | 0.4931 | 0.0032 | 0.636 |
| 101 | 3.79 | 0.0543 | 0.1585 | 0.3161 | 0.0048 | 0.975 |
| 102 | 3.84 | 0.2060 | 0.5985 | 1.1937 | 0.0003 | 0.266 |
| 103 | 3.90 | 0.1257 | 0.3607 | 0.7182 | 0.0016 | 0.439 |
| 104 | 4.05 | 0.1257 | 0.3606 | 0.7181 | 0.0114 | 0.428 |
| 105 | 4.06 | 0.0828 | 0.2373 | 0.4726 | 0.0000 | 0.671 |
| 106 | 4.24 | 0.2891 | 0.8178 | 1.6261 | 0.0014 | 0.194 |
| 107 | 4.25 | 0.2401 | 0.6834 | 1.3597 | 0.0023 | 0.232 |
| 108 | 4.31 | 0.1325 | 0.3740 | 0.7436 | 0.0003 | 0.425 |
| 109 | 4.33 | 0.1698 | 0.4815 | 0.9576 | 0.0034 | 0.328 |
| 110 | 4.43 | 0.1055 | 0.3007 | 0.5984 | 0.0030 | 0.524 |
| 111 | 4.45 | 0.1287 | 0.3728 | 0.7431 | 0.0014 | 0.425 |
| 112 | 4.62 | 0.0667 | 0.1890 | 0.3759 | 0.0044 | 0.823 |
| 113 | 4.67 | 0.1527 | 0.4250 | 0.8436 | 0.0007 | 0.374 |
| 114 | 4.68 | 0.1027 | 0.2859 | 0.5676 | 0.0020 | 0.553 |
| 115 | 4.81 | 0.0504 | 0.1406 | 0.2792 | 0.0027 | 1.11 |
| 116 | 5.05 | 0.0730 | 0.2010 | 0.3986 | 0.0001 | 0.791 |
| 117 | 5.18 | 0.0711 | 0.1957 | 0.3880 | 0.0157 | 0.753 |
| 118 | 5.43 | 0.1247 | 0.3465 | 0.6877 | 0.0010 | 0.458 |
| 119 | 5.69 | 0.1134 | 0.3090 | 0.6119 | 0.0000 | 0.515 |
| 120 | 6.29 | 0.0572 | 0.1510 | 0.2978 | 0.0000 | 1.05 |

Over the whole mesh at 300 K, with the branches numbered by frequency and the means weighted by heat capacity:

| Branch | Mean THz | Heat capacity (kJ/(m³ K)) | Mean speed (km/s) | Mean width (THz) | Particle conductivity (mW/(m K)) |
| --- | --- | --- | --- | --- | --- |
| 1 | 0.51 | 9.8 | 0.899 | 0.0293 | 26.0 |
| 2 | 0.57 | 9.8 | 0.816 | 0.0307 | 27.8 |
| 3 | 0.64 | 9.8 | 0.654 | 0.0446 | 11.9 |
| 4 | 0.70 | 9.9 | 0.487 | 0.0443 | 5.6 |
| 5 | 0.75 | 9.9 | 0.471 | 0.0489 | 4.8 |
| 6 | 0.81 | 9.9 | 0.314 | 0.0607 | 1.2 |
| 7 | 0.85 | 9.9 | 0.305 | 0.0535 | 1.3 |
| 8 | 0.90 | 9.9 | 0.286 | 0.0574 | 1.1 |
| 9 | 0.94 | 9.9 | 0.236 | 0.0654 | 0.6 |
| 10 | 0.97 | 9.9 | 0.194 | 0.0687 | 0.4 |
| 11 | 1.01 | 9.9 | 0.191 | 0.0649 | 0.4 |
| 12 | 1.03 | 9.9 | 0.185 | 0.0650 | 0.3 |
| 13 | 1.06 | 9.9 | 0.204 | 0.0634 | 0.5 |
| 14 | 1.09 | 9.9 | 0.204 | 0.0598 | 0.4 |
| 15 | 1.12 | 9.9 | 0.206 | 0.0587 | 0.5 |
| 16 | 1.14 | 9.9 | 0.204 | 0.0584 | 0.5 |
| 17 | 1.17 | 9.9 | 0.183 | 0.0586 | 0.4 |
| 18 | 1.19 | 9.9 | 0.192 | 0.0610 | 0.4 |
| 19 | 1.21 | 9.9 | 0.180 | 0.0617 | 0.3 |
| 20 | 1.24 | 9.9 | 0.183 | 0.0607 | 0.3 |
| 21 | 1.26 | 9.9 | 0.189 | 0.0646 | 0.4 |
| 22 | 1.29 | 9.9 | 0.195 | 0.0642 | 0.4 |
| 23 | 1.31 | 9.9 | 0.214 | 0.0664 | 0.5 |
| 24 | 1.34 | 9.9 | 0.186 | 0.0688 | 0.3 |
| 25 | 1.36 | 9.9 | 0.201 | 0.0696 | 0.4 |
| 26 | 1.39 | 9.9 | 0.197 | 0.0719 | 0.3 |
| 27 | 1.42 | 9.9 | 0.202 | 0.0758 | 0.3 |
| 28 | 1.44 | 9.8 | 0.239 | 0.0754 | 0.5 |
| 29 | 1.48 | 9.8 | 0.214 | 0.0749 | 0.4 |
| 30 | 1.51 | 9.8 | 0.239 | 0.0778 | 0.4 |
| 31 | 1.53 | 9.8 | 0.209 | 0.0822 | 0.4 |
| 32 | 1.56 | 9.8 | 0.227 | 0.0817 | 0.4 |
| 33 | 1.59 | 9.8 | 0.232 | 0.0856 | 0.4 |
| 34 | 1.62 | 9.8 | 0.236 | 0.0904 | 0.4 |
| 35 | 1.65 | 9.8 | 0.194 | 0.1012 | 0.3 |
| 36 | 1.68 | 9.8 | 0.194 | 0.1192 | 0.2 |
| 37 | 1.71 | 9.8 | 0.211 | 0.1217 | 0.2 |
| 38 | 1.74 | 9.8 | 0.177 | 0.1350 | 0.2 |
| 39 | 1.77 | 9.8 | 0.175 | 0.1452 | 0.1 |
| 40 | 1.79 | 9.8 | 0.200 | 0.1365 | 0.2 |
| 41 | 1.83 | 9.8 | 0.223 | 0.1387 | 0.2 |
| 42 | 1.86 | 9.8 | 0.196 | 0.1407 | 0.2 |
| 43 | 1.88 | 9.8 | 0.182 | 0.1407 | 0.2 |
| 44 | 1.91 | 9.8 | 0.195 | 0.1550 | 0.2 |
| 45 | 1.93 | 9.8 | 0.161 | 0.1691 | 0.1 |
| 46 | 1.96 | 9.8 | 0.197 | 0.1830 | 0.1 |
| 47 | 1.98 | 9.8 | 0.191 | 0.1859 | 0.1 |
| 48 | 2.01 | 9.8 | 0.194 | 0.1717 | 0.1 |
| 49 | 2.04 | 9.8 | 0.203 | 0.1651 | 0.2 |
| 50 | 2.07 | 9.8 | 0.185 | 0.1859 | 0.1 |
| 51 | 2.09 | 9.8 | 0.207 | 0.1861 | 0.2 |
| 52 | 2.12 | 9.8 | 0.173 | 0.1833 | 0.1 |
| 53 | 2.15 | 9.8 | 0.167 | 0.1814 | 0.1 |
| 54 | 2.18 | 9.8 | 0.144 | 0.1773 | 0.1 |
| 55 | 2.21 | 9.8 | 0.159 | 0.1773 | 0.1 |
| 56 | 2.24 | 9.8 | 0.143 | 0.1786 | 0.1 |
| 57 | 2.26 | 9.8 | 0.164 | 0.1668 | 0.1 |
| 58 | 2.29 | 9.8 | 0.149 | 0.1569 | 0.1 |
| 59 | 2.32 | 9.8 | 0.134 | 0.1578 | 0.1 |
| 60 | 2.35 | 9.8 | 0.147 | 0.1586 | 0.1 |
| 61 | 2.37 | 9.8 | 0.156 | 0.1606 | 0.1 |
| 62 | 2.40 | 9.8 | 0.154 | 0.1551 | 0.1 |
| 63 | 2.42 | 9.8 | 0.159 | 0.1544 | 0.1 |
| 64 | 2.45 | 9.8 | 0.174 | 0.1475 | 0.1 |
| 65 | 2.47 | 9.8 | 0.147 | 0.1478 | 0.1 |
| 66 | 2.50 | 9.8 | 0.151 | 0.1435 | 0.1 |
| 67 | 2.53 | 9.8 | 0.157 | 0.1442 | 0.1 |
| 68 | 2.55 | 9.8 | 0.145 | 0.1347 | 0.1 |
| 69 | 2.58 | 9.8 | 0.139 | 0.1383 | 0.1 |
| 70 | 2.60 | 9.8 | 0.159 | 0.1427 | 0.1 |
| 71 | 2.63 | 9.7 | 0.166 | 0.1438 | 0.1 |
| 72 | 2.65 | 9.7 | 0.157 | 0.1425 | 0.1 |
| 73 | 2.68 | 9.7 | 0.141 | 0.1512 | 0.1 |
| 74 | 2.70 | 9.7 | 0.120 | 0.1467 | 0.1 |
| 75 | 2.73 | 9.7 | 0.126 | 0.1498 | 0.1 |
| 76 | 2.75 | 9.7 | 0.105 | 0.1597 | 0.0 |
| 77 | 2.78 | 9.7 | 0.123 | 0.1587 | 0.1 |
| 78 | 2.80 | 9.7 | 0.110 | 0.1629 | 0.0 |
| 79 | 2.82 | 9.7 | 0.127 | 0.1647 | 0.1 |
| 80 | 2.85 | 9.7 | 0.118 | 0.1502 | 0.1 |
| 81 | 2.88 | 9.7 | 0.101 | 0.1770 | 0.0 |
| 82 | 2.91 | 9.7 | 0.116 | 0.1835 | 0.0 |
| 83 | 2.94 | 9.7 | 0.111 | 0.2284 | 0.0 |
| 84 | 2.97 | 9.7 | 0.145 | 0.2178 | 0.1 |
| 85 | 3.02 | 9.7 | 0.172 | 0.2059 | 0.1 |
| 86 | 3.06 | 9.7 | 0.203 | 0.2517 | 0.1 |
| 87 | 3.09 | 9.7 | 0.214 | 0.2540 | 0.1 |
| 88 | 3.13 | 9.7 | 0.184 | 0.2448 | 0.1 |
| 89 | 3.16 | 9.7 | 0.180 | 0.2704 | 0.1 |
| 90 | 3.20 | 9.7 | 0.194 | 0.2192 | 0.1 |
| 91 | 3.24 | 9.7 | 0.239 | 0.2104 | 0.2 |
| 92 | 3.28 | 9.7 | 0.280 | 0.2022 | 0.2 |
| 93 | 3.33 | 9.7 | 0.237 | 0.2588 | 0.1 |
| 94 | 3.37 | 9.7 | 0.252 | 0.2839 | 0.1 |
| 95 | 3.42 | 9.7 | 0.253 | 0.2286 | 0.2 |
| 96 | 3.47 | 9.6 | 0.248 | 0.2473 | 0.2 |
| 97 | 3.53 | 9.6 | 0.216 | 0.2665 | 0.1 |
| 98 | 3.59 | 9.6 | 0.165 | 0.2581 | 0.1 |
| 99 | 3.64 | 9.6 | 0.135 | 0.2871 | 0.0 |
| 100 | 3.75 | 9.6 | 0.103 | 0.2562 | 0.0 |
| 101 | 3.79 | 9.6 | 0.131 | 0.2145 | 0.1 |
| 102 | 3.86 | 9.6 | 0.078 | 0.4548 | 0.0 |
| 103 | 3.89 | 9.6 | 0.100 | 0.5289 | 0.0 |
| 104 | 4.04 | 9.6 | 0.106 | 0.4675 | 0.0 |
| 105 | 4.08 | 9.5 | 0.074 | 0.2977 | 0.0 |
| 106 | 4.16 | 9.5 | 0.204 | 0.4702 | 0.1 |
| 107 | 4.22 | 9.5 | 0.140 | 0.5737 | 0.0 |
| 108 | 4.28 | 9.5 | 0.174 | 0.5277 | 0.0 |
| 109 | 4.35 | 9.5 | 0.170 | 0.4433 | 0.0 |
| 110 | 4.41 | 9.5 | 0.169 | 0.4131 | 0.1 |
| 111 | 4.51 | 9.5 | 0.285 | 0.3690 | 0.1 |
| 112 | 4.62 | 9.5 | 0.200 | 0.2929 | 0.1 |
| 113 | 4.71 | 9.4 | 0.316 | 0.2833 | 0.2 |
| 114 | 4.83 | 9.4 | 0.456 | 0.2686 | 0.5 |
| 115 | 4.94 | 9.4 | 0.410 | 0.2398 | 0.4 |
| 116 | 5.09 | 9.4 | 0.171 | 0.2572 | 0.1 |
| 117 | 5.21 | 9.3 | 0.185 | 0.2186 | 0.1 |
| 118 | 5.48 | 9.3 | 0.242 | 0.3286 | 0.1 |
| 119 | 5.62 | 9.3 | 0.261 | 0.3145 | 0.1 |
| 120 | 6.26 | 9.1 | 0.053 | 0.1616 | 0.0 |

The heat capacity comes to 1.17 MJ/(m³ K), and the last column to 0.100 W/(m K). The mean mode moves at 0.21 km/s and has a width of 0.18 THz, against a mean spacing between branches of 6.28/120 = 0.052 THz. Weighted by the particle conductivity, the median speed is 1.13 km/s, the median lifetime 6.5 ps and the median mean free path 7.8 nm.

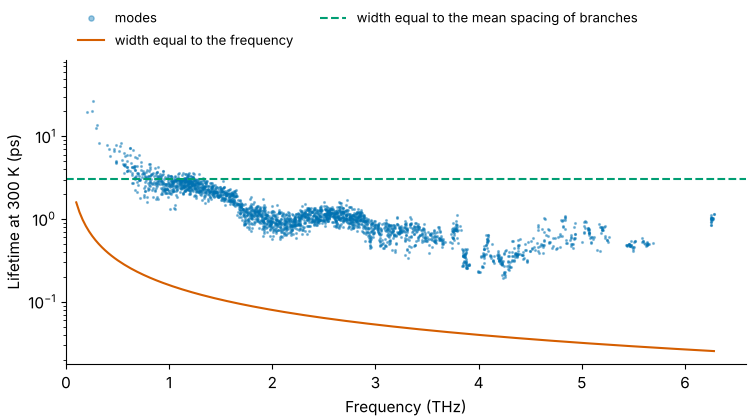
The lifetimes at 300 K of 2,500 modes of ordering F3-199, picked at random from the mesh's distinct wave vectors. Modes below the dashed line overlap their neighbours, as do some above it where branches crowd. Below the solid line a mode would hardly oscillate, and none of those drawn lies there.

#### The conductivity

Conductivities are in W/(m K). x, y and z are the Cartesian axes in which the conventional cell's unit vectors are a = (1.000, −0.002, −0.001), b = (0.419, 0.908, −0.002), c = (0.261, −0.010, 0.965).

| T (K) | xx | yy | zz | yz | xz | xy | Mean as particles | Mean between branches | Mean in total | Width ÷ frequency, capped at 100%, mean by heat capacity |
| --- | --- | --- | --- | --- | --- | --- | --- | --- | --- | --- |
| 50 | 1.146 | 0.790 | 0.438 | −0.010 | −0.023 | 0.117 | 0.710 | 0.081 | 0.791 | 1.0% |
| 100 | 0.641 | 0.451 | 0.268 | −0.002 | −0.013 | 0.050 | 0.312 | 0.142 | 0.453 | 2.2% |
| 150 | 0.509 | 0.365 | 0.228 | 0.000 | −0.010 | 0.033 | 0.203 | 0.165 | 0.368 | 3.4% |
| 200 | 0.446 | 0.325 | 0.211 | 0.002 | −0.008 | 0.025 | 0.151 | 0.177 | 0.327 | 4.5% |
| 300 | 0.382 | 0.286 | 0.196 | 0.003 | −0.007 | 0.017 | 0.100 | 0.188 | 0.288 | 6.8% |
| 400 | 0.349 | 0.266 | 0.191 | 0.003 | −0.006 | 0.013 | 0.075 | 0.194 | 0.269 | 9.1% |
| 500 | 0.328 | 0.254 | 0.188 | 0.004 | −0.005 | 0.011 | 0.060 | 0.197 | 0.257 | 11.3% |
| 600 | 0.313 | 0.245 | 0.187 | 0.004 | −0.004 | 0.009 | 0.050 | 0.198 | 0.248 | 13.6% |
| 750 | 0.296 | 0.236 | 0.186 | 0.005 | −0.004 | 0.008 | 0.040 | 0.199 | 0.239 | 17.0% |
| 900 | 0.283 | 0.228 | 0.186 | 0.005 | −0.003 | 0.007 | 0.033 | 0.199 | 0.233 | 20.4% |

At 300 K the principal values are 0.196, 0.283 and 0.385, and the terms between branches give 65% of the mean. From 300 to 600 K the mean goes as T to the power −0.22, where particles with a classical heat capacity would give −1. The value at 50 K hangs on few modes, and is the least sure.

With the heat capacity C, the mean conductivity gives the diffusivity κ/C, which sets how fast a change of temperature spreads, and the effusivity √(κC), which sets how much heat a surface takes up.

| T (K) | κ (W/(m K)) | C (MJ/(m³ K)) | Diffusivity (mm²/s) | Effusivity (W √s/(m² K)) |
| --- | --- | --- | --- | --- |
| 100 | 0.453 | 1.03 | 0.438 | 680 |
| 300 | 0.288 | 1.17 | 0.247 | 580 |
| 600 | 0.248 | 1.18 | 0.210 | 540 |

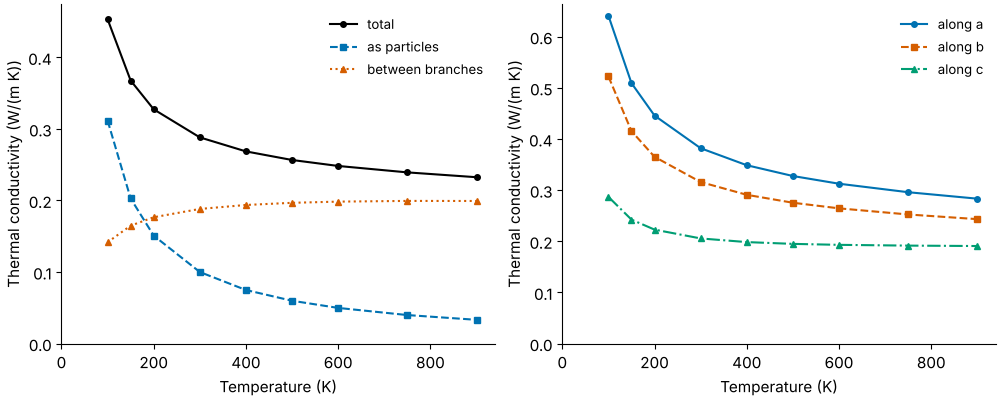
The lattice's thermal conductivity of ordering F3-199, from the first run (on a mesh, with Lorentzian lines), as the mean over directions with its two parts (left), and in total along the conventional cell's axes (right).

#### Which phonons carry it

| Frequency (THz) | Particle conductivity at 300 K (mW/(m K)) |
| --- | --- |
| 0.00 to 0.31 | 17.4 |
| 0.31 to 0.63 | 47.2 |
| 0.63 to 0.94 | 15.4 |
| 0.94 to 1.26 | 4.7 |
| 1.26 to 1.57 | 4.6 |
| 1.57 to 1.89 | 2.7 |
| 1.89 to 2.20 | 1.4 |
| 2.20 to 2.51 | 1.2 |
| 2.51 to 2.83 | 1.1 |
| 2.83 to 3.14 | 0.7 |
| 3.14 to 3.46 | 1.1 |
| 3.46 to 3.77 | 0.4 |
| 3.77 to 4.09 | 0.1 |
| 4.09 to 4.40 | 0.2 |
| 4.40 to 4.72 | 0.4 |
| 4.72 to 5.03 | 1.0 |
| 5.03 to 5.34 | 0.2 |
| 5.34 to 5.66 | 0.3 |
| 5.66 to 5.97 | 0.0 |
| 5.97 to 6.29 | 0.0 |

| Mean free path up to (nm) | Share of the particle conductivity |
| --- | --- |
| 0.12 | 1.1% |
| 0.24 | 4.9% |
| 0.48 | 11.3% |
| 0.96 | 19.7% |
| 1.9 | 25.5% |
| 3.9 | 32.8% |
| 7.7 | 49.8% |
| 15 | 75.0% |
| 31 | 93.2% |

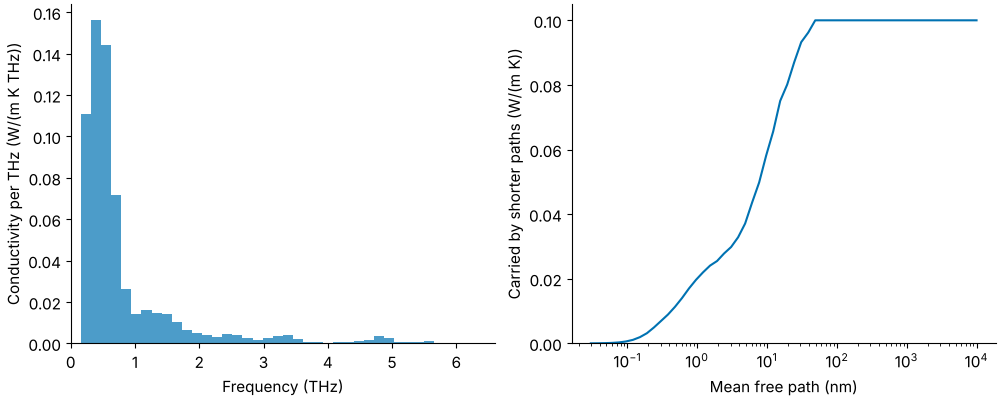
Which phonons of ordering F3-199 carry the particle part of the conductivity at 300 K, by frequency (left) and accumulated over mean free path (right). Half of it comes from under 0.5 THz, and half from paths shorter than 7.8 nm.

Walls a distance L apart add a rate of about v/L to each mode. This is the mean conductivity with them, taking the terms between branches as unchanged, beside that of an isotopically pure crystal.

| T (K) | Large crystal | L = 10 nm | L = 30 nm | L = 100 nm | L = 1,000 nm | No isotopes |
| --- | --- | --- | --- | --- | --- | --- |
| 100 | 0.453 | 0.261 | 0.320 | 0.383 | 0.443 | 0.454 |
| 300 | 0.288 | 0.248 | 0.266 | 0.279 | 0.287 | 0.288 |
| 600 | 0.248 | 0.234 | 0.241 | 0.246 | 0.248 | 0.248 |

#### Convergence

At 300 K, as means over directions in W/(m K):

| Run | Wave vectors | Range of the constants (Å) | As particles | Between branches | Total |
| --- | --- | --- | --- | --- | --- |
| Main | 126 | 6.87 | 0.100 | 0.188 | 0.288 |
| Coarser mesh | 40 | 6.87 | 0.079 | 0.191 | 0.270 |
| Coarser mesh and shorter range | 40 | 5.64 | 0.086 | 0.190 | 0.276 |

The runs' differences give an error bar on the mean at 300 K. Where the finer mesh gives more, what a mesh misses is taken to go as its spacing.

| Source | Arithmetic | Change (W/(m K)) |
| --- | --- | --- |
| Mesh, carried on to an endless one | (0.288 − 0.270)/(∛(126/40) − 1) | 0.039 |
| Range of the constants | 0.276 − 0.270 | 0.006 |

The root of the sum of their squares is 0.039 W/(m K).

A finite mesh misses the longest sound waves, and relaxation times treat collisions that keep the crystal momentum as if they resisted the flow. Both tend to make the value too low, and leaving out four-phonon scattering and defects makes it too high.

### Ordering F3-105

The structure (40 atoms in the primitive cell) is at rest in the potential, and its harmonic constants come from a supercell of 200 atoms.

#### How anharmonic it is

Six supercells were drawn at each temperature from the harmonic phonons' own distribution of displacements, with zero-point motion and without modes under 0.3 THz. The measure is the rms of the force that the harmonic constants miss, over the rms of the whole force. Perturbation theory is taken here to be rough where that passes 0.4.

| T (K) | All atoms | Mn | Br | Sr | Cs | Hg | Pb |
| --- | --- | --- | --- | --- | --- | --- | --- |
| 100 | 0.287 | 0.330 | 0.280 | 0.196 | 0.224 | 0.521 | 0.227 |
| 300 | 0.522 | 0.414 | 0.512 | 0.277 | 0.334 | 0.840 | 0.307 |
| 600 | 0.913 | 0.711 | 0.907 | 0.369 | 0.537 | 0.982 | 0.467 |

#### Third-order force constants

Each atom of the primitive cell was moved by ±0.03 Å along each axis, together with each atom within 6.72 Å of it, in a supercell of 120 atoms. That took 48,744 supercells. From the force F on a third atom, Φ = −[F(+,+) − F(+,−) − F(−,+) + F(−,−)]/(4h²), where h is the step. The constants were kept for the 22,336 ordered sets of three atoms, the first in the primitive cell, that all lie within that range of one another. They should not depend on the order of the three, and averaging over the orders changed them by 1.45%. They should also sum to zero over any one atom, since moving the whole crystal costs nothing. The cut-off breaks that rule slightly, and restoring it changed them by 1.51%.

#### Widths

A mode decays into two others, or merges with one, at a rate given by the golden rule, and its width is that rate over 2π. The sum runs over a mesh of 126 wave vectors, of which 64 are distinct, with tetrahedra for the conservation of energy. Natural isotopes add a width that doesn't depend on temperature. Widths here are full widths in THz, and a lifetime is τ = 1/(2π × width). These are the optical modes at Γ. The rule fails for a mode that is wider than its frequency, and overstates the isotopes' width in a flat branch. No separate long-range electric term is added to the phonons, so the splitting of longitudinal from transverse optical modes is missing at Γ and rough near it.

| Mode | THz | Width at 100 K | 300 K | 600 K | From isotopes | Lifetime at 300 K (ps) |
| --- | --- | --- | --- | --- | --- | --- |
| 4 | 0.44 | 0.0987 | 0.3084 | overdamped | 0.0000 | 0.516 |
| 5 | 0.65 | 0.0138 | 0.0435 | 0.0873 | 0.0000 | 3.66 |
| 6 | 0.73 | 0.0247 | 0.0778 | 0.1563 | 0.0000 | 2.05 |
| 7 | 0.73 | 0.0425 | 0.1330 | 0.2671 | 0.0001 | 1.20 |
| 8 | 0.84 | 0.0270 | 0.0846 | 0.1699 | 0.0000 | 1.88 |
| 9 | 0.90 | 0.0198 | 0.0625 | 0.1257 | 0.0000 | 2.54 |
| 10 | 0.92 | 0.0224 | 0.0707 | 0.1421 | 0.0000 | 2.25 |
| 11 | 1.01 | 0.0136 | 0.0432 | 0.0868 | 0.0000 | 3.68 |
| 12 | 1.02 | 0.0153 | 0.0490 | 0.0986 | 0.0001 | 3.25 |
| 13 | 1.04 | 0.0134 | 0.0426 | 0.0857 | 0.0000 | 3.73 |
| 14 | 1.07 | 0.0150 | 0.0482 | 0.0971 | 0.0000 | 3.30 |
| 15 | 1.10 | 0.0165 | 0.0522 | 0.1049 | 0.0000 | 3.05 |
| 16 | 1.13 | 0.0186 | 0.0588 | 0.1183 | 0.0001 | 2.70 |
| 17 | 1.15 | 0.0233 | 0.0727 | 0.1460 | 0.0001 | 2.19 |
| 18 | 1.18 | 0.0286 | 0.0886 | 0.1778 | 0.0001 | 1.80 |
| 19 | 1.21 | 0.0441 | 0.1375 | 0.2761 | 0.0000 | 1.16 |
| 20 | 1.24 | 0.0291 | 0.0915 | 0.1838 | 0.0000 | 1.74 |
| 21 | 1.26 | 0.0190 | 0.0598 | 0.1202 | 0.0001 | 2.66 |
| 22 | 1.29 | 0.0248 | 0.0781 | 0.1570 | 0.0000 | 2.04 |
| 23 | 1.33 | 0.0401 | 0.1255 | 0.2521 | 0.0001 | 1.27 |
| 24 | 1.37 | 0.0263 | 0.0829 | 0.1667 | 0.0001 | 1.92 |
| 25 | 1.40 | 0.0301 | 0.0949 | 0.1908 | 0.0001 | 1.68 |
| 26 | 1.42 | 0.0330 | 0.1041 | 0.2091 | 0.0001 | 1.53 |
| 27 | 1.43 | 0.0340 | 0.1060 | 0.2129 | 0.0000 | 1.50 |
| 28 | 1.45 | 0.0363 | 0.1148 | 0.2308 | 0.0001 | 1.39 |
| 29 | 1.48 | 0.0332 | 0.1042 | 0.2093 | 0.0001 | 1.53 |
| 30 | 1.51 | 0.0384 | 0.1189 | 0.2386 | 0.0000 | 1.34 |
| 31 | 1.52 | 0.0255 | 0.0804 | 0.1617 | 0.0000 | 1.98 |
| 32 | 1.54 | 0.0284 | 0.0891 | 0.1790 | 0.0000 | 1.79 |
| 33 | 1.55 | 0.0358 | 0.1126 | 0.2262 | 0.0001 | 1.41 |
| 34 | 1.60 | 0.0513 | 0.1582 | 0.3174 | 0.0001 | 1.01 |
| 35 | 1.61 | 0.0391 | 0.1224 | 0.2459 | 0.0001 | 1.30 |
| 36 | 1.62 | 0.0422 | 0.1310 | 0.2628 | 0.0000 | 1.21 |
| 37 | 1.65 | 0.0358 | 0.1125 | 0.2261 | 0.0001 | 1.41 |
| 38 | 1.70 | 0.0449 | 0.1409 | 0.2830 | 0.0001 | 1.13 |
| 39 | 1.70 | 0.0385 | 0.1204 | 0.2419 | 0.0002 | 1.32 |
| 40 | 1.73 | 0.0457 | 0.1452 | 0.2920 | 0.0001 | 1.10 |
| 41 | 1.77 | 0.0539 | 0.1710 | 0.3439 | 0.0003 | 0.929 |
| 42 | 1.78 | 0.0298 | 0.0926 | 0.1859 | 0.0002 | 1.72 |
| 43 | 1.83 | 0.0444 | 0.1389 | 0.2789 | 0.0003 | 1.14 |
| 44 | 1.85 | 0.0623 | 0.1938 | 0.3891 | 0.0003 | 0.820 |
| 45 | 1.85 | 0.0395 | 0.1260 | 0.2536 | 0.0001 | 1.26 |
| 46 | 1.88 | 0.0381 | 0.1200 | 0.2412 | 0.0004 | 1.32 |
| 47 | 1.91 | 0.0568 | 0.1781 | 0.3577 | 0.0006 | 0.891 |
| 48 | 1.94 | 0.0693 | 0.2134 | 0.4278 | 0.0004 | 0.745 |
| 49 | 1.95 | 0.0524 | 0.1710 | 0.3451 | 0.0004 | 0.929 |
| 50 | 1.98 | 0.0653 | 0.2045 | 0.4107 | 0.0003 | 0.777 |
| 51 | 2.01 | 0.0824 | 0.2574 | 0.5169 | 0.0004 | 0.617 |
| 52 | 2.01 | 0.0373 | 0.1157 | 0.2322 | 0.0002 | 1.37 |
| 53 | 2.07 | 0.0473 | 0.1511 | 0.3041 | 0.0003 | 1.05 |
| 54 | 2.11 | 0.0512 | 0.1588 | 0.3187 | 0.0003 | 1.00 |
| 55 | 2.12 | 0.0573 | 0.1770 | 0.3551 | 0.0003 | 0.898 |
| 56 | 2.19 | 0.0413 | 0.1271 | 0.2548 | 0.0004 | 1.25 |
| 57 | 2.19 | 0.0617 | 0.1906 | 0.3825 | 0.0003 | 0.834 |
| 58 | 2.23 | 0.0489 | 0.1521 | 0.3054 | 0.0009 | 1.04 |
| 59 | 2.25 | 0.0574 | 0.1801 | 0.3620 | 0.0005 | 0.881 |
| 60 | 2.30 | 0.0416 | 0.1269 | 0.2543 | 0.0011 | 1.24 |
| 61 | 2.34 | 0.0558 | 0.1698 | 0.3401 | 0.0014 | 0.930 |
| 62 | 2.35 | 0.0649 | 0.1977 | 0.3961 | 0.0012 | 0.800 |
| 63 | 2.37 | 0.0613 | 0.1868 | 0.3743 | 0.0018 | 0.844 |
| 64 | 2.38 | 0.0556 | 0.1691 | 0.3386 | 0.0012 | 0.935 |
| 65 | 2.43 | 0.0377 | 0.1155 | 0.2315 | 0.0020 | 1.35 |
| 66 | 2.47 | 0.0529 | 0.1615 | 0.3236 | 0.0015 | 0.977 |
| 67 | 2.50 | 0.0523 | 0.1588 | 0.3180 | 0.0007 | 0.998 |
| 68 | 2.52 | 0.0597 | 0.1823 | 0.3652 | 0.0010 | 0.869 |
| 69 | 2.55 | 0.0407 | 0.1233 | 0.2469 | 0.0017 | 1.27 |
| 70 | 2.56 | 0.0438 | 0.1322 | 0.2646 | 0.0013 | 1.19 |
| 71 | 2.60 | 0.0536 | 0.1627 | 0.3259 | 0.0007 | 0.974 |
| 72 | 2.63 | 0.0593 | 0.1808 | 0.3622 | 0.0012 | 0.875 |
| 73 | 2.63 | 0.0633 | 0.1911 | 0.3826 | 0.0005 | 0.831 |
| 74 | 2.66 | 0.1344 | 0.4079 | 0.8168 | 0.0008 | 0.389 |
| 75 | 2.69 | 0.0572 | 0.1711 | 0.3423 | 0.0037 | 0.910 |
| 76 | 2.71 | 0.0498 | 0.1491 | 0.2982 | 0.0009 | 1.06 |
| 77 | 2.71 | 0.0764 | 0.2331 | 0.4670 | 0.0027 | 0.675 |
| 78 | 2.75 | 0.0629 | 0.1900 | 0.3804 | 0.0023 | 0.827 |
| 79 | 2.78 | 0.0789 | 0.2398 | 0.4804 | 0.0005 | 0.662 |
| 80 | 2.82 | 0.0426 | 0.1280 | 0.2561 | 0.0006 | 1.24 |
| 81 | 2.87 | 0.0607 | 0.1810 | 0.3619 | 0.0013 | 0.873 |
| 82 | 2.90 | 0.0894 | 0.2741 | 0.5495 | 0.0019 | 0.577 |
| 83 | 2.92 | 0.0643 | 0.1912 | 0.3822 | 0.0012 | 0.827 |
| 84 | 2.98 | 0.0574 | 0.1697 | 0.3390 | 0.0039 | 0.917 |
| 85 | 3.02 | 0.0508 | 0.1505 | 0.3006 | 0.0023 | 1.04 |
| 86 | 3.07 | 0.0546 | 0.1635 | 0.3271 | 0.0028 | 0.957 |
| 87 | 3.09 | 0.0560 | 0.1672 | 0.3344 | 0.0026 | 0.937 |
| 88 | 3.10 | 0.0530 | 0.1585 | 0.3170 | 0.0034 | 0.983 |
| 89 | 3.14 | 0.0741 | 0.2208 | 0.4414 | 0.0018 | 0.715 |
| 90 | 3.18 | 0.0792 | 0.2334 | 0.4661 | 0.0017 | 0.677 |
| 91 | 3.21 | 0.1370 | 0.4058 | 0.8106 | 0.0022 | 0.390 |
| 92 | 3.24 | 0.0922 | 0.2733 | 0.5461 | 0.0029 | 0.576 |
| 93 | 3.25 | 0.1844 | 0.5475 | 1.0940 | 0.0018 | 0.290 |
| 94 | 3.40 | 0.0679 | 0.1972 | 0.3932 | 0.0009 | 0.803 |
| 95 | 3.42 | 0.0761 | 0.2207 | 0.4400 | 0.0004 | 0.720 |
| 96 | 3.50 | 0.0558 | 0.1626 | 0.3243 | 0.0042 | 0.954 |
| 97 | 3.53 | 0.0725 | 0.2152 | 0.4300 | 0.0022 | 0.732 |
| 98 | 3.60 | 0.0582 | 0.1694 | 0.3378 | 0.0077 | 0.899 |
| 99 | 3.69 | 0.0896 | 0.2678 | 0.5356 | 0.0050 | 0.583 |
| 100 | 3.70 | 0.0756 | 0.2231 | 0.4456 | 0.0033 | 0.703 |
| 101 | 3.79 | 0.0933 | 0.2678 | 0.5334 | 0.0042 | 0.585 |
| 102 | 3.86 | 0.2484 | 0.7396 | 1.4786 | 0.0139 | 0.211 |
| 103 | 3.97 | 0.0885 | 0.2591 | 0.5170 | 0.0017 | 0.610 |
| 104 | 4.00 | 0.0574 | 0.1647 | 0.3279 | 0.0158 | 0.882 |
| 105 | 4.05 | 0.0652 | 0.1899 | 0.3788 | 0.0028 | 0.826 |
| 106 | 4.10 | 0.1027 | 0.2969 | 0.5916 | 0.0039 | 0.529 |
| 107 | 4.22 | 0.1641 | 0.4718 | 0.9396 | 0.0000 | 0.337 |
| 108 | 4.24 | 0.1029 | 0.3037 | 0.6068 | 0.0111 | 0.506 |
| 109 | 4.30 | 0.1389 | 0.4051 | 0.8081 | 0.0087 | 0.385 |
| 110 | 4.36 | 0.3002 | 0.8846 | 1.7663 | 0.0011 | 0.180 |
| 111 | 4.51 | 0.1274 | 0.3632 | 0.7227 | 0.0018 | 0.436 |
| 112 | 4.61 | 0.0501 | 0.1412 | 0.2806 | 0.0079 | 1.07 |
| 113 | 4.71 | 0.1363 | 0.3841 | 0.7635 | 0.0021 | 0.412 |
| 114 | 4.73 | 0.0407 | 0.1141 | 0.2266 | 0.0027 | 1.36 |
| 115 | 4.80 | 0.1215 | 0.3438 | 0.6837 | 0.0162 | 0.442 |
| 116 | 5.11 | 0.0443 | 0.1216 | 0.2411 | 0.0000 | 1.31 |
| 117 | 5.52 | 0.0503 | 0.1379 | 0.2734 | 0.0443 | 0.873 |
| 118 | 5.84 | 0.1077 | 0.2922 | 0.5785 | 0.0124 | 0.523 |
| 119 | 6.33 | 0.0454 | 0.1210 | 0.2389 | 0.0575 | 0.892 |
| 120 | 6.41 | 0.0522 | 0.1379 | 0.2722 | 0.0000 | 1.15 |

Over the whole mesh at 300 K, with the branches numbered by frequency and the means weighted by heat capacity:

| Branch | Mean THz | Heat capacity (kJ/(m³ K)) | Mean speed (km/s) | Mean width (THz) | Particle conductivity (mW/(m K)) |
| --- | --- | --- | --- | --- | --- |
| 1 | 0.47 | 9.8 | 0.736 | 0.1014 | 12.1 |
| 2 | 0.53 | 9.8 | 0.748 | 0.0844 | 12.9 |
| 3 | 0.61 | 9.8 | 0.624 | 0.0905 | 6.6 |
| 4 | 0.66 | 9.8 | 0.553 | 0.0837 | 4.1 |
| 5 | 0.71 | 9.8 | 0.437 | 0.0699 | 2.6 |
| 6 | 0.76 | 9.8 | 0.382 | 0.0783 | 1.3 |
| 7 | 0.80 | 9.8 | 0.369 | 0.0783 | 1.4 |
| 8 | 0.85 | 9.8 | 0.340 | 0.0687 | 1.3 |
| 9 | 0.90 | 9.8 | 0.321 | 0.0697 | 1.1 |
| 10 | 0.94 | 9.8 | 0.278 | 0.0735 | 0.6 |
| 11 | 0.98 | 9.8 | 0.225 | 0.0731 | 0.4 |
| 12 | 1.01 | 9.8 | 0.240 | 0.0701 | 0.6 |
| 13 | 1.04 | 9.8 | 0.229 | 0.0851 | 0.4 |
| 14 | 1.07 | 9.8 | 0.212 | 0.0823 | 0.4 |
| 15 | 1.10 | 9.8 | 0.198 | 0.0861 | 0.3 |
| 16 | 1.13 | 9.8 | 0.212 | 0.0918 | 0.3 |
| 17 | 1.16 | 9.8 | 0.209 | 0.0849 | 0.4 |
| 18 | 1.18 | 9.8 | 0.211 | 0.0805 | 0.4 |
| 19 | 1.21 | 9.8 | 0.244 | 0.0891 | 0.4 |
| 20 | 1.23 | 9.8 | 0.224 | 0.0867 | 0.4 |
| 21 | 1.26 | 9.8 | 0.196 | 0.0967 | 0.3 |
| 22 | 1.28 | 9.8 | 0.205 | 0.0954 | 0.3 |
| 23 | 1.30 | 9.8 | 0.226 | 0.0891 | 0.4 |
| 24 | 1.33 | 9.8 | 0.208 | 0.0971 | 0.3 |
| 25 | 1.36 | 9.8 | 0.217 | 0.0985 | 0.3 |
| 26 | 1.38 | 9.8 | 0.206 | 0.0975 | 0.3 |
| 27 | 1.41 | 9.8 | 0.201 | 0.0955 | 0.3 |
| 28 | 1.43 | 9.8 | 0.214 | 0.1004 | 0.3 |
| 29 | 1.46 | 9.8 | 0.229 | 0.1022 | 0.3 |
| 30 | 1.49 | 9.8 | 0.195 | 0.1052 | 0.2 |
| 31 | 1.51 | 9.8 | 0.202 | 0.1052 | 0.3 |
| 32 | 1.54 | 9.8 | 0.190 | 0.1099 | 0.2 |
| 33 | 1.56 | 9.8 | 0.181 | 0.1114 | 0.2 |
| 34 | 1.59 | 9.8 | 0.181 | 0.1195 | 0.2 |
| 35 | 1.62 | 9.8 | 0.198 | 0.1229 | 0.2 |
| 36 | 1.65 | 9.8 | 0.198 | 0.1280 | 0.2 |
| 37 | 1.68 | 9.8 | 0.192 | 0.1272 | 0.2 |
| 38 | 1.71 | 9.8 | 0.185 | 0.1239 | 0.2 |
| 39 | 1.74 | 9.8 | 0.197 | 0.1181 | 0.2 |
| 40 | 1.76 | 9.8 | 0.169 | 0.1239 | 0.2 |
| 41 | 1.79 | 9.8 | 0.185 | 0.1280 | 0.2 |
| 42 | 1.82 | 9.8 | 0.204 | 0.1304 | 0.2 |
| 43 | 1.84 | 9.8 | 0.186 | 0.1304 | 0.2 |
| 44 | 1.87 | 9.8 | 0.162 | 0.1352 | 0.1 |
| 45 | 1.89 | 9.8 | 0.182 | 0.1377 | 0.2 |
| 46 | 1.92 | 9.8 | 0.199 | 0.1412 | 0.2 |
| 47 | 1.94 | 9.8 | 0.206 | 0.1477 | 0.2 |
| 48 | 1.98 | 9.8 | 0.179 | 0.1617 | 0.1 |
| 49 | 2.00 | 9.8 | 0.193 | 0.1619 | 0.1 |
| 50 | 2.03 | 9.8 | 0.190 | 0.1606 | 0.1 |
| 51 | 2.06 | 9.8 | 0.219 | 0.1665 | 0.2 |
| 52 | 2.08 | 9.8 | 0.185 | 0.1693 | 0.1 |
| 53 | 2.11 | 9.8 | 0.206 | 0.1892 | 0.1 |
| 54 | 2.15 | 9.8 | 0.174 | 0.1990 | 0.1 |
| 55 | 2.18 | 9.7 | 0.180 | 0.1792 | 0.1 |
| 56 | 2.21 | 9.7 | 0.165 | 0.1714 | 0.1 |
| 57 | 2.23 | 9.7 | 0.161 | 0.1635 | 0.1 |
| 58 | 2.26 | 9.7 | 0.190 | 0.1683 | 0.1 |
| 59 | 2.29 | 9.7 | 0.162 | 0.1560 | 0.1 |
| 60 | 2.31 | 9.7 | 0.168 | 0.1480 | 0.1 |
| 61 | 2.33 | 9.7 | 0.165 | 0.1523 | 0.1 |
| 62 | 2.36 | 9.7 | 0.174 | 0.1489 | 0.1 |
| 63 | 2.38 | 9.7 | 0.155 | 0.1526 | 0.1 |
| 64 | 2.41 | 9.7 | 0.172 | 0.1433 | 0.1 |
| 65 | 2.43 | 9.7 | 0.170 | 0.1484 | 0.1 |
| 66 | 2.46 | 9.7 | 0.157 | 0.1724 | 0.1 |
| 67 | 2.48 | 9.7 | 0.170 | 0.1902 | 0.1 |
| 68 | 2.52 | 9.7 | 0.173 | 0.1772 | 0.1 |
| 69 | 2.54 | 9.7 | 0.184 | 0.1908 | 0.1 |
| 70 | 2.56 | 9.7 | 0.175 | 0.1879 | 0.1 |
| 71 | 2.59 | 9.7 | 0.123 | 0.1924 | 0.1 |
| 72 | 2.62 | 9.7 | 0.120 | 0.2118 | 0.0 |
| 73 | 2.64 | 9.7 | 0.129 | 0.2387 | 0.0 |
| 74 | 2.67 | 9.7 | 0.121 | 0.2137 | 0.0 |
| 75 | 2.69 | 9.7 | 0.157 | 0.1991 | 0.1 |
| 76 | 2.72 | 9.7 | 0.133 | 0.1964 | 0.1 |
| 77 | 2.74 | 9.7 | 0.108 | 0.1708 | 0.0 |
| 78 | 2.76 | 9.7 | 0.109 | 0.1719 | 0.0 |
| 79 | 2.80 | 9.7 | 0.097 | 0.1959 | 0.0 |
| 80 | 2.83 | 9.7 | 0.105 | 0.1728 | 0.0 |
| 81 | 2.87 | 9.7 | 0.146 | 0.1894 | 0.1 |
| 82 | 2.91 | 9.7 | 0.153 | 0.2100 | 0.1 |
| 83 | 2.95 | 9.7 | 0.157 | 0.2285 | 0.1 |
| 84 | 2.99 | 9.7 | 0.156 | 0.1969 | 0.1 |
| 85 | 3.02 | 9.7 | 0.151 | 0.1994 | 0.1 |
| 86 | 3.06 | 9.7 | 0.125 | 0.2501 | 0.0 |
| 87 | 3.09 | 9.6 | 0.118 | 0.2534 | 0.0 |
| 88 | 3.13 | 9.6 | 0.148 | 0.2089 | 0.1 |
| 89 | 3.16 | 9.6 | 0.145 | 0.2077 | 0.1 |
| 90 | 3.21 | 9.6 | 0.151 | 0.2738 | 0.1 |
| 91 | 3.25 | 9.6 | 0.175 | 0.2692 | 0.1 |
| 92 | 3.29 | 9.6 | 0.219 | 0.2664 | 0.2 |
| 93 | 3.34 | 9.6 | 0.257 | 0.4819 | 0.1 |
| 94 | 3.40 | 9.6 | 0.267 | 0.2813 | 0.2 |
| 95 | 3.46 | 9.6 | 0.188 | 0.2080 | 0.1 |
| 96 | 3.50 | 9.6 | 0.111 | 0.2050 | 0.0 |
| 97 | 3.55 | 9.6 | 0.172 | 0.2332 | 0.1 |
| 98 | 3.59 | 9.6 | 0.107 | 0.2105 | 0.0 |
| 99 | 3.67 | 9.6 | 0.134 | 0.2146 | 0.1 |
| 100 | 3.72 | 9.6 | 0.138 | 0.3755 | 0.0 |
| 101 | 3.81 | 9.5 | 0.148 | 0.2518 | 0.1 |
| 102 | 3.88 | 9.5 | 0.052 | 0.6347 | 0.0 |
| 103 | 3.94 | 9.5 | 0.087 | 0.2450 | 0.0 |
| 104 | 3.99 | 9.5 | 0.131 | 0.2161 | 0.1 |
| 105 | 4.07 | 9.5 | 0.171 | 0.3476 | 0.0 |
| 106 | 4.12 | 9.5 | 0.181 | 0.2981 | 0.1 |
| 107 | 4.18 | 9.5 | 0.194 | 0.3344 | 0.1 |
| 108 | 4.25 | 9.5 | 0.141 | 0.3457 | 0.0 |
| 109 | 4.30 | 9.5 | 0.157 | 0.3676 | 0.1 |
| 110 | 4.40 | 9.4 | 0.442 | 0.5331 | 0.3 |
| 111 | 4.57 | 9.4 | 0.363 | 0.2652 | 0.3 |
| 112 | 4.65 | 9.4 | 0.356 | 0.2986 | 0.3 |
| 113 | 4.77 | 9.4 | 0.221 | 0.3199 | 0.1 |
| 114 | 4.84 | 9.4 | 0.346 | 0.3470 | 0.2 |
| 115 | 4.90 | 9.4 | 0.472 | 0.3838 | 0.4 |
| 116 | 5.14 | 9.3 | 0.141 | 0.1657 | 0.1 |
| 117 | 5.52 | 9.2 | 0.085 | 0.1718 | 0.0 |
| 118 | 5.83 | 9.2 | 0.048 | 0.3265 | 0.0 |
| 119 | 6.32 | 9.0 | 0.044 | 0.1768 | 0.0 |
| 120 | 6.36 | 9.0 | 0.098 | 0.1693 | 0.0 |

The heat capacity comes to 1.16 MJ/(m³ K), and the last column to 0.0614 W/(m K). The mean mode moves at 0.21 km/s and has a width of 0.18 THz, against a mean spacing between branches of 6.40/120 = 0.053 THz. Weighted by the particle conductivity, the median speed is 0.99 km/s, the median lifetime 3.1 ps and the median mean free path 3.0 nm.

#### The conductivity

Conductivities are in W/(m K). x, y and z are the Cartesian axes in which the conventional cell's unit vectors are a = (1.000, 0.000, 0.000), b = (0.421, 0.907, 0.000), c = (0.263, −0.020, 0.964).

| T (K) | xx | yy | zz | yz | xz | xy | Mean as particles | Mean between branches | Mean in total | Width ÷ frequency, capped at 100%, mean by heat capacity |
| --- | --- | --- | --- | --- | --- | --- | --- | --- | --- | --- |
| 50 | 0.711 | 0.460 | 0.294 | 0.001 | 0.019 | 0.044 | 0.394 | 0.095 | 0.488 | 1.2% |
| 100 | 0.485 | 0.318 | 0.212 | 0.006 | 0.011 | 0.020 | 0.186 | 0.152 | 0.338 | 2.5% |
| 150 | 0.415 | 0.279 | 0.192 | 0.008 | 0.008 | 0.014 | 0.123 | 0.172 | 0.296 | 3.8% |
| 200 | 0.378 | 0.261 | 0.184 | 0.010 | 0.007 | 0.011 | 0.092 | 0.182 | 0.274 | 5.1% |
| 300 | 0.337 | 0.242 | 0.178 | 0.011 | 0.005 | 0.008 | 0.061 | 0.191 | 0.252 | 7.6% |
| 400 | 0.314 | 0.232 | 0.176 | 0.012 | 0.004 | 0.007 | 0.046 | 0.194 | 0.240 | 10.2% |
| 500 | 0.297 | 0.225 | 0.175 | 0.012 | 0.004 | 0.006 | 0.037 | 0.196 | 0.233 | 12.7% |
| 600 | 0.285 | 0.220 | 0.176 | 0.013 | 0.003 | 0.005 | 0.031 | 0.196 | 0.227 | 15.3% |
| 750 | 0.271 | 0.214 | 0.176 | 0.013 | 0.003 | 0.005 | 0.025 | 0.196 | 0.220 | 19.1% |
| 900 | 0.260 | 0.209 | 0.177 | 0.014 | 0.002 | 0.004 | 0.020 | 0.195 | 0.215 | 22.8% |

At 300 K the principal values are 0.176, 0.243 and 0.338, and the terms between branches give 76% of the mean. From 300 to 600 K the mean goes as T to the power −0.15, where particles with a classical heat capacity would give −1. The value at 50 K hangs on few modes, and is the least sure.

With the heat capacity C, the mean conductivity gives the diffusivity κ/C, which sets how fast a change of temperature spreads, and the effusivity √(κC), which sets how much heat a surface takes up.

| T (K) | κ (W/(m K)) | C (MJ/(m³ K)) | Diffusivity (mm²/s) | Effusivity (W √s/(m² K)) |
| --- | --- | --- | --- | --- |
| 100 | 0.338 | 1.03 | 0.328 | 590 |
| 300 | 0.252 | 1.16 | 0.217 | 540 |
| 600 | 0.227 | 1.18 | 0.193 | 520 |

#### Which phonons carry it

| Frequency (THz) | Particle conductivity at 300 K (mW/(m K)) |
| --- | --- |
| 0.00 to 0.32 | 13.6 |
| 0.32 to 0.64 | 21.9 |
| 0.64 to 0.96 | 8.5 |
| 0.96 to 1.28 | 4.5 |
| 1.28 to 1.60 | 3.4 |
| 1.60 to 1.92 | 2.2 |
| 1.92 to 2.24 | 1.6 |
| 2.24 to 2.56 | 1.5 |
| 2.56 to 2.88 | 0.7 |
| 2.88 to 3.20 | 0.5 |
| 3.20 to 3.52 | 0.7 |
| 3.52 to 3.84 | 0.3 |
| 3.84 to 4.16 | 0.2 |
| 4.16 to 4.49 | 0.4 |
| 4.49 to 4.81 | 0.7 |
| 4.81 to 5.13 | 0.6 |
| 5.13 to 5.45 | 0.1 |
| 5.45 to 5.77 | 0.0 |
| 5.77 to 6.09 | 0.0 |
| 6.09 to 6.41 | 0.0 |

| Mean free path up to (nm) | Share of the particle conductivity |
| --- | --- |
| 0.060 | 0.2% |
| 0.12 | 1.9% |
| 0.24 | 7.9% |
| 0.48 | 20.3% |
| 0.96 | 33.1% |
| 1.9 | 43.4% |
| 3.9 | 54.4% |
| 7.7 | 69.2% |
| 15 | 82.3% |

Walls a distance L apart add a rate of about v/L to each mode. This is the mean conductivity with them, taking the terms between branches as unchanged, beside that of an isotopically pure crystal.

| T (K) | Large crystal | L = 10 nm | L = 30 nm | L = 100 nm | L = 1,000 nm | No isotopes |
| --- | --- | --- | --- | --- | --- | --- |
| 100 | 0.338 | 0.248 | 0.280 | 0.310 | 0.334 | 0.339 |
| 300 | 0.252 | 0.234 | 0.243 | 0.249 | 0.252 | 0.252 |
| 600 | 0.227 | 0.221 | 0.224 | 0.226 | 0.227 | 0.227 |

#### Convergence

At 300 K, as means over directions in W/(m K):

| Run | Wave vectors | Range of the constants (Å) | As particles | Between branches | Total |
| --- | --- | --- | --- | --- | --- |
| Main | 126 | 6.72 | 0.061 | 0.191 | 0.252 |
| Coarser mesh | 40 | 6.72 | 0.050 | 0.193 | 0.242 |
| Coarser mesh and shorter range | 40 | 5.51 | 0.051 | 0.192 | 0.243 |

The runs' differences give an error bar on the mean at 300 K. Where the finer mesh gives more, what a mesh misses is taken to go as its spacing.

| Source | Arithmetic | Change (W/(m K)) |
| --- | --- | --- |
| Mesh, carried on to an endless one | (0.252 − 0.242)/(∛(126/40) − 1) | 0.021 |
| Range of the constants | 0.243 − 0.242 | 0.001 |

The root of the sum of their squares is 0.021 W/(m K).

A finite mesh misses the longest sound waves, and relaxation times treat collisions that keep the crystal momentum as if they resisted the flow. Both tend to make the value too low, and leaving out four-phonon scattering and defects makes it too high.

### Ordering F3-21

The structure (40 atoms in the primitive cell) is at rest in the potential, and its harmonic constants come from a supercell of 200 atoms.

#### How anharmonic it is

Six supercells were drawn at each temperature from the harmonic phonons' own distribution of displacements, with zero-point motion and without modes under 0.3 THz. The measure is the rms of the force that the harmonic constants miss, over the rms of the whole force. Perturbation theory is taken here to be rough where that passes 0.4.

| T (K) | All atoms | Pb | Br | Sr | Cs | Hg | Mn |
| --- | --- | --- | --- | --- | --- | --- | --- |
| 100 | 0.273 | 0.278 | 0.257 | 0.189 | 0.231 | 0.532 | 0.286 |
| 300 | 0.542 | 0.403 | 0.523 | 0.275 | 0.406 | 0.868 | 0.605 |
| 600 | 0.973 | 0.853 | 0.972 | 0.360 | 0.473 | 0.989 | 0.635 |

#### Third-order force constants

Each atom of the primitive cell was moved by ±0.03 Å along each axis, together with each atom within 6.57 Å of it, in a supercell of 120 atoms. That took 44,208 supercells. From the force F on a third atom, Φ = −[F(+,+) − F(+,−) − F(−,+) + F(−,−)]/(4h²), where h is the step. The constants were kept for the 18,328 ordered sets of three atoms, the first in the primitive cell, that all lie within that range of one another. They should not depend on the order of the three, and averaging over the orders changed them by 1.22%. They should also sum to zero over any one atom, since moving the whole crystal costs nothing. The cut-off breaks that rule slightly, and restoring it changed them by 1.65%.

#### Widths

A mode decays into two others, or merges with one, at a rate given by the golden rule, and its width is that rate over 2π. The sum runs over a mesh of 126 wave vectors, of which 64 are distinct, with tetrahedra for the conservation of energy. Natural isotopes add a width that doesn't depend on temperature. Widths here are full widths in THz, and a lifetime is τ = 1/(2π × width). These are the optical modes at Γ. The rule fails for a mode that is wider than its frequency, and overstates the isotopes' width in a flat branch. No separate long-range electric term is added to the phonons, so the splitting of longitudinal from transverse optical modes is missing at Γ and rough near it.

| Mode | THz | Width at 100 K | 300 K | 600 K | From isotopes | Lifetime at 300 K (ps) |
| --- | --- | --- | --- | --- | --- | --- |
| 4 | 0.39 | 0.0917 | 0.2854 | overdamped | 0.0000 | 0.558 |
| 5 | 0.62 | 0.0144 | 0.0459 | 0.0923 | 0.0000 | 3.47 |
| 6 | 0.68 | 0.0257 | 0.0817 | 0.1643 | 0.0000 | 1.95 |
| 7 | 0.78 | 0.0377 | 0.1195 | 0.2403 | 0.0000 | 1.33 |
| 8 | 0.83 | 0.0196 | 0.0618 | 0.1241 | 0.0000 | 2.58 |
| 9 | 0.91 | 0.0134 | 0.0425 | 0.0854 | 0.0000 | 3.75 |
| 10 | 0.95 | 0.0313 | 0.0967 | 0.1941 | 0.0001 | 1.64 |
| 11 | 0.99 | 0.0137 | 0.0435 | 0.0875 | 0.0000 | 3.66 |
| 12 | 1.03 | 0.0206 | 0.0665 | 0.1340 | 0.0000 | 2.39 |
| 13 | 1.09 | 0.0209 | 0.0656 | 0.1319 | 0.0001 | 2.42 |
| 14 | 1.10 | 0.0206 | 0.0662 | 0.1332 | 0.0000 | 2.40 |
| 15 | 1.11 | 0.0196 | 0.0614 | 0.1233 | 0.0001 | 2.59 |
| 16 | 1.15 | 0.0196 | 0.0624 | 0.1255 | 0.0000 | 2.55 |
| 17 | 1.18 | 0.0190 | 0.0595 | 0.1194 | 0.0001 | 2.67 |
| 18 | 1.19 | 0.0176 | 0.0562 | 0.1131 | 0.0000 | 2.83 |
| 19 | 1.23 | 0.0185 | 0.0592 | 0.1191 | 0.0001 | 2.69 |
| 20 | 1.25 | 0.0184 | 0.0583 | 0.1172 | 0.0001 | 2.73 |
| 21 | 1.27 | 0.0241 | 0.0752 | 0.1509 | 0.0001 | 2.12 |
| 22 | 1.31 | 0.0263 | 0.0829 | 0.1666 | 0.0001 | 1.92 |
| 23 | 1.32 | 0.0217 | 0.0688 | 0.1385 | 0.0000 | 2.31 |
| 24 | 1.35 | 0.0344 | 0.1080 | 0.2170 | 0.0001 | 1.47 |
| 25 | 1.37 | 0.0648 | 0.1989 | 0.3987 | 0.0001 | 0.800 |
| 26 | 1.39 | 0.0256 | 0.0805 | 0.1617 | 0.0001 | 1.98 |
| 27 | 1.42 | 0.0326 | 0.1010 | 0.2026 | 0.0000 | 1.58 |
| 28 | 1.46 | 0.0303 | 0.0963 | 0.1937 | 0.0001 | 1.65 |
| 29 | 1.48 | 0.0440 | 0.1361 | 0.2730 | 0.0000 | 1.17 |
| 30 | 1.50 | 0.0251 | 0.0793 | 0.1593 | 0.0001 | 2.01 |
| 31 | 1.52 | 0.0402 | 0.1256 | 0.2523 | 0.0001 | 1.27 |
| 32 | 1.57 | 0.0299 | 0.0936 | 0.1880 | 0.0000 | 1.70 |
| 33 | 1.58 | 0.0332 | 0.1033 | 0.2074 | 0.0000 | 1.54 |
| 34 | 1.59 | 0.0233 | 0.0736 | 0.1480 | 0.0000 | 2.16 |
| 35 | 1.61 | 0.0569 | 0.1790 | 0.3598 | 0.0000 | 0.889 |
| 36 | 1.67 | 0.0468 | 0.1455 | 0.2921 | 0.0001 | 1.09 |
| 37 | 1.68 | 0.0264 | 0.0837 | 0.1683 | 0.0001 | 1.90 |
| 38 | 1.70 | 0.0309 | 0.0970 | 0.1948 | 0.0001 | 1.64 |
| 39 | 1.72 | 0.0282 | 0.0881 | 0.1770 | 0.0001 | 1.80 |
| 40 | 1.74 | 0.0375 | 0.1166 | 0.2341 | 0.0002 | 1.36 |
| 41 | 1.76 | 0.0446 | 0.1372 | 0.2751 | 0.0001 | 1.16 |
| 42 | 1.78 | 0.0591 | 0.1826 | 0.3662 | 0.0003 | 0.871 |
| 43 | 1.84 | 0.0621 | 0.1962 | 0.3945 | 0.0003 | 0.810 |
| 44 | 1.86 | 0.0430 | 0.1371 | 0.2759 | 0.0003 | 1.16 |
| 45 | 1.90 | 0.0691 | 0.2210 | 0.4449 | 0.0003 | 0.719 |
| 46 | 1.96 | 0.0568 | 0.1773 | 0.3561 | 0.0003 | 0.896 |
| 47 | 1.99 | 0.0555 | 0.1747 | 0.3511 | 0.0003 | 0.910 |
| 48 | 2.01 | 0.0616 | 0.1897 | 0.3804 | 0.0002 | 0.838 |
| 49 | 2.02 | 0.0428 | 0.1348 | 0.2709 | 0.0004 | 1.18 |
| 50 | 2.04 | 0.0564 | 0.1729 | 0.3465 | 0.0005 | 0.918 |
| 51 | 2.08 | 0.0732 | 0.2433 | 0.4917 | 0.0004 | 0.653 |
| 52 | 2.15 | 0.0886 | 0.2755 | 0.5530 | 0.0005 | 0.577 |
| 53 | 2.16 | 0.0531 | 0.1652 | 0.3317 | 0.0004 | 0.961 |
| 54 | 2.17 | 0.0736 | 0.2282 | 0.4580 | 0.0009 | 0.695 |
| 55 | 2.18 | 0.0601 | 0.1880 | 0.3777 | 0.0005 | 0.844 |
| 56 | 2.21 | 0.0582 | 0.1854 | 0.3731 | 0.0004 | 0.856 |
| 57 | 2.23 | 0.0411 | 0.1284 | 0.2578 | 0.0004 | 1.24 |
| 58 | 2.28 | 0.0805 | 0.2605 | 0.5249 | 0.0007 | 0.609 |
| 59 | 2.33 | 0.0505 | 0.1586 | 0.3187 | 0.0003 | 1.00 |
| 60 | 2.35 | 0.0800 | 0.2545 | 0.5121 | 0.0009 | 0.623 |
| 61 | 2.36 | 0.0552 | 0.1708 | 0.3426 | 0.0004 | 0.930 |
| 62 | 2.42 | 0.0693 | 0.2175 | 0.4369 | 0.0007 | 0.730 |
| 63 | 2.45 | 0.0474 | 0.1499 | 0.3015 | 0.0013 | 1.05 |
| 64 | 2.46 | 0.0731 | 0.2364 | 0.4765 | 0.0012 | 0.670 |
| 65 | 2.48 | 0.0510 | 0.1610 | 0.3237 | 0.0010 | 0.982 |
| 66 | 2.50 | 0.0657 | 0.2014 | 0.4037 | 0.0008 | 0.787 |
| 67 | 2.56 | 0.0674 | 0.2098 | 0.4212 | 0.0007 | 0.756 |
| 68 | 2.56 | 0.0536 | 0.1653 | 0.3316 | 0.0008 | 0.958 |
| 69 | 2.58 | 0.0727 | 0.2281 | 0.4584 | 0.0009 | 0.695 |
| 70 | 2.61 | 0.0782 | 0.2394 | 0.4799 | 0.0010 | 0.662 |
| 71 | 2.64 | 0.0349 | 0.1061 | 0.2126 | 0.0016 | 1.48 |
| 72 | 2.65 | 0.0338 | 0.1024 | 0.2050 | 0.0008 | 1.54 |
| 73 | 2.67 | 0.0376 | 0.1139 | 0.2281 | 0.0017 | 1.38 |
| 74 | 2.67 | 0.0370 | 0.1112 | 0.2225 | 0.0028 | 1.40 |
| 75 | 2.70 | 0.0536 | 0.1622 | 0.3248 | 0.0015 | 0.972 |
| 76 | 2.73 | 0.0735 | 0.2245 | 0.4498 | 0.0012 | 0.705 |
| 77 | 2.74 | 0.0394 | 0.1197 | 0.2397 | 0.0016 | 1.31 |
| 78 | 2.81 | 0.0527 | 0.1597 | 0.3198 | 0.0036 | 0.974 |
| 79 | 2.82 | 0.0443 | 0.1336 | 0.2675 | 0.0005 | 1.19 |
| 80 | 2.84 | 0.0502 | 0.1529 | 0.3063 | 0.0029 | 1.02 |
| 81 | 2.89 | 0.0708 | 0.2154 | 0.4315 | 0.0004 | 0.737 |
| 82 | 2.89 | 0.0856 | 0.2575 | 0.5152 | 0.0004 | 0.617 |
| 83 | 2.92 | 0.1063 | 0.3207 | 0.6419 | 0.0035 | 0.491 |
| 84 | 2.93 | 0.0881 | 0.2652 | 0.5306 | 0.0024 | 0.595 |
| 85 | 2.95 | 0.1136 | 0.3460 | 0.6931 | 0.0010 | 0.459 |
| 86 | 3.01 | 0.0523 | 0.1575 | 0.3153 | 0.0005 | 1.01 |
| 87 | 3.04 | 0.1157 | 0.3438 | 0.6870 | 0.0014 | 0.461 |
| 88 | 3.06 | 0.0466 | 0.1404 | 0.2810 | 0.0026 | 1.11 |
| 89 | 3.13 | 0.1275 | 0.3794 | 0.7584 | 0.0033 | 0.416 |
| 90 | 3.16 | 0.0927 | 0.2763 | 0.5522 | 0.0040 | 0.568 |
| 91 | 3.18 | 0.1530 | 0.4535 | 0.9060 | 0.0031 | 0.349 |
| 92 | 3.22 | 0.0512 | 0.1528 | 0.3055 | 0.0025 | 1.03 |
| 93 | 3.24 | 0.0909 | 0.2701 | 0.5399 | 0.0013 | 0.586 |
| 94 | 3.34 | 0.0616 | 0.1840 | 0.3680 | 0.0012 | 0.859 |
| 95 | 3.37 | 0.1295 | 0.3806 | 0.7598 | 0.0022 | 0.416 |
| 96 | 3.45 | 0.0704 | 0.2070 | 0.4132 | 0.0059 | 0.748 |
| 97 | 3.56 | 0.1034 | 0.3028 | 0.6042 | 0.0024 | 0.522 |
| 98 | 3.60 | 0.1216 | 0.3560 | 0.7105 | 0.0024 | 0.444 |
| 99 | 3.66 | 0.1237 | 0.3633 | 0.7253 | 0.0011 | 0.437 |
| 100 | 3.70 | 0.0564 | 0.1657 | 0.3307 | 0.0015 | 0.952 |
| 101 | 3.73 | 0.0568 | 0.1653 | 0.3297 | 0.0109 | 0.903 |
| 102 | 3.84 | 0.1335 | 0.3893 | 0.7766 | 0.0067 | 0.402 |
| 103 | 3.87 | 0.1391 | 0.4035 | 0.8046 | 0.0099 | 0.385 |
| 104 | 4.00 | 0.1396 | 0.4060 | 0.8098 | 0.0032 | 0.389 |
| 105 | 4.06 | 0.1071 | 0.3092 | 0.6161 | 0.0111 | 0.497 |
| 106 | 4.20 | 0.0348 | 0.1007 | 0.2007 | 0.0124 | 1.41 |
| 107 | 4.26 | 0.2194 | 0.6219 | 1.2369 | 0.0037 | 0.254 |
| 108 | 4.34 | 0.0751 | 0.2126 | 0.4227 | 0.0081 | 0.721 |
| 109 | 4.39 | 0.1496 | 0.4224 | 0.8397 | 0.0013 | 0.376 |
| 110 | 4.41 | 0.2012 | 0.5649 | 1.1225 | 0.0001 | 0.282 |
| 111 | 4.47 | 0.0373 | 0.1066 | 0.2122 | 0.0021 | 1.46 |
| 112 | 4.53 | 0.2528 | 0.7048 | 1.3993 | 0.0002 | 0.226 |
| 113 | 4.59 | 0.1363 | 0.3882 | 0.7726 | 0.0445 | 0.368 |
| 114 | 4.82 | 0.0479 | 0.1341 | 0.2663 | 0.0016 | 1.17 |
| 115 | 4.90 | 0.1144 | 0.3162 | 0.6273 | 0.0010 | 0.502 |
| 116 | 5.02 | 0.0391 | 0.1089 | 0.2162 | 0.0224 | 1.21 |
| 117 | 5.20 | 0.0687 | 0.1912 | 0.3795 | 0.0355 | 0.702 |
| 118 | 5.74 | 0.0837 | 0.2259 | 0.4470 | 0.0004 | 0.703 |
| 119 | 5.90 | 0.0596 | 0.1617 | 0.3200 | 0.0530 | 0.741 |
| 120 | 6.06 | 0.0766 | 0.2046 | 0.4042 | 0.0000 | 0.778 |

Over the whole mesh at 300 K, with the branches numbered by frequency and the means weighted by heat capacity:

| Branch | Mean THz | Heat capacity (kJ/(m³ K)) | Mean speed (km/s) | Mean width (THz) | Particle conductivity (mW/(m K)) |
| --- | --- | --- | --- | --- | --- |
| 1 | 0.49 | 9.8 | 0.839 | 0.0766 | 19.4 |
| 2 | 0.55 | 9.8 | 0.845 | 0.0653 | 16.2 |
| 3 | 0.61 | 9.8 | 0.668 | 0.0870 | 4.8 |
| 4 | 0.67 | 9.9 | 0.603 | 0.0841 | 3.3 |
| 5 | 0.72 | 9.9 | 0.506 | 0.0636 | 3.1 |
| 6 | 0.78 | 9.9 | 0.436 | 0.0706 | 2.4 |
| 7 | 0.83 | 9.9 | 0.320 | 0.0883 | 0.8 |
| 8 | 0.88 | 9.9 | 0.275 | 0.0831 | 0.8 |
| 9 | 0.92 | 9.9 | 0.265 | 0.0938 | 0.5 |
| 10 | 0.96 | 9.9 | 0.251 | 0.0800 | 0.6 |
| 11 | 1.00 | 9.9 | 0.236 | 0.0773 | 0.5 |
| 12 | 1.03 | 9.9 | 0.211 | 0.0793 | 0.4 |
| 13 | 1.05 | 9.9 | 0.219 | 0.0773 | 0.4 |
| 14 | 1.08 | 9.9 | 0.257 | 0.0754 | 0.6 |
| 15 | 1.11 | 9.9 | 0.242 | 0.0714 | 0.5 |
| 16 | 1.14 | 9.9 | 0.220 | 0.0763 | 0.4 |
| 17 | 1.16 | 9.9 | 0.212 | 0.0809 | 0.4 |
| 18 | 1.19 | 9.9 | 0.210 | 0.0818 | 0.4 |
| 19 | 1.21 | 9.9 | 0.203 | 0.0779 | 0.3 |
| 20 | 1.24 | 9.9 | 0.196 | 0.0825 | 0.3 |
| 21 | 1.27 | 9.9 | 0.236 | 0.0830 | 0.4 |
| 22 | 1.29 | 9.9 | 0.226 | 0.0873 | 0.4 |
| 23 | 1.32 | 9.9 | 0.186 | 0.0844 | 0.3 |
| 24 | 1.34 | 9.9 | 0.202 | 0.0894 | 0.3 |
| 25 | 1.37 | 9.8 | 0.183 | 0.0995 | 0.2 |
| 26 | 1.39 | 9.8 | 0.192 | 0.1013 | 0.3 |
| 27 | 1.42 | 9.8 | 0.196 | 0.1001 | 0.3 |
| 28 | 1.45 | 9.8 | 0.198 | 0.1009 | 0.3 |
| 29 | 1.48 | 9.8 | 0.205 | 0.1076 | 0.3 |
| 30 | 1.50 | 9.8 | 0.192 | 0.1081 | 0.2 |
| 31 | 1.53 | 9.8 | 0.225 | 0.1119 | 0.3 |
| 32 | 1.55 | 9.8 | 0.215 | 0.1075 | 0.3 |
| 33 | 1.58 | 9.8 | 0.193 | 0.1267 | 0.2 |
| 34 | 1.61 | 9.8 | 0.211 | 0.1099 | 0.3 |
| 35 | 1.64 | 9.8 | 0.214 | 0.1236 | 0.3 |
| 36 | 1.67 | 9.8 | 0.208 | 0.1255 | 0.2 |
| 37 | 1.70 | 9.8 | 0.202 | 0.1447 | 0.2 |
| 38 | 1.73 | 9.8 | 0.215 | 0.1483 | 0.2 |
| 39 | 1.76 | 9.8 | 0.185 | 0.1581 | 0.2 |
| 40 | 1.79 | 9.8 | 0.188 | 0.1541 | 0.1 |
| 41 | 1.82 | 9.8 | 0.198 | 0.1585 | 0.2 |
| 42 | 1.85 | 9.8 | 0.207 | 0.1651 | 0.2 |
| 43 | 1.87 | 9.8 | 0.185 | 0.1672 | 0.1 |
| 44 | 1.90 | 9.8 | 0.188 | 0.1660 | 0.1 |
| 45 | 1.93 | 9.8 | 0.179 | 0.1703 | 0.1 |
| 46 | 1.95 | 9.8 | 0.176 | 0.1757 | 0.1 |
| 47 | 1.98 | 9.8 | 0.171 | 0.1706 | 0.1 |
| 48 | 2.00 | 9.8 | 0.162 | 0.1778 | 0.1 |
| 49 | 2.03 | 9.8 | 0.193 | 0.1748 | 0.1 |
| 50 | 2.05 | 9.8 | 0.203 | 0.1679 | 0.2 |
| 51 | 2.08 | 9.8 | 0.190 | 0.1822 | 0.1 |
| 52 | 2.11 | 9.8 | 0.206 | 0.1962 | 0.1 |
| 53 | 2.14 | 9.8 | 0.175 | 0.1898 | 0.1 |
| 54 | 2.17 | 9.8 | 0.168 | 0.2222 | 0.1 |
| 55 | 2.19 | 9.8 | 0.154 | 0.1877 | 0.1 |
| 56 | 2.22 | 9.8 | 0.141 | 0.1836 | 0.1 |
| 57 | 2.25 | 9.8 | 0.154 | 0.1955 | 0.1 |
| 58 | 2.29 | 9.8 | 0.151 | 0.2038 | 0.1 |
| 59 | 2.31 | 9.8 | 0.139 | 0.1858 | 0.1 |
| 60 | 2.35 | 9.8 | 0.135 | 0.1770 | 0.1 |
| 61 | 2.37 | 9.8 | 0.157 | 0.1641 | 0.1 |
| 62 | 2.40 | 9.8 | 0.141 | 0.1577 | 0.1 |
| 63 | 2.42 | 9.8 | 0.146 | 0.1589 | 0.1 |
| 64 | 2.45 | 9.8 | 0.140 | 0.1612 | 0.1 |
| 65 | 2.48 | 9.8 | 0.170 | 0.1567 | 0.1 |
| 66 | 2.50 | 9.8 | 0.162 | 0.1649 | 0.1 |
| 67 | 2.53 | 9.8 | 0.174 | 0.1510 | 0.1 |
| 68 | 2.55 | 9.8 | 0.170 | 0.1682 | 0.1 |
| 69 | 2.58 | 9.7 | 0.203 | 0.1675 | 0.2 |
| 70 | 2.61 | 9.7 | 0.211 | 0.1814 | 0.1 |
| 71 | 2.63 | 9.7 | 0.153 | 0.1787 | 0.1 |
| 72 | 2.66 | 9.7 | 0.123 | 0.1697 | 0.1 |
| 73 | 2.68 | 9.7 | 0.108 | 0.1677 | 0.0 |
| 74 | 2.70 | 9.7 | 0.131 | 0.1636 | 0.1 |
| 75 | 2.73 | 9.7 | 0.106 | 0.1643 | 0.0 |
| 76 | 2.76 | 9.7 | 0.117 | 0.1846 | 0.1 |
| 77 | 2.78 | 9.7 | 0.113 | 0.1753 | 0.0 |
| 78 | 2.81 | 9.7 | 0.091 | 0.1865 | 0.0 |
| 79 | 2.83 | 9.7 | 0.080 | 0.1822 | 0.0 |
| 80 | 2.85 | 9.7 | 0.093 | 0.1974 | 0.0 |
| 81 | 2.88 | 9.7 | 0.089 | 0.2096 | 0.0 |
| 82 | 2.91 | 9.7 | 0.110 | 0.2335 | 0.0 |
| 83 | 2.93 | 9.7 | 0.110 | 0.2297 | 0.0 |
| 84 | 2.96 | 9.7 | 0.159 | 0.2177 | 0.1 |
| 85 | 3.01 | 9.7 | 0.174 | 0.3470 | 0.1 |
| 86 | 3.06 | 9.7 | 0.196 | 0.2912 | 0.1 |
| 87 | 3.10 | 9.7 | 0.205 | 0.2380 | 0.1 |
| 88 | 3.14 | 9.7 | 0.197 | 0.2384 | 0.1 |
| 89 | 3.17 | 9.7 | 0.175 | 0.2912 | 0.1 |
| 90 | 3.20 | 9.7 | 0.192 | 0.2144 | 0.1 |
| 91 | 3.25 | 9.7 | 0.278 | 0.3063 | 0.2 |
| 92 | 3.28 | 9.7 | 0.269 | 0.2964 | 0.1 |
| 93 | 3.33 | 9.7 | 0.235 | 0.2986 | 0.1 |
| 94 | 3.39 | 9.6 | 0.120 | 0.2502 | 0.0 |
| 95 | 3.42 | 9.6 | 0.164 | 0.3232 | 0.1 |
| 96 | 3.48 | 9.6 | 0.149 | 0.2376 | 0.1 |
| 97 | 3.54 | 9.6 | 0.190 | 0.3013 | 0.1 |
| 98 | 3.61 | 9.6 | 0.145 | 0.3203 | 0.0 |
| 99 | 3.66 | 9.6 | 0.107 | 0.2543 | 0.0 |
| 100 | 3.69 | 9.6 | 0.099 | 0.1968 | 0.0 |
| 101 | 3.73 | 9.6 | 0.099 | 0.2131 | 0.0 |
| 102 | 3.86 | 9.6 | 0.105 | 0.3764 | 0.0 |
| 103 | 3.89 | 9.6 | 0.082 | 0.4451 | 0.0 |
| 104 | 3.99 | 9.6 | 0.055 | 0.4015 | 0.0 |
| 105 | 4.06 | 9.5 | 0.078 | 0.3857 | 0.0 |
| 106 | 4.20 | 9.5 | 0.168 | 0.3391 | 0.1 |
| 107 | 4.25 | 9.5 | 0.207 | 0.4110 | 0.1 |
| 108 | 4.31 | 9.5 | 0.247 | 0.3993 | 0.1 |
| 109 | 4.37 | 9.5 | 0.243 | 0.3816 | 0.1 |
| 110 | 4.47 | 9.5 | 0.239 | 0.3426 | 0.1 |
| 111 | 4.56 | 9.5 | 0.218 | 0.3592 | 0.1 |
| 112 | 4.61 | 9.5 | 0.374 | 0.3976 | 0.3 |
| 113 | 4.67 | 9.4 | 0.349 | 0.3664 | 0.4 |
| 114 | 4.85 | 9.4 | 0.356 | 0.2068 | 0.5 |
| 115 | 4.96 | 9.4 | 0.249 | 0.2271 | 0.2 |
| 116 | 5.07 | 9.4 | 0.224 | 0.1752 | 0.2 |
| 117 | 5.21 | 9.3 | 0.191 | 0.2476 | 0.1 |
| 118 | 5.78 | 9.2 | 0.265 | 0.2633 | 0.2 |
| 119 | 5.90 | 9.2 | 0.037 | 0.3162 | 0.0 |
| 120 | 5.98 | 9.2 | 0.276 | 0.2163 | 0.2 |

The heat capacity comes to 1.17 MJ/(m³ K), and the last column to 0.0696 W/(m K). The mean mode moves at 0.21 km/s and has a width of 0.19 THz, against a mean spacing between branches of 6.05/120 = 0.050 THz. Weighted by the particle conductivity, the median speed is 1.05 km/s, the median lifetime 3.9 ps and the median mean free path 3.6 nm.

#### The conductivity

Conductivities are in W/(m K). x, y and z are the Cartesian axes in which the conventional cell's unit vectors are a = (−1.000, −0.002, 0.002), b = (−0.421, 0.907, 0.011), c = (−0.261, −0.004, −0.965).

| T (K) | xx | yy | zz | yz | xz | xy | Mean as particles | Mean between branches | Mean in total | Width ÷ frequency, capped at 100%, mean by heat capacity |
| --- | --- | --- | --- | --- | --- | --- | --- | --- | --- | --- |
| 50 | 0.941 | 0.448 | 0.271 | 0.016 | −0.020 | −0.087 | 0.460 | 0.093 | 0.553 | 1.2% |
| 100 | 0.579 | 0.312 | 0.202 | 0.004 | −0.011 | −0.036 | 0.212 | 0.152 | 0.364 | 2.6% |
| 150 | 0.477 | 0.276 | 0.186 | 0.000 | −0.008 | −0.023 | 0.140 | 0.173 | 0.313 | 3.9% |
| 200 | 0.426 | 0.260 | 0.180 | −0.001 | −0.007 | −0.017 | 0.105 | 0.184 | 0.289 | 5.2% |
| 300 | 0.372 | 0.242 | 0.176 | −0.003 | −0.006 | −0.012 | 0.070 | 0.194 | 0.263 | 7.8% |
| 400 | 0.342 | 0.233 | 0.175 | −0.004 | −0.005 | −0.009 | 0.052 | 0.198 | 0.250 | 10.4% |
| 500 | 0.323 | 0.227 | 0.175 | −0.005 | −0.005 | −0.007 | 0.042 | 0.200 | 0.242 | 13.0% |
| 600 | 0.308 | 0.222 | 0.175 | −0.006 | −0.004 | −0.006 | 0.035 | 0.200 | 0.235 | 15.6% |
| 750 | 0.292 | 0.216 | 0.176 | −0.006 | −0.004 | −0.005 | 0.028 | 0.200 | 0.228 | 19.5% |
| 900 | 0.279 | 0.211 | 0.176 | −0.007 | −0.004 | −0.005 | 0.023 | 0.199 | 0.222 | 23.3% |

At 300 K the principal values are 0.175, 0.242 and 0.373, and the terms between branches give 74% of the mean. From 300 to 600 K the mean goes as T to the power −0.16, where particles with a classical heat capacity would give −1. The value at 50 K hangs on few modes, and is the least sure.

With the heat capacity C, the mean conductivity gives the diffusivity κ/C, which sets how fast a change of temperature spreads, and the effusivity √(κC), which sets how much heat a surface takes up.

| T (K) | κ (W/(m K)) | C (MJ/(m³ K)) | Diffusivity (mm²/s) | Effusivity (W √s/(m² K)) |
| --- | --- | --- | --- | --- |
| 100 | 0.364 | 1.03 | 0.352 | 610 |
| 300 | 0.263 | 1.17 | 0.226 | 550 |
| 600 | 0.235 | 1.18 | 0.199 | 530 |

#### Which phonons carry it

| Frequency (THz) | Particle conductivity at 300 K (mW/(m K)) |
| --- | --- |
| 0.00 to 0.30 | 12.4 |
| 0.30 to 0.61 | 27.4 |
| 0.61 to 0.91 | 11.2 |
| 0.91 to 1.21 | 4.8 |
| 1.21 to 1.52 | 3.5 |
| 1.52 to 1.82 | 2.4 |
| 1.82 to 2.12 | 1.5 |
| 2.12 to 2.43 | 0.9 |
| 2.43 to 2.73 | 1.2 |
| 2.73 to 3.03 | 0.4 |
| 3.03 to 3.33 | 0.9 |
| 3.33 to 3.64 | 0.4 |
| 3.64 to 3.94 | 0.1 |
| 3.94 to 4.24 | 0.1 |
| 4.24 to 4.55 | 0.4 |
| 4.55 to 4.85 | 1.1 |
| 4.85 to 5.15 | 0.5 |
| 5.15 to 5.46 | 0.1 |
| 5.46 to 5.76 | 0.0 |
| 5.76 to 6.06 | 0.3 |

| Mean free path up to (nm) | Share of the particle conductivity |
| --- | --- |
| 0.060 | 0.2% |
| 0.12 | 1.8% |
| 0.24 | 7.5% |
| 0.48 | 16.6% |
| 0.96 | 28.8% |
| 1.9 | 38.7% |
| 3.9 | 50.9% |
| 7.7 | 65.1% |
| 15 | 80.6% |
| 31 | 87.8% |

Walls a distance L apart add a rate of about v/L to each mode. This is the mean conductivity with them, taking the terms between branches as unchanged, beside that of an isotopically pure crystal.

| T (K) | Large crystal | L = 10 nm | L = 30 nm | L = 100 nm | L = 1,000 nm | No isotopes |
| --- | --- | --- | --- | --- | --- | --- |
| 100 | 0.364 | 0.254 | 0.290 | 0.326 | 0.358 | 0.365 |
| 300 | 0.263 | 0.241 | 0.251 | 0.258 | 0.263 | 0.263 |
| 600 | 0.235 | 0.227 | 0.231 | 0.234 | 0.235 | 0.235 |

#### Convergence

At 300 K, as means over directions in W/(m K):

| Run | Wave vectors | Range of the constants (Å) | As particles | Between branches | Total |
| --- | --- | --- | --- | --- | --- |
| Main | 126 | 6.57 | 0.070 | 0.194 | 0.263 |
| Coarser mesh | 40 | 6.57 | 0.058 | 0.195 | 0.253 |
| Coarser mesh and shorter range | 40 | 5.39 | 0.060 | 0.195 | 0.255 |

The runs' differences give an error bar on the mean at 300 K. Where the finer mesh gives more, what a mesh misses is taken to go as its spacing.

| Source | Arithmetic | Change (W/(m K)) |
| --- | --- | --- |
| Mesh, carried on to an endless one | (0.263 − 0.253)/(∛(126/40) − 1) | 0.021 |
| Range of the constants | 0.255 − 0.253 | 0.002 |

The root of the sum of their squares is 0.021 W/(m K).

A finite mesh misses the longest sound waves, and relaxation times treat collisions that keep the crystal momentum as if they resisted the flow. Both tend to make the value too low, and leaving out four-phonon scattering and defects makes it too high.

### The polymorph's values

| T (K) | Mean over directions (W/(m K)) | Share from coherence between branches | Spread among orderings |
| --- | --- | --- | --- |
| 100 | 0.413 | 35% | 0.052 |
| 200 | 0.309 | 58% | 0.024 |
| 300 | 0.276 | 69% | 0.016 |
| 600 | 0.241 | 82% | 0.0092 |
| 900 | 0.227 | 87% | 0.0075 |

At 300 K the mean is 0.28 ± 0.03 W/(m K). That bar is the mean's alone, and covers the mesh and the range of the third-order constants, but those constants weren't tested against DFT for ordering F3-199, ordering F3-105 or ordering F3-21. It doesn't cover the harmonic supercell's size, four-phonon scattering, the shift of frequencies with temperature or defects, which may matter more.

At 300 K ordering F3-199 conducts 0.382, 0.316 and 0.206 W/(m K) along its conventional axes a, b and c. Half of its particle part comes from mean free paths under 7.8 nm, and grains of 30 nm would bring the average over the orderings down to 0.258 W/(m K).

The error bar is the weighted mean of the orderings' own, which are 0.039 for ordering F3-199, 0.021 for ordering F3-105 and 0.021 for ordering F3-21. The potential has no spins, so magnetic order, its heat capacity and its coupling to the lattice are left out. In ordering F3-199 41% of the rms force at 300 K isn't harmonic, so its values at that temperature and above are rough. In ordering F3-105 52% of the rms force at 300 K isn't harmonic, so its values at that temperature and above are rough. For Hg in ordering F3-105 52% of the rms force isn't harmonic at 100 K, so that element's motion is rough from there. In ordering F3-21 54% of the rms force at 300 K isn't harmonic, so its values at that temperature and above are rough. For Hg in ordering F3-21 53% of the rms force isn't harmonic at 100 K, so that element's motion is rough from there. No separate long-range electric term is added to the phonons, so the splitting of longitudinal from transverse optical modes is missing at Γ and rough near it. The values are for a perfect crystal, and assume that the phase survives at each temperature.



Further known sources of error: the mesh of k-points or wave vectors.

## Inelastic neutron scattering of polymorph F3

The phonons here are calculated in the learned interatomic potential that was used for the structure search.

A neutron that creates a phonon loses that phonon's energy, so the scattering at each momentum transfer Q maps the spectrum. For one mode of angular frequency ω and eigenvector e, the strength is |Σ b·exp(−Q·U·Q/2)·(Q·e)/√m|²·(n + 1)·ħ/(2ω). Σ runs over the primitive cell's N atoms, b is the natural element's coherent scattering length in pymatgen's table, U the atom's mean square displacement, m its mass and n the mode's occupation. The dynamical matrix is taken at Q with the atoms' positions in its phases, so e already holds the phase factor through which the atoms interfere. S(Q, E) is the sum of the strengths in an energy bin, averaged over the directions of Q, and divided by N and by the bin's width. Modes under 0.1 THz are left out.

Polymorph F3 is an ensemble of orderings. This covers ordering F3-199 (P1, 40 atoms), ordering F3-105 (P1, 40 atoms) and ordering F3-21 (P1, 40 atoms), which stand for 58%, 23% and 14% of its weight at 300 K, each for itself and for any uncalculated orderings that are assigned to it.

### Ordering F3-199

The phonons are the learned potential's, from a supercell of 200 atoms. In each of 40 shells of Q, 0.25 1/Å thick, 100 vectors were drawn at random. The table gives S(Q, E) in thousandths of fm² per meV and atom, averaged over ranges of Q in 1/Å. Empty rows are skipped. Below the optical modes the scattering comes from few of the vectors, and is the least sure. Warming fills the low modes, but its thermal factor also weakens every one-phonon line, so the warm spectrum can lie under the cold one at high energies.

| Energy (meV) | 20 K, Q 0 to 2 | 20 K, Q 2 to 4 | 20 K, Q 4 to 6 | 20 K, Q 6 to 8 | 20 K, Q 8 to 10 | 300 K, Q 2 to 10 |
| --- | --- | --- | --- | --- | --- | --- |
| 0.0 to 0.7 | 0.4 | 12.4 | 16.4 | 55.9 | 89.2 | 154.6 |
| 0.7 to 1.4 | 4.8 | 58.7 | 76.8 | 134.7 | 249.2 | 486.5 |
| 1.4 to 2.0 | 4.6 | 58.2 | 133.8 | 233.2 | 351.9 | 596.7 |
| 2.0 to 2.7 | 10.3 | 85.3 | 227.0 | 472.7 | 609.7 | 892.1 |
| 2.7 to 3.4 | 19.8 | 146.1 | 427.8 | 780.1 | 1119.2 | 1336.9 |
| 3.4 to 4.1 | 14.9 | 137.6 | 371.6 | 675.1 | 957.5 | 1046.9 |
| 4.1 to 4.7 | 16.4 | 147.2 | 403.4 | 715.4 | 1019.2 | 1030.1 |
| 4.7 to 5.4 | 14.7 | 135.9 | 356.2 | 657.9 | 922.0 | 847.8 |
| 5.4 to 6.1 | 10.7 | 101.5 | 262.7 | 473.9 | 695.2 | 576.9 |
| 6.1 to 6.8 | 9.7 | 82.8 | 210.2 | 365.2 | 566.2 | 422.4 |
| 6.8 to 7.4 | 10.3 | 79.9 | 204.5 | 350.1 | 540.7 | 375.8 |
| 7.4 to 8.1 | 11.1 | 80.3 | 210.9 | 371.5 | 562.0 | 366.3 |
| 8.1 to 8.8 | 10.1 | 74.3 | 191.1 | 335.4 | 508.2 | 309.6 |
| 8.8 to 9.5 | 11.3 | 75.2 | 191.4 | 349.9 | 530.5 | 297.1 |
| 9.5 to 10.1 | 11.7 | 73.5 | 184.5 | 332.5 | 512.1 | 271.8 |
| 10.1 to 10.8 | 11.5 | 72.3 | 183.8 | 336.9 | 482.4 | 253.2 |
| 10.8 to 11.5 | 11.3 | 69.6 | 174.0 | 314.8 | 474.7 | 229.7 |
| 11.5 to 12.2 | 10.2 | 60.7 | 153.7 | 282.1 | 421.4 | 196.0 |
| 12.2 to 12.8 | 7.0 | 40.2 | 110.9 | 188.8 | 279.9 | 130.5 |
| 12.8 to 13.5 | 7.3 | 45.3 | 116.9 | 200.3 | 307.5 | 136.6 |
| 13.5 to 14.2 | 5.8 | 33.2 | 82.8 | 152.0 | 236.2 | 99.2 |
| 14.2 to 14.9 | 4.1 | 23.4 | 62.3 | 112.7 | 168.8 | 69.5 |
| 14.9 to 15.5 | 3.0 | 19.3 | 47.8 | 87.2 | 125.9 | 52.8 |
| 15.5 to 16.2 | 4.1 | 26.7 | 69.5 | 124.1 | 181.4 | 73.2 |
| 16.2 to 16.9 | 2.0 | 12.5 | 31.6 | 58.8 | 84.0 | 32.4 |
| 16.9 to 17.6 | 2.4 | 15.2 | 41.3 | 68.4 | 102.8 | 38.7 |
| 17.6 to 18.2 | 2.6 | 15.4 | 39.5 | 70.9 | 109.9 | 38.6 |
| 18.2 to 18.9 | 1.6 | 10.8 | 25.3 | 48.6 | 68.0 | 24.5 |
| 18.9 to 19.6 | 2.0 | 11.5 | 30.1 | 54.8 | 78.5 | 29.2 |
| 19.6 to 20.3 | 1.5 | 7.9 | 18.9 | 36.6 | 56.0 | 19.6 |
| 20.3 to 20.9 | 1.2 | 7.1 | 18.2 | 29.8 | 43.6 | 16.5 |
| 20.9 to 21.6 | 1.9 | 9.7 | 22.6 | 44.1 | 65.2 | 22.2 |
| 21.6 to 22.3 | 0.3 | 1.8 | 4.4 | 7.0 | 10.3 | 3.8 |
| 22.3 to 23.0 | 1.3 | 5.6 | 14.3 | 31.4 | 44.8 | 11.6 |
| 23.0 to 23.6 | 0.6 | 5.0 | 11.1 | 20.6 | 31.4 | 9.4 |
| 25.7 to 26.3 | 0.2 | 3.4 | 8.5 | 14.7 | 20.7 | 6.6 |

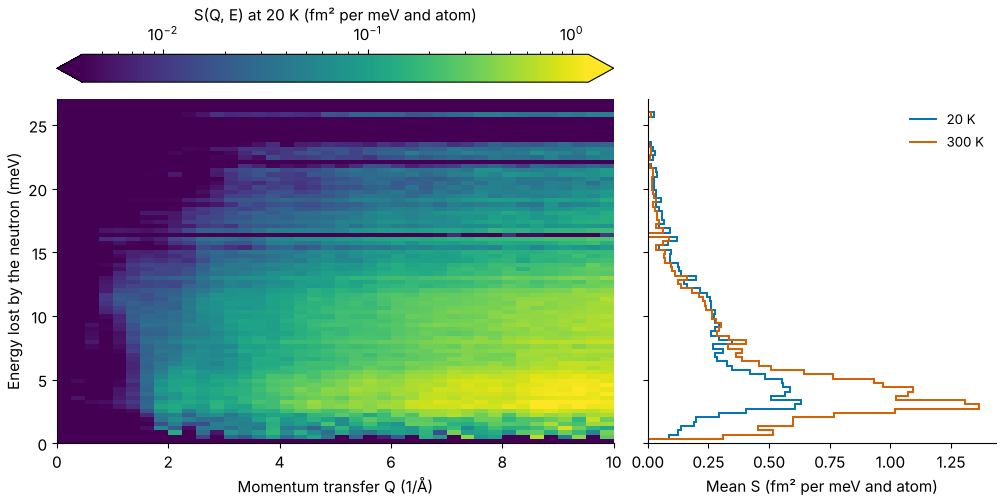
The coherent one-phonon scattering by a powder of ordering F3-199 at 20 K (left, on a logarithmic scale), and its mean over Q from 2 to 10 1/Å at two temperatures (right). The speckle comes from sampling 100 vectors in each shell of Q.

These are the peaks of the mean spectrum at 20 K. A peak is a bin, 0.34 meV wide, that stands over three combined standard errors above the dip between it and any higher one. The search starts after the first bin that lies wholly above 0.1 THz, and at most the ten highest are listed.

| Energy (meV) | THz | S (fm² per meV and atom) | Standard error of S over ten batches of directions |
| --- | --- | --- | --- |
| 3.2 | 0.78 | 0.6294 | ±0.0112 |
| 4.2 | 1.02 | 0.5871 | ±0.0106 |
| 7.3 | 1.76 | 0.3099 | ±0.0033 |
| 7.9 | 1.92 | 0.3449 | ±0.0047 |
| 9.3 | 2.25 | 0.2948 | ±0.0042 |
| 13.0 | 3.14 | 0.1993 | ±0.0020 |
| 16.0 | 3.88 | 0.1191 | ±0.0016 |
| 16.7 | 4.04 | 0.0909 | ±0.0019 |
| 17.4 | 4.21 | 0.0665 | ±0.0011 |
| 19.1 | 4.61 | 0.0531 | ±0.0012 |

### Ordering F3-105

The phonons are the learned potential's, from a supercell of 200 atoms. In each of 40 shells of Q, 0.25 1/Å thick, 100 vectors were drawn at random. The table gives S(Q, E) in thousandths of fm² per meV and atom, averaged over ranges of Q in 1/Å. Empty rows are skipped. Below the optical modes the scattering comes from few of the vectors, and is the least sure. Warming fills the low modes, but its thermal factor also weakens every one-phonon line, so the warm spectrum can lie under the cold one at high energies.

| Energy (meV) | 20 K, Q 0 to 2 | 20 K, Q 2 to 4 | 20 K, Q 4 to 6 | 20 K, Q 6 to 8 | 20 K, Q 8 to 10 | 300 K, Q 2 to 10 |
| --- | --- | --- | --- | --- | --- | --- |
| 0.0 to 0.7 | 0.4 | 7.5 | 40.2 | 18.9 | 65.8 | 146.9 |
| 0.7 to 1.4 | 5.8 | 59.9 | 113.1 | 190.5 | 251.9 | 561.7 |
| 1.4 to 2.1 | 10.9 | 85.3 | 190.2 | 448.1 | 580.4 | 729.0 |
| 2.1 to 2.8 | 20.9 | 146.6 | 401.0 | 695.9 | 1020.3 | 1054.3 |
| 2.8 to 3.4 | 19.1 | 158.0 | 444.4 | 768.9 | 1103.5 | 1213.1 |
| 3.4 to 4.1 | 14.8 | 131.8 | 366.6 | 651.0 | 876.2 | 989.6 |
| 4.1 to 4.8 | 14.5 | 129.9 | 349.3 | 649.3 | 900.3 | 881.6 |
| 4.8 to 5.5 | 13.9 | 130.5 | 336.6 | 599.8 | 857.1 | 760.8 |
| 5.5 to 6.2 | 10.9 | 102.2 | 260.4 | 462.9 | 694.6 | 546.1 |
| 6.2 to 6.9 | 10.5 | 89.3 | 225.1 | 392.2 | 594.8 | 429.3 |
| 6.9 to 7.6 | 10.6 | 81.1 | 210.2 | 363.8 | 588.1 | 368.4 |
| 7.6 to 8.3 | 10.9 | 81.2 | 213.5 | 372.6 | 563.4 | 344.2 |
| 8.3 to 8.9 | 10.6 | 70.5 | 179.1 | 329.8 | 470.9 | 278.8 |
| 8.9 to 9.6 | 11.8 | 77.9 | 194.8 | 359.1 | 546.3 | 290.3 |
| 9.6 to 10.3 | 11.7 | 76.7 | 194.0 | 331.3 | 515.0 | 262.4 |
| 10.3 to 11.0 | 11.4 | 67.8 | 173.9 | 318.8 | 462.0 | 229.0 |
| 11.0 to 11.7 | 10.5 | 64.7 | 158.0 | 288.2 | 437.7 | 203.6 |
| 11.7 to 12.4 | 7.2 | 40.7 | 109.5 | 197.9 | 293.0 | 133.3 |
| 12.4 to 13.1 | 8.2 | 48.4 | 120.8 | 215.6 | 317.8 | 143.7 |
| 13.1 to 13.8 | 6.1 | 34.1 | 94.1 | 164.3 | 238.5 | 104.4 |
| 13.8 to 14.5 | 4.0 | 25.7 | 63.3 | 111.5 | 168.6 | 68.2 |
| 14.5 to 15.1 | 4.8 | 27.9 | 69.1 | 129.6 | 191.8 | 75.4 |
| 15.1 to 15.8 | 3.2 | 19.5 | 49.5 | 89.6 | 130.2 | 51.6 |
| 15.8 to 16.5 | 3.1 | 19.8 | 54.1 | 96.4 | 146.6 | 55.2 |
| 16.5 to 17.2 | 3.1 | 18.5 | 47.8 | 83.1 | 124.5 | 45.3 |
| 17.2 to 17.9 | 2.8 | 18.9 | 47.4 | 85.6 | 124.3 | 45.6 |
| 17.9 to 18.6 | 0.8 | 5.8 | 14.5 | 27.0 | 39.4 | 13.8 |
| 18.6 to 19.3 | 1.7 | 10.3 | 26.1 | 44.2 | 71.1 | 24.3 |
| 19.3 to 20.0 | 2.1 | 13.2 | 34.3 | 59.8 | 92.5 | 31.5 |
| 20.0 to 20.6 | 1.2 | 7.1 | 17.3 | 32.7 | 45.0 | 16.3 |
| 20.6 to 21.3 | 1.2 | 6.4 | 15.0 | 27.1 | 42.0 | 14.0 |
| 21.3 to 22.0 | 0.2 | 0.7 | 1.8 | 4.0 | 7.1 | 1.9 |
| 22.0 to 22.7 | 0.0 | 0.0 | 0.0 | 0.0 | 0.0 | 0.0 |
| 22.7 to 23.4 | 1.1 | 6.3 | 15.0 | 26.5 | 35.0 | 12.5 |
| 23.4 to 24.1 | 0.0 | 0.5 | 1.0 | 2.6 | 3.1 | 1.0 |
| 24.1 to 24.8 | 0.2 | 3.3 | 8.2 | 13.5 | 19.5 | 6.5 |
| 25.5 to 26.2 | 0.6 | 2.4 | 7.2 | 13.3 | 18.6 | 4.5 |
| 26.2 to 26.8 | 1.0 | 6.0 | 13.9 | 31.9 | 44.6 | 10.9 |

These are the peaks of the mean spectrum at 20 K. A peak is a bin, 0.34 meV wide, that stands over three combined standard errors above the dip between it and any higher one. The search starts after the first bin that lies wholly above 0.1 THz, and at most the ten highest are listed.

| Energy (meV) | THz | S (fm² per meV and atom) | Standard error of S over ten batches of directions |
| --- | --- | --- | --- |
| 2.9 | 0.71 | 0.6952 | ±0.0069 |
| 4.0 | 0.96 | 0.5344 | ±0.0065 |
| 7.4 | 1.79 | 0.3290 | ±0.0025 |
| 9.5 | 2.29 | 0.3050 | ±0.0034 |
| 10.8 | 2.62 | 0.2716 | ±0.0037 |
| 12.6 | 3.04 | 0.1812 | ±0.0028 |
| 14.6 | 3.54 | 0.1249 | ±0.0016 |
| 16.3 | 3.95 | 0.0858 | ±0.0018 |
| 17.0 | 4.12 | 0.0804 | ±0.0023 |
| 17.7 | 4.29 | 0.0779 | ±0.0018 |

### Ordering F3-21

The phonons are the learned potential's, from a supercell of 200 atoms. In each of 40 shells of Q, 0.25 1/Å thick, 100 vectors were drawn at random. The table gives S(Q, E) in thousandths of fm² per meV and atom, averaged over ranges of Q in 1/Å. Empty rows are skipped. Below the optical modes the scattering comes from few of the vectors, and is the least sure. Warming fills the low modes, but its thermal factor also weakens every one-phonon line, so the warm spectrum can lie under the cold one at high energies.

| Energy (meV) | 20 K, Q 0 to 2 | 20 K, Q 2 to 4 | 20 K, Q 4 to 6 | 20 K, Q 6 to 8 | 20 K, Q 8 to 10 | 300 K, Q 2 to 10 |
| --- | --- | --- | --- | --- | --- | --- |
| 0.0 to 0.7 | 0.4 | 6.5 | 67.5 | 52.2 | 57.1 | 209.8 |
| 0.7 to 1.3 | 2.1 | 65.8 | 85.9 | 206.8 | 289.9 | 562.7 |
| 1.3 to 2.0 | 11.1 | 82.6 | 190.5 | 439.1 | 576.1 | 721.0 |
| 2.0 to 2.6 | 15.8 | 113.3 | 282.7 | 519.1 | 730.5 | 891.2 |
| 2.6 to 3.3 | 18.3 | 150.9 | 419.4 | 734.9 | 1014.5 | 1173.5 |
| 3.3 to 3.9 | 15.8 | 132.8 | 350.6 | 619.6 | 934.5 | 983.1 |
| 3.9 to 4.6 | 15.4 | 143.2 | 375.6 | 675.6 | 958.0 | 975.2 |
| 4.6 to 5.2 | 13.7 | 133.8 | 349.1 | 617.8 | 891.6 | 825.3 |
| 5.2 to 5.9 | 12.2 | 111.8 | 297.5 | 535.2 | 781.0 | 652.7 |
| 5.9 to 6.5 | 10.4 | 93.2 | 241.0 | 433.7 | 644.6 | 493.4 |
| 6.5 to 7.2 | 9.4 | 75.7 | 199.5 | 352.7 | 526.7 | 372.2 |
| 7.2 to 7.8 | 11.3 | 80.2 | 198.6 | 368.6 | 551.5 | 358.4 |
| 7.8 to 8.5 | 12.0 | 79.7 | 215.3 | 372.5 | 551.6 | 349.0 |
| 8.5 to 9.1 | 10.9 | 73.8 | 188.1 | 345.8 | 496.3 | 293.7 |
| 9.1 to 9.8 | 9.9 | 66.7 | 165.9 | 296.0 | 453.6 | 244.5 |
| 9.8 to 10.4 | 11.7 | 74.2 | 194.8 | 347.2 | 513.9 | 271.2 |
| 10.4 to 11.1 | 11.0 | 70.2 | 171.9 | 312.9 | 481.1 | 234.3 |
| 11.1 to 11.7 | 11.5 | 69.1 | 175.5 | 315.0 | 477.9 | 225.2 |
| 11.7 to 12.4 | 9.3 | 55.0 | 144.0 | 257.8 | 376.9 | 177.0 |
| 12.4 to 13.0 | 6.7 | 39.4 | 103.3 | 184.3 | 272.6 | 122.9 |
| 13.0 to 13.7 | 6.7 | 40.0 | 101.4 | 184.4 | 267.1 | 120.3 |
| 13.7 to 14.3 | 5.6 | 32.5 | 84.8 | 154.9 | 218.8 | 94.1 |
| 14.3 to 15.0 | 3.9 | 21.1 | 52.2 | 98.3 | 155.8 | 58.5 |
| 15.0 to 15.6 | 4.6 | 30.0 | 77.8 | 135.5 | 206.5 | 85.1 |
| 15.6 to 16.3 | 2.6 | 17.0 | 42.5 | 78.1 | 116.1 | 44.6 |
| 16.3 to 16.9 | 2.4 | 15.5 | 41.6 | 73.8 | 108.6 | 40.9 |
| 16.9 to 17.6 | 1.7 | 10.2 | 26.5 | 46.0 | 69.6 | 26.3 |
| 17.6 to 18.2 | 2.6 | 16.0 | 43.5 | 73.6 | 111.8 | 41.3 |
| 18.2 to 18.9 | 1.6 | 10.1 | 24.9 | 45.8 | 66.2 | 25.2 |
| 18.9 to 19.5 | 2.3 | 13.7 | 38.1 | 64.3 | 103.2 | 34.1 |
| 19.5 to 20.2 | 1.2 | 8.0 | 17.0 | 31.9 | 50.7 | 17.6 |
| 20.2 to 20.8 | 1.7 | 9.8 | 23.3 | 47.5 | 60.9 | 23.4 |
| 20.8 to 21.5 | 1.2 | 6.9 | 15.0 | 24.4 | 42.1 | 14.3 |
| 21.5 to 22.1 | 0.8 | 5.1 | 12.5 | 21.0 | 30.5 | 11.0 |
| 23.4 to 24.1 | 0.3 | 3.9 | 10.3 | 18.4 | 26.2 | 8.4 |
| 24.1 to 24.7 | 1.6 | 7.9 | 20.9 | 39.9 | 61.8 | 14.8 |
| 24.7 to 25.4 | 0.1 | 1.5 | 3.7 | 6.5 | 10.1 | 3.0 |

These are the peaks of the mean spectrum at 20 K. A peak is a bin, 0.33 meV wide, that stands over three combined standard errors above the dip between it and any higher one. The search starts after the first bin that lies wholly above 0.1 THz, and at most the ten highest are listed.

| Energy (meV) | THz | S (fm² per meV and atom) | Standard error of S over ten batches of directions |
| --- | --- | --- | --- |
| 3.1 | 0.75 | 0.5963 | ±0.0077 |
| 4.4 | 1.06 | 0.5735 | ±0.0077 |
| 8.3 | 2.01 | 0.3061 | ±0.0021 |
| 8.9 | 2.16 | 0.2852 | ±0.0043 |
| 9.9 | 2.40 | 0.2885 | ±0.0036 |
| 10.9 | 2.64 | 0.2669 | ±0.0031 |
| 11.6 | 2.79 | 0.2686 | ±0.0017 |
| 13.2 | 3.19 | 0.1779 | ±0.0034 |
| 14.2 | 3.42 | 0.1310 | ±0.0028 |
| 15.1 | 3.66 | 0.1435 | ±0.0022 |

### Limits

As a test, six supercells were drawn from the harmonic phonons' own distribution of displacements, with zero-point motion. This is the rms force that the harmonic constants miss in them, as a share of the whole, at the first of 100, 300 and 600 K where it passes 40%. A large share need not shift an element's mean frequency much.

| T (K) | All atoms of ordering F3-199 | Pb | Sr | Br | Mn | Hg | Cs |
| --- | --- | --- | --- | --- | --- | --- | --- |
| 300 | 41% | 32% | 33% | 40% | 50% | 65% | 37% |

| T (K) | All atoms of ordering F3-105 | Mn | Br | Sr | Cs | Hg | Pb |
| --- | --- | --- | --- | --- | --- | --- | --- |
| 100 | 29% | 33% | 28% | 20% | 22% | 52% | 23% |
| 300 | 52% | 41% | 51% | 28% | 33% | 84% | 31% |

| T (K) | All atoms of ordering F3-21 | Pb | Br | Sr | Cs | Hg | Mn |
| --- | --- | --- | --- | --- | --- | --- | --- |
| 100 | 27% | 28% | 26% | 19% | 23% | 53% | 29% |
| 300 | 54% | 40% | 52% | 27% | 41% | 87% | 60% |

The bars cover the sampling alone. Incoherent scattering, absorption, scattering by several phonons and the modes' widths are left out, as is which Q and E an instrument can reach. In ordering F3-199 41% of the rms force at 300 K isn't harmonic, so its values at that temperature and above are rough. In ordering F3-105 52% of the rms force at 300 K isn't harmonic, so its values at that temperature and above are rough. For Hg in ordering F3-105 52% of the rms force isn't harmonic at 100 K, so that element's motion is rough from there. In ordering F3-21 54% of the rms force at 300 K isn't harmonic, so its values at that temperature and above are rough. For Hg in ordering F3-21 53% of the rms force isn't harmonic at 100 K, so that element's motion is rough from there. No separate long-range electric term is added to the phonons, so the splitting of longitudinal from transverse optical modes is missing at Γ and rough near it. Neutrons are strongly absorbed by natural Hg, and that absorption is left out. The potential has no spins, and magnetic scattering is left out.

## Powder patterns and thermal motion of polymorph F3

DFT here is VASP in r²SCAN+rVV10.

The phonons here are calculated in the learned interatomic potential that was used for the structure search.

A powder pattern is how a laboratory would recognise the phase. The lines' places follow from the cell by Bragg's law, λ = 2d sin θ, and their strengths from the structure factor F = Σ f·exp(−2π² g·U·g)·exp(2πi g·r), summed over the atoms. Here g is the reciprocal vector of length 1/d, r an atom's place, U its tensor of mean square displacements, and f its scattering strength. For X-rays f starts at the atomic number and falls with sin θ/λ, and for neutrons it's a fixed length, which doesn't grow with the atomic number. Both come from standard tables for neutral, natural atoms. The wavelength is set to λ = 1.5406 Å (copper Kα₁) throughout.

Polymorph F3 is an ensemble of orderings. Patterns were simulated for ordering F3-199 (P1, 40 atoms), ordering F3-105 (P1, 40 atoms) and ordering F3-21 (P1, 40 atoms), which stand for 58%, 23% and 14% of its weight at 300 K, each for itself and for any uncalculated orderings that are assigned to it. The drawn pattern is their sum with those weights. Each is a periodic ordering, so disorder within a crystal isn't included.

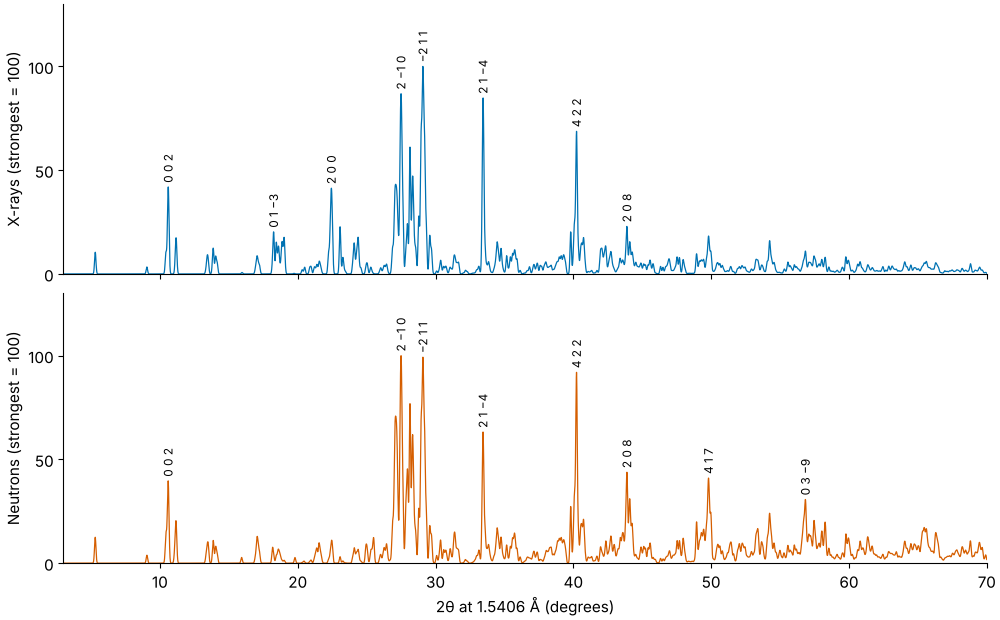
The calculated powder pattern of ordering F3-199, ordering F3-105 and ordering F3-21, added by their weights as separate crystallites, for X-rays (top) and neutrons (bottom). Lines are given a full width of 0.12°, and some strong peaks are labelled, in the conventional cell of ordering F3-199, by the reflection that adds the most at their top.

### Ordering F3-199

DFT's static cell, in P1, has a = 8.899, b = 10.609 and c = 17.083 Å, with α = 84.3°, β = 75.0° and γ = 65.4°. The thermal strain comes from the learned potential's phonons in twelve strained cells. To first order it is the elastic compliance times Σ E·γ/V, where E is a mode's energy with its zero-point part, γ its Grüneisen tensor and V the volume. At 300 K that gives 0.69%, 1.06% and 1.10% along a, b and c. The cell then has a = 8.960, b = 10.721 and c = 17.271 Å, with α = 84.4°, β = 75.0° and γ = 65.5°, which is 3.0% larger in volume. The fractional coordinates are left as DFT's.

#### Thermal motion

An atom of mass m has U = Σ E·e·e*/(m·ω²), averaged over the mesh's wave vectors and summed over the branches, where E is a mode's energy with its zero-point part and e the atom's part of its eigenvector. These come from the learned potential's harmonic phonons, on a mesh of 10×8×4. A finite mesh misses a little of the longest waves' motion. At 300 K the distinct sites have the following, in Å², with B = 8π²U for the mean.

| Element and Wyckoff letter | x | y | z | Least U | Middle | Greatest | Mean U | B |
| --- | --- | --- | --- | --- | --- | --- | --- | --- |
| Pb a | 0.6733 | 0.8504 | 0.0631 | 0.0212 | 0.0223 | 0.0328 | 0.0254 | 2.01 |
| Sr a | 0.3165 | 0.1706 | 0.9380 | 0.0169 | 0.0229 | 0.0235 | 0.0211 | 1.66 |
| Br a | 0.0207 | 0.1799 | 0.4941 | 0.0211 | 0.0251 | 0.0285 | 0.0249 | 1.97 |
| Br a | 0.4570 | 0.8525 | 0.4920 | 0.0232 | 0.0274 | 0.0283 | 0.0263 | 2.08 |
| Br a | 0.5169 | 0.6837 | 0.0031 | 0.0203 | 0.0255 | 0.0304 | 0.0254 | 2.01 |
| Br a | 0.9428 | 0.3570 | 0.9981 | 0.0201 | 0.0275 | 0.0308 | 0.0261 | 2.06 |
| Br a | 0.6086 | 0.4672 | 0.5924 | 0.0216 | 0.0221 | 0.0346 | 0.0261 | 2.06 |
| Br a | 0.8806 | 0.5403 | 0.4007 | 0.0238 | 0.0262 | 0.0286 | 0.0262 | 2.07 |
| Br a | 0.2007 | 0.9568 | 0.9013 | 0.0195 | 0.0259 | 0.0294 | 0.0249 | 1.97 |
| Br a | 0.2780 | 0.0318 | 0.1054 | 0.0211 | 0.0233 | 0.0290 | 0.0244 | 1.93 |
| Br a | 0.8644 | 0.2327 | 0.3019 | 0.0216 | 0.0263 | 0.0297 | 0.0259 | 2.04 |
| Br a | 0.6270 | 0.7923 | 0.6941 | 0.0272 | 0.0301 | 0.0316 | 0.0296 | 2.34 |
| Br a | 0.6648 | 0.7127 | 0.2144 | 0.0243 | 0.0280 | 0.0295 | 0.0273 | 2.15 |
| Br a | 0.8342 | 0.3048 | 0.7838 | 0.0253 | 0.0273 | 0.0310 | 0.0279 | 2.20 |
| Br a | 0.5532 | 0.1862 | 0.4958 | 0.0228 | 0.0242 | 0.0295 | 0.0255 | 2.01 |
| Br a | 0.9577 | 0.8351 | 0.4919 | 0.0215 | 0.0249 | 0.0345 | 0.0270 | 2.13 |
| Br a | 0.0517 | 0.6823 | 0.0014 | 0.0215 | 0.0251 | 0.0308 | 0.0258 | 2.04 |
| Br a | 0.4567 | 0.3391 | 0.0055 | 0.0201 | 0.0244 | 0.0416 | 0.0287 | 2.27 |
| Br a | 0.0730 | 0.4796 | 0.6048 | 0.0229 | 0.0256 | 0.0352 | 0.0279 | 2.20 |
| Br a | 0.4413 | 0.5291 | 0.3915 | 0.0198 | 0.0240 | 0.0288 | 0.0242 | 1.91 |
| Br a | 0.6876 | 0.9723 | 0.8833 | 0.0198 | 0.0258 | 0.0319 | 0.0259 | 2.04 |
| Br a | 0.8468 | 0.0269 | 0.1085 | 0.0222 | 0.0246 | 0.0298 | 0.0255 | 2.02 |
| Br a | 0.3846 | 0.2033 | 0.2778 | 0.0263 | 0.0285 | 0.0305 | 0.0284 | 2.25 |
| Br a | 0.1178 | 0.8132 | 0.7163 | 0.0220 | 0.0274 | 0.0290 | 0.0261 | 2.06 |
| Br a | 0.1697 | 0.7176 | 0.1982 | 0.0247 | 0.0263 | 0.0276 | 0.0262 | 2.07 |
| Br a | 0.3278 | 0.3122 | 0.7801 | 0.0244 | 0.0275 | 0.0306 | 0.0275 | 2.17 |
| Mn a | 0.7323 | 0.3451 | 0.4434 | 0.0211 | 0.0233 | 0.0305 | 0.0250 | 1.97 |
| Hg a | 0.7590 | 0.6773 | 0.5484 | 0.0234 | 0.0326 | 0.0471 | 0.0344 | 2.72 |
| Cs a | 0.0743 | 0.4285 | 0.1722 | 0.0249 | 0.0279 | 0.0325 | 0.0285 | 2.25 |
| Cs a | 0.4219 | 0.5890 | 0.8261 | 0.0252 | 0.0275 | 0.0314 | 0.0281 | 2.22 |
| Cs a | 0.7570 | 0.9309 | 0.3256 | 0.0244 | 0.0259 | 0.0305 | 0.0269 | 2.13 |
| Cs a | 0.7470 | 0.0888 | 0.6671 | 0.0245 | 0.0255 | 0.0286 | 0.0262 | 2.07 |
| Cs a | 0.5815 | 0.4251 | 0.1725 | 0.0242 | 0.0255 | 0.0309 | 0.0268 | 2.12 |
| Cs a | 0.9121 | 0.5982 | 0.8257 | 0.0248 | 0.0282 | 0.0300 | 0.0276 | 2.18 |
| Cs a | 0.2428 | 0.9277 | 0.3241 | 0.0242 | 0.0264 | 0.0306 | 0.0271 | 2.14 |
| Cs a | 0.2476 | 0.0964 | 0.6630 | 0.0247 | 0.0271 | 0.0365 | 0.0294 | 2.32 |
| Mn a | 0.1787 | 0.8392 | 0.0589 | 0.0200 | 0.0241 | 0.0252 | 0.0231 | 1.82 |
| Pb a | 0.8266 | 0.1650 | 0.9365 | 0.0181 | 0.0240 | 0.0302 | 0.0241 | 1.90 |
| Pb a | 0.2357 | 0.3444 | 0.4348 | 0.0224 | 0.0248 | 0.0307 | 0.0260 | 2.05 |
| Sr a | 0.2676 | 0.6669 | 0.5591 | 0.0191 | 0.0213 | 0.0274 | 0.0226 | 1.79 |

| T (K) | Mean U of Pb | Mean U of Sr | Mean U of Br | Mean U of Mn | Mean U of Hg | Mean U of Cs |
| --- | --- | --- | --- | --- | --- | --- |
| 0 | 0.0019 | 0.0024 | 0.0030 | 0.0032 | 0.0023 | 0.0026 |
| 100 | 0.0086 | 0.0077 | 0.0092 | 0.0086 | 0.0116 | 0.0095 |
| 200 | 0.0168 | 0.0147 | 0.0177 | 0.0162 | 0.0230 | 0.0185 |
| 300 | 0.0252 | 0.0218 | 0.0264 | 0.0240 | 0.0344 | 0.0276 |
| 400 | 0.0335 | 0.0290 | 0.0351 | 0.0319 | 0.0458 | 0.0367 |
| 600 | 0.0502 | 0.0435 | 0.0526 | 0.0477 | 0.0687 | 0.0550 |
| 900 | 0.0753 | 0.0651 | 0.0788 | 0.0714 | 0.1030 | 0.0825 |

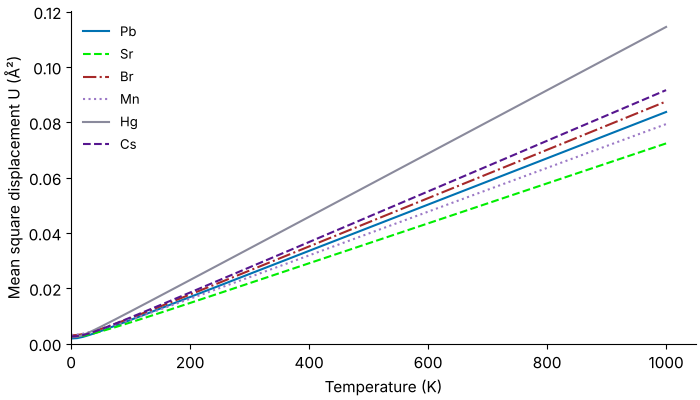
The harmonic mean square displacement along one direction in ordering F3-199, averaged over directions and over each element's atoms. What remains at 0 K is zero-point motion.

#### The strongest X-ray line, worked through

For 4 2 2, d = 2.2399 Å, so 2θ = 40.23° and sin θ/λ = 0.2232 per Å. Each element's sum is over its atoms in the calculated cell of 40, and holds their phases and thermal factors.

| Element | f (electrons) | Sum, real part | Imaginary part |
| --- | --- | --- | --- |
| Pb | 67.61 | −2.756 | −0.178 |
| Sr | 29.01 | −1.843 | −0.031 |
| Br | 26.73 | −20.084 | −0.709 |
| Mn | 18.24 | −1.831 | −0.097 |
| Hg | 66.14 | −0.872 | 0.068 |
| Cs | 42.38 | −7.162 | −0.330 |

Adding f times each sum gives |F| = 1172.1 electrons. The line's strength is |F|² times the number of equivalent reflections, 2, times the Lorentz and polarisation factor (1 + cos²2θ)/(sin²θ·cos θ) = 14.3. Neutrons have the same form without the factor 1 + cos²2θ.

#### Lines

From 2θ = 3.1° to 70°, 603 distinct reflections reach 1% of the strongest for X-rays or for neutrons. These are the 150 strongest. Reflections that overlap are listed apart.

| h k l | d (Å) | 2θ (°) | Equivalents | X-ray F (electrons) | X-ray strength (strongest = 100) | Neutron F (fm) | Neutron strength (strongest = 100) |
| --- | --- | --- | --- | --- | --- | --- | --- |
| 0 0 1 | 16.6819 | 5.29 | 2 | 14.7 | 1.0 | 7.9 | 6.8 |
| 0 1 −1 | 8.4649 | 10.44 | 2 | 97.7 | 11.6 | 23.5 | 15.6 |
| 0 1 1 | 8.3802 | 10.55 | 2 | 102.4 | 12.5 | 23.6 | 15.3 |
| 0 0 2 | 8.3409 | 10.60 | 2 | 189.3 | 42.4 | 31.4 | 27.0 |
| 1 0 1 | 7.9292 | 11.15 | 2 | 74.4 | 5.9 | 15.1 | 5.6 |
| 1 0 0 | 7.9139 | 11.17 | 2 | 94.2 | 9.4 | 10.0 | 2.5 |
| 1 1 0 | 7.9090 | 11.18 | 2 | 70.2 | 5.2 | 21.8 | 11.7 |
| 1 1 1 | 7.8892 | 11.21 | 2 | 99.0 | 10.3 | 11.4 | 3.2 |
| 1 0 2 | 6.5895 | 13.43 | 2 | 98.8 | 7.1 | 15.6 | 4.2 |
| 1 1 2 | 6.5464 | 13.51 | 2 | 99.8 | 7.2 | 21.8 | 8.0 |
| 0 1 −2 | 6.3765 | 13.88 | 2 | 150.1 | 15.4 | 25.9 | 10.8 |
| 0 1 2 | 6.3042 | 14.04 | 2 | 146.7 | 14.4 | 24.6 | 9.5 |
| 1 −1 0 | 5.2019 | 17.03 | 2 | 111.1 | 5.6 | 24.4 | 6.4 |
| 0 2 0 | 4.8785 | 18.17 | 2 | 97.1 | 3.7 | 26.0 | 6.4 |
| 0 1 −3 | 4.8553 | 18.26 | 2 | 253.9 | 25.2 | 18.4 | 3.2 |
| 0 1 3 | 4.8073 | 18.44 | 2 | 265.7 | 27.0 | 15.2 | 2.1 |
| −1 1 1 | 4.7487 | 18.67 | 2 | 131.2 | 6.4 | 20.7 | 3.8 |
| 0 2 −1 | 4.6970 | 18.88 | 2 | 235.1 | 20.2 | 10.2 | 0.9 |
| 0 2 1 | 4.6679 | 19.00 | 2 | 256.8 | 23.7 | 11.7 | 1.2 |
| 0 2 −2 | 4.2325 | 20.97 | 2 | 137.9 | 5.6 | 15.9 | 1.8 |
| 1 2 −2 | 4.1476 | 21.41 | 2 | 153.0 | 6.6 | 28.2 | 5.5 |
| 2 0 2 | 3.9646 | 22.41 | 2 | 290.9 | 21.6 | 23.7 | 3.5 |
| 2 0 0 | 3.9570 | 22.45 | 2 | 291.2 | 21.6 | 25.7 | 4.1 |
| 2 2 0 | 3.9545 | 22.47 | 2 | 292.5 | 21.8 | 24.2 | 3.7 |
| 2 2 2 | 3.9446 | 22.52 | 2 | 284.9 | 20.5 | 25.6 | 4.1 |
| 0 1 −4 | 3.8509 | 23.08 | 2 | 322.8 | 25.1 | 21.0 | 2.6 |
| 0 1 4 | 3.8189 | 23.27 | 2 | 249.4 | 14.7 | 16.0 | 1.5 |
| 0 2 −3 | 3.6884 | 24.11 | 2 | 294.1 | 19.0 | 38.0 | 7.9 |
| 2 0 −1 | 3.6571 | 24.32 | 2 | 175.0 | 6.6 | 16.7 | 1.5 |
| 2 2 3 | 3.6464 | 24.39 | 2 | 189.3 | 7.7 | 15.4 | 1.3 |
| 0 2 3 | 3.6464 | 24.39 | 2 | 295.9 | 18.8 | 35.5 | 6.7 |
| 2 1 −2 | 3.4897 | 25.50 | 2 | 12.1 | 0.0 | 37.8 | 7.0 |
| 2 1 4 | 3.4874 | 25.52 | 2 | 15.8 | 0.0 | 37.1 | 6.7 |
| 1 1 5 | 3.3661 | 26.46 | 2 | 171.2 | 5.3 | 39.0 | 6.9 |
| 2 −1 1 | 3.3062 | 26.95 | 2 | 176.6 | 5.4 | 40.8 | 7.3 |
| 2 0 4 | 3.2947 | 27.04 | 2 | 380.2 | 24.9 | 82.8 | 30.0 |
| 2 3 1 | 3.2932 | 27.05 | 2 | 198.6 | 6.8 | 44.2 | 8.5 |
| 2 2 −2 | 3.2902 | 27.08 | 2 | 388.5 | 25.9 | 85.4 | 31.8 |
| 2 0 −2 | 3.2816 | 27.15 | 2 | 401.4 | 27.5 | 85.0 | 31.4 |
| 2 2 4 | 3.2732 | 27.22 | 2 | 422.0 | 30.3 | 89.4 | 34.5 |
| 2 −1 2 | 3.2477 | 27.44 | 2 | 522.4 | 45.6 | 97.3 | 40.3 |
| 2 −1 0 | 3.2386 | 27.52 | 2 | 532.3 | 47.0 | 93.6 | 37.1 |
| 2 3 0 | 3.2359 | 27.54 | 2 | 513.2 | 43.7 | 95.4 | 38.5 |
| 2 3 2 | 3.2257 | 27.63 | 2 | 539.5 | 47.9 | 95.2 | 38.1 |
| 0 3 −1 | 3.1992 | 27.87 | 2 | 55.8 | 0.5 | 50.6 | 10.6 |
| 0 2 −4 | 3.1883 | 27.96 | 2 | 480.9 | 37.1 | 97.8 | 39.3 |
| 0 3 1 | 3.1854 | 27.99 | 2 | 68.8 | 0.8 | 52.8 | 11.4 |
| 0 1 −5 | 3.1681 | 28.14 | 2 | 648.4 | 66.5 | 118.3 | 56.8 |
| 0 2 4 | 3.1521 | 28.29 | 2 | 464.3 | 33.7 | 100.0 | 40.1 |
| 0 1 5 | 3.1458 | 28.35 | 2 | 620.5 | 60.0 | 115.0 | 52.9 |
| −1 2 2 | 3.1434 | 28.37 | 2 | 176.8 | 4.9 | 37.2 | 5.5 |
| 2 −1 3 | 3.0813 | 28.95 | 2 | 734.4 | 80.4 | 125.5 | 60.6 |
| 2 3 −1 | 3.0718 | 29.05 | 2 | 739.5 | 80.9 | 126.1 | 60.8 |
| −2 1 1 | 3.0659 | 29.10 | 2 | 712.7 | 74.9 | 118.9 | 53.8 |
| 2 3 3 | 3.0544 | 29.21 | 2 | 694.6 | 70.5 | 115.1 | 50.1 |
| 0 3 −2 | 3.0421 | 29.34 | 2 | 440.6 | 28.1 | 75.3 | 21.2 |
| 0 3 2 | 3.0184 | 29.57 | 2 | 468.3 | 31.2 | 78.1 | 22.5 |
| 3 1 2 | 2.9427 | 30.35 | 2 | 185.0 | 4.6 | 47.1 | 7.8 |
| 3 2 1 | 2.9396 | 30.38 | 2 | 213.6 | 6.1 | 46.0 | 7.4 |
| 0 1 −6 | 2.6820 | 33.38 | 2 | 408.0 | 18.3 | 73.2 | 15.8 |
| 2 1 −4 | 2.6767 | 33.45 | 2 | 684.1 | 51.1 | 94.7 | 26.3 |
| 2 1 6 | 2.6749 | 33.47 | 2 | 682.2 | 50.8 | 94.8 | 26.3 |
| 0 1 6 | 2.6658 | 33.59 | 2 | 424.5 | 19.5 | 82.7 | 19.9 |
| 2 −2 0 | 2.6010 | 34.45 | 2 | 239.4 | 5.9 | 39.0 | 4.2 |
| 2 4 0 | 2.5989 | 34.48 | 2 | 254.2 | 6.6 | 47.6 | 6.3 |
| 2 4 2 | 2.5911 | 34.59 | 2 | 252.1 | 6.5 | 41.3 | 4.7 |
| 0 3 −4 | 2.5792 | 34.75 | 2 | 364.5 | 13.4 | 58.7 | 9.4 |
| 0 3 4 | 2.5504 | 35.16 | 2 | 413.0 | 16.7 | 67.1 | 12.0 |
| 2 −2 3 | 2.5207 | 35.59 | 2 | 320.8 | 9.8 | 50.9 | 6.8 |
| 2 4 −1 | 2.5126 | 35.71 | 2 | 311.8 | 9.2 | 49.5 | 6.4 |
| −2 2 1 | 2.5078 | 35.78 | 2 | 309.2 | 9.0 | 48.8 | 6.2 |
| 2 4 3 | 2.4987 | 35.91 | 2 | 320.9 | 9.6 | 52.0 | 6.9 |
| 0 4 −1 | 2.4176 | 37.16 | 2 | 269.5 | 6.3 | 46.6 | 5.2 |
| 2 −2 4 | 2.3909 | 37.59 | 2 | 262.3 | 5.8 | 27.4 | 1.8 |
| 0 3 −5 | 2.3425 | 38.40 | 2 | 269.1 | 5.8 | 56.8 | 7.4 |
| 0 3 5 | 2.3156 | 38.86 | 2 | 267.1 | 5.6 | 54.6 | 6.7 |
| 0 1 7 | 2.3089 | 38.98 | 2 | 336.9 | 8.9 | 56.0 | 6.9 |
| 2 0 −5 | 2.2926 | 39.27 | 2 | 285.4 | 6.3 | 50.4 | 5.6 |
| 2 2 7 | 2.2891 | 39.33 | 2 | 301.2 | 6.9 | 53.6 | 6.3 |
| 0 4 −3 | 2.2433 | 40.16 | 2 | 508.5 | 18.9 | 96.9 | 19.7 |
| 4 2 2 | 2.2399 | 40.23 | 2 | 1172.1 | 100.0 | 218.5 | 100.0 |
| 2 −2 5 | 2.2378 | 40.27 | 2 | 505.4 | 18.5 | 89.5 | 16.8 |
| 2 4 −3 | 2.2326 | 40.37 | 2 | 516.4 | 19.3 | 92.0 | 17.6 |
| 0 4 3 | 2.2244 | 40.52 | 2 | 500.9 | 18.0 | 97.0 | 19.4 |
| −2 2 3 | 2.2198 | 40.61 | 2 | 504.3 | 18.1 | 86.9 | 15.5 |
| 2 4 5 | 2.2131 | 40.74 | 2 | 498.1 | 17.6 | 85.4 | 14.9 |
| 0 2 −7 | 2.1511 | 41.97 | 2 | 405.6 | 10.9 | 57.9 | 6.5 |
| 2 −3 1 | 2.1459 | 42.07 | 2 | 390.9 | 10.1 | 34.5 | 2.3 |
| 2 5 1 | 2.1387 | 42.22 | 2 | 379.7 | 9.4 | 32.3 | 2.0 |
| 2 −1 7 | 2.1356 | 42.29 | 2 | 297.3 | 5.8 | 23.2 | 1.0 |
| 2 3 −5 | 2.1332 | 42.34 | 2 | 293.3 | 5.6 | 23.1 | 1.0 |
| 0 2 7 | 2.1316 | 42.37 | 2 | 462.4 | 13.9 | 71.2 | 9.7 |
| −2 1 5 | 2.1203 | 42.61 | 2 | 332.1 | 7.1 | 32.0 | 1.9 |
| 2 3 7 | 2.1158 | 42.70 | 2 | 326.8 | 6.8 | 30.6 | 1.8 |
| 0 0 8 | 2.0852 | 43.36 | 2 | 309.5 | 5.9 | 17.3 | 0.6 |
| 2 −3 3 | 2.0831 | 43.40 | 2 | 328.8 | 6.6 | 77.7 | 11.1 |
| 2 5 −1 | 2.0769 | 43.54 | 2 | 316.3 | 6.1 | 74.9 | 10.2 |
| −2 3 1 | 2.0733 | 43.62 | 2 | 292.7 | 5.2 | 72.7 | 9.6 |
| 2 5 3 | 2.0665 | 43.77 | 2 | 290.0 | 5.1 | 72.8 | 9.6 |
| 2 0 8 | 2.0612 | 43.89 | 2 | 511.9 | 15.7 | 108.9 | 21.3 |
| 2 2 −6 | 2.0608 | 43.90 | 2 | 504.9 | 15.3 | 107.4 | 20.7 |
| 2 0 −6 | 2.0537 | 44.06 | 2 | 512.2 | 15.6 | 111.0 | 22.0 |
| 2 2 8 | 2.0510 | 44.12 | 2 | 485.6 | 14.0 | 104.5 | 19.4 |
| 2 −3 4 | 2.0086 | 45.10 | 2 | 322.6 | 5.9 | 63.9 | 7.0 |
| 2 5 −2 | 2.0032 | 45.23 | 2 | 336.9 | 6.4 | 67.6 | 7.8 |
| −2 3 2 | 1.9954 | 45.42 | 2 | 337.9 | 6.3 | 67.4 | 7.7 |
| 2 5 4 | 1.9892 | 45.57 | 2 | 340.1 | 6.4 | 67.4 | 7.6 |
| 0 4 −5 | 1.9800 | 45.79 | 2 | 360.2 | 7.1 | 38.6 | 2.5 |
| 0 4 5 | 1.9584 | 46.32 | 2 | 351.4 | 6.5 | 41.0 | 2.7 |
| 0 5 −2 | 1.9050 | 47.70 | 2 | 402.6 | 8.0 | 69.9 | 7.6 |
| 0 5 2 | 1.8953 | 47.96 | 2 | 434.8 | 9.3 | 75.7 | 8.8 |
| 2 0 9 | 1.8597 | 48.94 | 2 | 353.8 | 5.9 | 76.4 | 8.7 |
| 2 2 −7 | 1.8595 | 48.94 | 2 | 362.5 | 6.2 | 78.4 | 9.2 |
| 2 0 −7 | 1.8534 | 49.12 | 2 | 351.4 | 5.7 | 67.1 | 6.7 |
| 2 2 9 | 1.8513 | 49.18 | 2 | 355.8 | 5.9 | 68.4 | 6.9 |
| 4 0 6 | 1.8346 | 49.65 | 2 | 336.8 | 5.1 | 80.9 | 9.5 |
| 4 4 −2 | 1.8310 | 49.76 | 2 | 337.1 | 5.1 | 80.8 | 9.4 |
| 4 1 7 | 1.8295 | 49.80 | 2 | 471.1 | 10.0 | 100.8 | 14.7 |
| 4 0 −2 | 1.8285 | 49.83 | 2 | 318.4 | 4.6 | 81.9 | 9.7 |
| 4 3 −3 | 1.8284 | 49.83 | 2 | 457.0 | 9.4 | 96.9 | 13.6 |
| 4 1 −3 | 1.8263 | 49.89 | 2 | 441.7 | 8.7 | 96.8 | 13.5 |
| 4 4 6 | 1.8232 | 49.98 | 2 | 319.6 | 4.6 | 82.3 | 9.7 |
| 4 3 7 | 1.8230 | 49.99 | 2 | 435.9 | 8.5 | 94.1 | 12.7 |
| 4 −1 0 | 1.8021 | 50.61 | 2 | 341.0 | 5.0 | 64.6 | 5.9 |
| 4 5 0 | 1.8007 | 50.65 | 2 | 322.7 | 4.5 | 65.1 | 6.0 |
| 4 5 4 | 1.7954 | 50.81 | 2 | 342.8 | 5.0 | 67.1 | 6.3 |
| 4 3 −4 | 1.7189 | 53.25 | 2 | 331.9 | 4.3 | 68.7 | 6.1 |
| 4 1 −4 | 1.7164 | 53.33 | 2 | 317.6 | 3.9 | 70.0 | 6.3 |
| 4 3 8 | 1.7134 | 53.43 | 2 | 322.4 | 4.0 | 72.9 | 6.8 |
| 2 −3 7 | 1.7069 | 53.65 | 2 | 295.0 | 3.3 | 72.8 | 6.8 |
| 2 5 −5 | 1.7038 | 53.76 | 2 | 304.1 | 3.5 | 74.8 | 7.1 |
| 0 5 −5 | 1.6930 | 54.13 | 2 | 190.0 | 1.3 | 72.4 | 6.6 |
| −2 3 5 | 1.6907 | 54.21 | 2 | 312.7 | 3.6 | 77.9 | 7.6 |
| 2 0 10 | 1.6900 | 54.23 | 2 | 405.4 | 6.1 | 61.5 | 4.8 |
| 2 2 −8 | 1.6900 | 54.23 | 2 | 392.5 | 5.7 | 58.3 | 4.3 |
| 2 5 7 | 1.6867 | 54.35 | 2 | 316.1 | 3.7 | 78.7 | 7.8 |
| 0 0 10 | 1.6682 | 55.00 | 2 | 135.2 | 0.7 | 75.0 | 6.9 |
| 2 −4 5 | 1.6524 | 55.57 | 2 | 397.3 | 5.5 | 67.9 | 5.6 |
| 0 3 −9 | 1.6184 | 56.84 | 2 | 592.5 | 11.7 | 137.6 | 22.1 |
| 0 3 9 | 1.6024 | 57.46 | 2 | 579.5 | 10.9 | 130.0 | 19.4 |
| 0 6 −2 | 1.5996 | 57.57 | 2 | 473.0 | 7.2 | 88.9 | 9.1 |
| 0 6 2 | 1.5927 | 57.85 | 2 | 428.5 | 5.9 | 82.5 | 7.7 |
| 4 −2 5 | 1.5878 | 58.04 | 2 | 389.4 | 4.8 | 82.3 | 7.7 |
| 4 6 −1 | 1.5824 | 58.26 | 2 | 395.1 | 4.9 | 85.1 | 8.1 |
| −4 2 1 | 1.5814 | 58.30 | 2 | 384.5 | 4.6 | 82.0 | 7.5 |
| 4 6 5 | 1.5753 | 58.55 | 2 | 380.4 | 4.5 | 82.5 | 7.6 |
| 6 1 5 | 1.4096 | 66.25 | 2 | 443.5 | 4.7 | 99.2 | 9.2 |
| 6 1 1 | 1.4083 | 66.32 | 2 | 437.6 | 4.5 | 94.3 | 8.3 |
| 6 5 1 | 1.4068 | 66.40 | 2 | 453.1 | 4.8 | 100.5 | 9.4 |
| 6 5 5 | 1.4050 | 66.50 | 2 | 405.8 | 3.9 | 85.3 | 6.7 |

### Ordering F3-105

DFT's static cell, in P1, has a = 8.944, b = 10.662 and c = 17.026 Å, with α = 84.7°, β = 74.8° and γ = 65.3°. The thermal strain comes from the learned potential's phonons in twelve strained cells. To first order it is the elastic compliance times Σ E·γ/V, where E is a mode's energy with its zero-point part, γ its Grüneisen tensor and V the volume. At 300 K that gives 1.19%, 0.86% and 1.10% along a, b and c. The cell then has a = 9.051, b = 10.753 and c = 17.214 Å, with α = 84.9°, β = 74.8° and γ = 65.2°, which is 3.2% larger in volume. The fractional coordinates are left as DFT's.

#### Thermal motion

An atom of mass m has U = Σ E·e·e*/(m·ω²), averaged over the mesh's wave vectors and summed over the branches, where E is a mode's energy with its zero-point part and e the atom's part of its eigenvector. These come from the learned potential's harmonic phonons, on a mesh of 10×8×4. A finite mesh misses a little of the longest waves' motion. At 300 K the distinct sites have the following, in Å², with B = 8π²U for the mean.

| Element and Wyckoff letter | x | y | z | Least U | Middle | Greatest | Mean U | B |
| --- | --- | --- | --- | --- | --- | --- | --- | --- |
| Mn a | 0.9864 | 0.8487 | 0.9573 | 0.0207 | 0.0231 | 0.0306 | 0.0248 | 1.96 |
| Mn a | 0.0066 | 0.1724 | 0.0582 | 0.0205 | 0.0280 | 0.0295 | 0.0260 | 2.06 |
| Br a | 0.7983 | 0.1588 | 0.5005 | 0.0245 | 0.0294 | 0.0340 | 0.0293 | 2.31 |
| Br a | 0.6961 | 0.8403 | 0.5059 | 0.0211 | 0.0257 | 0.0408 | 0.0292 | 2.30 |
| Br a | 0.7929 | 0.7020 | 0.0067 | 0.0203 | 0.0238 | 0.0335 | 0.0259 | 2.04 |
| Br a | 0.7255 | 0.3441 | 0.0010 | 0.0243 | 0.0254 | 0.0280 | 0.0259 | 2.05 |
| Br a | 0.9535 | 0.4630 | 0.3852 | 0.0213 | 0.0269 | 0.0315 | 0.0265 | 2.10 |
| Br a | 0.5329 | 0.5400 | 0.6193 | 0.0234 | 0.0296 | 0.0402 | 0.0310 | 2.45 |
| Br a | 0.8525 | 0.9887 | 0.0972 | 0.0193 | 0.0258 | 0.0287 | 0.0246 | 1.94 |
| Br a | 0.6660 | 0.0518 | 0.9107 | 0.0238 | 0.0243 | 0.0327 | 0.0269 | 2.13 |
| Br a | 0.9062 | 0.2128 | 0.7208 | 0.0252 | 0.0279 | 0.0332 | 0.0288 | 2.27 |
| Br a | 0.5788 | 0.8036 | 0.2862 | 0.0274 | 0.0296 | 0.0313 | 0.0294 | 2.32 |
| Br a | 0.6242 | 0.7122 | 0.7873 | 0.0230 | 0.0269 | 0.0299 | 0.0266 | 2.10 |
| Br a | 0.8702 | 0.2938 | 0.1991 | 0.0212 | 0.0271 | 0.0282 | 0.0255 | 2.01 |
| Br a | 0.2849 | 0.1624 | 0.5001 | 0.0242 | 0.0302 | 0.0363 | 0.0302 | 2.38 |
| Br a | 0.2048 | 0.8415 | 0.5026 | 0.0209 | 0.0248 | 0.0368 | 0.0275 | 2.17 |
| Br a | 0.2673 | 0.6807 | 0.0043 | 0.0220 | 0.0245 | 0.0262 | 0.0243 | 1.92 |
| Br a | 0.1918 | 0.3242 | 0.9989 | 0.0238 | 0.0251 | 0.0347 | 0.0279 | 2.20 |
| Br a | 0.4438 | 0.4619 | 0.3860 | 0.0209 | 0.0303 | 0.0311 | 0.0274 | 2.17 |
| Br a | 0.0530 | 0.5439 | 0.6132 | 0.0223 | 0.0242 | 0.0361 | 0.0275 | 2.17 |
| Br a | 0.2923 | 0.9962 | 0.1087 | 0.0184 | 0.0264 | 0.0435 | 0.0294 | 2.32 |
| Br a | 0.1272 | 0.0400 | 0.9071 | 0.0211 | 0.0232 | 0.0242 | 0.0228 | 1.80 |
| Br a | 0.4120 | 0.2026 | 0.7217 | 0.0267 | 0.0303 | 0.0323 | 0.0298 | 2.35 |
| Br a | 0.0782 | 0.8022 | 0.2825 | 0.0238 | 0.0276 | 0.0313 | 0.0276 | 2.18 |
| Br a | 0.0949 | 0.7410 | 0.8135 | 0.0211 | 0.0271 | 0.0317 | 0.0266 | 2.10 |
| Br a | 0.3840 | 0.2883 | 0.1961 | 0.0235 | 0.0285 | 0.0312 | 0.0277 | 2.19 |
| Sr a | 0.4702 | 0.8598 | 0.9458 | 0.0191 | 0.0211 | 0.0322 | 0.0241 | 1.91 |
| Sr a | 0.0716 | 0.6633 | 0.4391 | 0.0177 | 0.0223 | 0.0250 | 0.0217 | 1.71 |
| Cs a | 0.4849 | 0.4321 | 0.8382 | 0.0250 | 0.0285 | 0.0331 | 0.0289 | 2.28 |
| Cs a | 0.9963 | 0.5799 | 0.1694 | 0.0249 | 0.0259 | 0.0319 | 0.0275 | 2.17 |
| Cs a | 0.3172 | 0.9221 | 0.6789 | 0.0247 | 0.0276 | 0.0287 | 0.0270 | 2.13 |
| Cs a | 0.1634 | 0.0883 | 0.3223 | 0.0233 | 0.0276 | 0.0282 | 0.0263 | 2.08 |
| Cs a | 0.9932 | 0.4389 | 0.8335 | 0.0252 | 0.0271 | 0.0313 | 0.0279 | 2.20 |
| Cs a | 0.4962 | 0.5910 | 0.1677 | 0.0252 | 0.0276 | 0.0337 | 0.0288 | 2.28 |
| Cs a | 0.8286 | 0.9224 | 0.6779 | 0.0262 | 0.0267 | 0.0304 | 0.0278 | 2.19 |
| Cs a | 0.6712 | 0.0859 | 0.3228 | 0.0263 | 0.0279 | 0.0317 | 0.0287 | 2.26 |
| Hg a | 0.5142 | 0.1852 | 0.0514 | 0.0220 | 0.0676 | 0.0838 | 0.0578 | 4.56 |
| Pb a | 0.9155 | 0.3432 | 0.5668 | 0.0213 | 0.0236 | 0.0310 | 0.0253 | 2.00 |
| Pb a | 0.5716 | 0.6634 | 0.4382 | 0.0187 | 0.0269 | 0.0282 | 0.0246 | 1.94 |
| Pb a | 0.4248 | 0.3333 | 0.5654 | 0.0205 | 0.0260 | 0.0266 | 0.0244 | 1.92 |

| T (K) | Mean U of Mn | Mean U of Br | Mean U of Sr | Mean U of Cs | Mean U of Hg | Mean U of Pb |
| --- | --- | --- | --- | --- | --- | --- |
| 0 | 0.0032 | 0.0030 | 0.0024 | 0.0026 | 0.0029 | 0.0018 |
| 100 | 0.0091 | 0.0096 | 0.0080 | 0.0096 | 0.0194 | 0.0084 |
| 200 | 0.0171 | 0.0184 | 0.0154 | 0.0187 | 0.0386 | 0.0166 |
| 300 | 0.0254 | 0.0274 | 0.0229 | 0.0279 | 0.0578 | 0.0248 |
| 400 | 0.0337 | 0.0365 | 0.0305 | 0.0371 | 0.0770 | 0.0330 |
| 600 | 0.0505 | 0.0546 | 0.0456 | 0.0556 | 0.1155 | 0.0494 |
| 900 | 0.0756 | 0.0819 | 0.0683 | 0.0833 | 0.1732 | 0.0741 |

#### The strongest X-ray line, worked through

For 4 2 2, d = 2.2627 Å, so 2θ = 39.81° and sin θ/λ = 0.2210 per Å. Each element's sum is over its atoms in the calculated cell of 40, and holds their phases and thermal factors.

| Element | f (electrons) | Sum, real part | Imaginary part |
| --- | --- | --- | --- |
| Mn | 18.32 | −1.742 | −0.251 |
| Br | 26.83 | −20.194 | 0.910 |
| Sr | 29.10 | −1.860 | 0.098 |
| Cs | 42.52 | −7.160 | 0.304 |
| Hg | 66.33 | −0.715 | −0.135 |
| Pb | 67.79 | −2.767 | 0.184 |

Adding f times each sum gives |F| = 1167.9 electrons. The line's strength is |F|² times the number of equivalent reflections, 2, times the Lorentz and polarisation factor (1 + cos²2θ)/(sin²θ·cos θ) = 14.6. Neutrons have the same form without the factor 1 + cos²2θ.

#### Lines

From 2θ = 3.1° to 70°, 540 distinct reflections reach 1% of the strongest for X-rays or for neutrons. These are the 150 strongest. Reflections that overlap are listed apart.

| h k l | d (Å) | 2θ (°) | Equivalents | X-ray F (electrons) | X-ray strength (strongest = 100) | Neutron F (fm) | Neutron strength (strongest = 100) |
| --- | --- | --- | --- | --- | --- | --- | --- |
| 0 0 1 | 16.6089 | 5.32 | 2 | 61.2 | 17.4 | 14.3 | 21.8 |
| 0 1 0 | 9.7612 | 9.05 | 2 | 94.0 | 14.1 | 11.8 | 5.2 |
| 0 1 1 | 8.3271 | 10.62 | 2 | 125.0 | 18.1 | 22.8 | 13.9 |
| 0 0 2 | 8.3044 | 10.64 | 2 | 198.1 | 45.2 | 30.7 | 25.2 |
| 1 0 1 | 7.9943 | 11.06 | 2 | 12.3 | 0.2 | 17.8 | 7.8 |
| 1 0 0 | 7.9603 | 11.11 | 2 | 71.6 | 5.4 | 22.0 | 12.0 |
| 1 1 1 | 7.9442 | 11.13 | 2 | 86.6 | 7.9 | 9.2 | 2.1 |
| 1 0 2 | 6.6279 | 13.35 | 2 | 71.5 | 3.7 | 18.4 | 5.8 |
| 0 1 −2 | 6.4027 | 13.82 | 2 | 142.5 | 13.8 | 21.1 | 7.1 |
| 0 1 2 | 6.2502 | 14.16 | 2 | 188.7 | 23.0 | 29.8 | 13.6 |
| 0 2 0 | 4.8806 | 18.16 | 2 | 100.8 | 3.9 | 24.7 | 5.7 |
| 0 1 −3 | 4.8669 | 18.21 | 2 | 162.0 | 10.1 | 6.5 | 0.4 |
| 1 −1 2 | 4.8082 | 18.44 | 2 | 62.7 | 1.5 | 26.2 | 6.2 |
| 0 1 3 | 4.7660 | 18.60 | 2 | 337.8 | 42.2 | 21.8 | 4.2 |
| 0 2 −1 | 4.7138 | 18.81 | 2 | 275.2 | 27.4 | 14.4 | 1.8 |
| 0 2 1 | 4.6520 | 19.06 | 2 | 223.7 | 17.6 | 7.9 | 0.5 |
| 2 1 0 | 4.3676 | 20.32 | 2 | 134.3 | 5.6 | 8.5 | 0.5 |
| 0 2 −2 | 4.2533 | 20.87 | 2 | 217.4 | 13.8 | 18.3 | 2.4 |
| 2 0 2 | 3.9971 | 22.22 | 2 | 293.5 | 22.1 | 20.0 | 2.5 |
| 2 2 0 | 3.9933 | 22.24 | 2 | 300.6 | 23.1 | 24.1 | 3.6 |
| 2 0 0 | 3.9802 | 22.32 | 2 | 280.8 | 20.0 | 20.5 | 2.6 |
| 2 2 2 | 3.9721 | 22.36 | 2 | 288.4 | 21.0 | 22.8 | 3.2 |
| 0 1 −4 | 3.8549 | 23.05 | 2 | 390.3 | 36.1 | 25.8 | 3.9 |
| 0 2 −3 | 3.7063 | 23.99 | 2 | 302.4 | 19.9 | 42.9 | 10.0 |
| 2 0 3 | 3.6962 | 24.06 | 2 | 185.7 | 7.5 | 3.2 | 0.1 |
| 2 2 −1 | 3.6948 | 24.07 | 2 | 185.0 | 7.4 | 5.6 | 0.2 |
| 0 2 3 | 3.6175 | 24.59 | 2 | 251.6 | 13.1 | 24.6 | 3.1 |
| 2 1 −2 | 3.5060 | 25.38 | 2 | 53.3 | 0.5 | 35.2 | 6.0 |
| 1 3 −1 | 3.4315 | 25.94 | 2 | 130.5 | 3.2 | 35.6 | 5.9 |
| 1 1 −4 | 3.3804 | 26.34 | 2 | 137.5 | 3.4 | 35.7 | 5.8 |
| 2 −1 1 | 3.3218 | 26.82 | 2 | 200.3 | 6.9 | 43.9 | 8.5 |
| 2 3 1 | 3.3150 | 26.87 | 2 | 197.2 | 6.7 | 41.9 | 7.7 |
| 2 2 −2 | 3.3142 | 26.88 | 2 | 343.6 | 20.3 | 70.9 | 22.0 |
| 2 0 4 | 3.3140 | 26.88 | 2 | 349.7 | 21.0 | 74.7 | 24.3 |
| 2 0 −2 | 3.2851 | 27.12 | 2 | 450.9 | 34.2 | 100.3 | 43.2 |
| 2 2 4 | 3.2782 | 27.18 | 2 | 448.9 | 33.8 | 100.9 | 43.6 |
| 2 −1 2 | 3.2672 | 27.27 | 2 | 435.5 | 31.6 | 74.2 | 23.4 |
| 2 3 0 | 3.2618 | 27.32 | 2 | 439.2 | 32.0 | 73.3 | 22.8 |
| 2 −1 0 | 3.2475 | 27.44 | 2 | 666.6 | 73.0 | 123.1 | 63.6 |
| 2 3 2 | 3.2400 | 27.51 | 2 | 686.1 | 77.0 | 128.7 | 69.3 |
| 0 3 −1 | 3.2078 | 27.79 | 2 | 51.5 | 0.4 | 49.8 | 10.2 |
| 0 2 −4 | 3.2014 | 27.85 | 2 | 571.3 | 52.0 | 119.7 | 58.5 |
| 0 3 1 | 3.1784 | 28.05 | 2 | 35.3 | 0.2 | 47.5 | 9.1 |
| 0 1 −5 | 3.1684 | 28.14 | 2 | 753.0 | 88.3 | 147.4 | 87.0 |
| 0 2 4 | 3.1251 | 28.54 | 2 | 387.1 | 22.6 | 76.8 | 23.0 |
| 0 1 5 | 3.1215 | 28.57 | 2 | 478.0 | 34.5 | 80.8 | 25.4 |
| 2 −1 3 | 3.1011 | 28.77 | 2 | 702.0 | 73.3 | 115.9 | 51.6 |
| 2 3 −1 | 3.0975 | 28.80 | 2 | 684.8 | 69.5 | 113.0 | 48.9 |
| −2 1 1 | 3.0677 | 29.09 | 2 | 701.4 | 71.4 | 118.2 | 52.6 |
| 2 1 −3 | 3.0614 | 29.15 | 2 | 193.2 | 5.4 | 40.3 | 6.1 |
| 2 3 3 | 3.0603 | 29.16 | 2 | 681.3 | 67.0 | 111.6 | 46.6 |
| 2 1 5 | 3.0575 | 29.18 | 2 | 198.7 | 5.7 | 40.1 | 6.0 |
| 0 3 −2 | 3.0549 | 29.21 | 2 | 357.3 | 18.4 | 51.1 | 9.7 |
| 0 3 2 | 3.0047 | 29.71 | 2 | 593.1 | 48.8 | 105.9 | 40.5 |
| 3 2 2 | 2.9673 | 30.09 | 2 | 179.6 | 4.4 | 45.7 | 7.4 |
| 0 1 −6 | 2.6804 | 33.40 | 2 | 384.7 | 15.9 | 65.1 | 12.3 |
| 2 1 −4 | 2.6794 | 33.42 | 2 | 686.1 | 50.7 | 96.3 | 26.9 |
| 2 1 6 | 2.6762 | 33.46 | 2 | 686.2 | 50.6 | 96.7 | 27.1 |
| 0 1 6 | 2.6462 | 33.85 | 2 | 416.2 | 18.1 | 77.8 | 17.1 |
| 2 −2 0 | 2.6038 | 34.42 | 2 | 276.4 | 7.7 | 43.2 | 5.1 |
| 2 4 2 | 2.5982 | 34.49 | 2 | 270.3 | 7.3 | 39.3 | 4.2 |
| 0 3 −4 | 2.5920 | 34.58 | 2 | 325.7 | 10.6 | 47.0 | 6.0 |
| 2 −2 3 | 2.5337 | 35.40 | 2 | 354.0 | 11.9 | 60.8 | 9.6 |
| 0 3 4 | 2.5312 | 35.43 | 2 | 448.2 | 19.0 | 67.3 | 11.8 |
| 2 4 −1 | 2.5303 | 35.45 | 2 | 347.4 | 11.4 | 57.3 | 8.5 |
| 0 4 −1 | 2.4229 | 37.08 | 2 | 371.5 | 11.8 | 69.1 | 11.4 |
| 2 −2 4 | 2.4041 | 37.38 | 2 | 370.3 | 11.6 | 50.3 | 6.0 |
| 2 4 −2 | 2.4016 | 37.42 | 2 | 375.9 | 11.9 | 52.8 | 6.6 |
| 0 3 −5 | 2.3533 | 38.21 | 2 | 269.9 | 5.8 | 54.9 | 6.8 |
| 0 4 2 | 2.3260 | 38.68 | 2 | 311.5 | 7.6 | 65.2 | 9.4 |
| 0 3 5 | 2.2966 | 39.20 | 2 | 244.3 | 4.5 | 52.9 | 6.1 |
| 0 1 7 | 2.2927 | 39.26 | 2 | 371.4 | 10.4 | 59.2 | 7.6 |
| 2 0 −5 | 2.2861 | 39.38 | 2 | 419.1 | 13.2 | 75.2 | 12.2 |
| 2 2 7 | 2.2826 | 39.45 | 2 | 420.7 | 13.2 | 73.5 | 11.6 |
| 4 2 2 | 2.2627 | 39.81 | 2 | 1167.9 | 100.0 | 217.9 | 100.0 |
| 0 4 −3 | 2.2534 | 39.98 | 2 | 504.4 | 18.5 | 90.6 | 17.1 |
| 2 −2 5 | 2.2500 | 40.04 | 2 | 539.2 | 21.0 | 100.7 | 21.1 |
| 2 4 −3 | 2.2483 | 40.07 | 2 | 536.3 | 20.8 | 98.7 | 20.3 |
| 0 4 3 | 2.2131 | 40.74 | 2 | 507.3 | 17.9 | 102.1 | 21.1 |
| −2 2 3 | 2.2114 | 40.77 | 2 | 444.0 | 13.7 | 66.5 | 8.9 |
| 2 4 5 | 2.2069 | 40.86 | 2 | 446.8 | 13.8 | 68.3 | 9.4 |
| 0 2 −7 | 2.1547 | 41.89 | 2 | 316.8 | 6.6 | 33.2 | 2.1 |
| 2 −3 1 | 2.1498 | 41.99 | 2 | 400.4 | 10.4 | 35.4 | 2.4 |
| 2 5 1 | 2.1460 | 42.07 | 2 | 389.1 | 9.8 | 34.2 | 2.2 |
| 2 3 −5 | 2.1433 | 42.13 | 2 | 286.3 | 5.3 | 21.1 | 0.8 |
| 2 −1 7 | 2.1432 | 42.13 | 2 | 291.5 | 5.5 | 24.0 | 1.1 |
| 0 2 7 | 2.1137 | 42.75 | 2 | 551.8 | 19.0 | 95.4 | 16.9 |
| 2 −3 3 | 2.0918 | 43.22 | 2 | 348.1 | 7.4 | 82.8 | 12.5 |
| 2 5 −1 | 2.0890 | 43.28 | 2 | 337.6 | 6.9 | 83.0 | 12.5 |
| −2 3 1 | 2.0707 | 43.68 | 2 | 260.4 | 4.0 | 61.8 | 6.8 |
| 2 5 3 | 2.0668 | 43.77 | 2 | 246.0 | 3.6 | 57.3 | 5.8 |
| 2 2 −6 | 2.0641 | 43.82 | 2 | 459.6 | 12.5 | 95.3 | 16.1 |
| 2 0 8 | 2.0629 | 43.85 | 2 | 458.7 | 12.4 | 97.0 | 16.7 |
| 2 0 −6 | 2.0466 | 44.22 | 2 | 518.2 | 15.6 | 114.7 | 23.0 |
| 2 2 8 | 2.0438 | 44.28 | 2 | 516.7 | 15.4 | 116.4 | 23.6 |
| 2 −3 4 | 2.0183 | 44.87 | 2 | 355.8 | 7.1 | 75.4 | 9.7 |
| 2 5 −2 | 2.0160 | 44.93 | 2 | 355.8 | 7.1 | 73.3 | 9.1 |
| −2 3 2 | 1.9900 | 45.55 | 2 | 289.5 | 4.5 | 56.8 | 5.4 |
| 0 4 −5 | 1.9900 | 45.55 | 2 | 327.2 | 5.8 | 31.1 | 1.6 |
| 0 4 5 | 1.9441 | 46.68 | 2 | 395.4 | 8.0 | 50.9 | 4.1 |
| 0 5 −2 | 1.9109 | 47.55 | 2 | 453.1 | 10.1 | 84.2 | 10.9 |
| 0 3 7 | 1.8952 | 47.96 | 2 | 346.4 | 5.8 | 67.7 | 7.0 |
| 0 5 2 | 1.8902 | 48.10 | 2 | 376.8 | 6.8 | 57.3 | 5.0 |
| 2 2 −7 | 1.8610 | 48.90 | 2 | 281.4 | 3.7 | 60.9 | 5.5 |
| 2 0 9 | 1.8598 | 48.93 | 2 | 287.5 | 3.8 | 63.2 | 5.9 |
| 4 0 6 | 1.8481 | 49.27 | 2 | 420.8 | 8.0 | 100.7 | 14.7 |
| 4 4 −2 | 1.8474 | 49.29 | 2 | 420.6 | 8.0 | 104.1 | 15.7 |
| 2 0 −7 | 1.8462 | 49.32 | 2 | 351.8 | 5.6 | 61.8 | 5.5 |
| 2 2 9 | 1.8439 | 49.38 | 2 | 356.4 | 5.7 | 60.4 | 5.3 |
| 4 3 −3 | 1.8418 | 49.45 | 2 | 552.0 | 13.7 | 123.8 | 22.1 |
| 4 1 7 | 1.8409 | 49.47 | 2 | 574.0 | 14.8 | 132.0 | 25.2 |
| 4 0 −2 | 1.8347 | 49.65 | 2 | 253.7 | 2.9 | 62.1 | 5.5 |
| 4 1 −3 | 1.8336 | 49.68 | 2 | 328.4 | 4.8 | 63.6 | 5.8 |
| 4 3 7 | 1.8304 | 49.78 | 2 | 320.1 | 4.5 | 65.5 | 6.1 |
| 4 −1 0 | 1.8096 | 50.39 | 2 | 444.6 | 8.5 | 90.2 | 11.4 |
| 4 5 4 | 1.8054 | 50.51 | 2 | 436.1 | 8.1 | 90.0 | 11.3 |
| 4 3 −4 | 1.7295 | 52.89 | 2 | 323.6 | 4.0 | 66.4 | 5.7 |
| 2 −3 7 | 1.7153 | 53.37 | 2 | 314.8 | 3.7 | 78.5 | 7.9 |
| 2 5 −5 | 1.7145 | 53.40 | 2 | 304.2 | 3.5 | 77.2 | 7.6 |
| 2 2 −8 | 1.6902 | 54.23 | 2 | 528.3 | 10.2 | 88.5 | 9.7 |
| 2 0 10 | 1.6892 | 54.26 | 2 | 535.6 | 10.4 | 90.2 | 10.1 |
| −2 3 5 | 1.6809 | 54.55 | 2 | 295.8 | 3.1 | 65.8 | 5.3 |
| 0 5 5 | 1.6654 | 55.10 | 2 | 226.9 | 1.8 | 71.9 | 6.3 |
| 0 0 10 | 1.6609 | 55.26 | 2 | 122.3 | 0.5 | 70.6 | 6.0 |
| 2 6 −3 | 1.6586 | 55.35 | 2 | 398.0 | 5.5 | 65.5 | 5.2 |
| 0 6 −1 | 1.6230 | 56.67 | 2 | 287.3 | 2.7 | 81.5 | 7.7 |
| 0 3 −9 | 1.6223 | 56.70 | 2 | 583.8 | 11.2 | 141.8 | 23.3 |
| 2 −3 8 | 1.6099 | 57.17 | 2 | 325.1 | 3.4 | 74.4 | 6.3 |
| 2 5 −6 | 1.6094 | 57.19 | 2 | 308.0 | 3.1 | 71.4 | 5.8 |
| 0 6 −2 | 1.6039 | 57.40 | 2 | 501.4 | 8.1 | 95.7 | 10.4 |
| 4 −2 5 | 1.5978 | 57.65 | 2 | 383.6 | 4.7 | 78.4 | 6.9 |
| 4 6 −1 | 1.5955 | 57.73 | 2 | 369.8 | 4.3 | 73.2 | 6.0 |
| 0 6 2 | 1.5892 | 57.99 | 2 | 403.0 | 5.1 | 76.2 | 6.5 |
| 0 3 9 | 1.5887 | 58.01 | 2 | 553.6 | 9.6 | 114.2 | 14.6 |
| −4 2 1 | 1.5840 | 58.19 | 2 | 393.2 | 4.8 | 86.2 | 8.3 |
| 4 6 5 | 1.5803 | 58.35 | 2 | 397.9 | 4.9 | 92.6 | 9.5 |
| 4 0 −5 | 1.5462 | 59.76 | 2 | 426.4 | 5.3 | 83.5 | 7.4 |
| 2 2 −9 | 1.5456 | 59.78 | 2 | 339.0 | 3.4 | 71.9 | 5.5 |
| 2 0 11 | 1.5447 | 59.82 | 2 | 347.8 | 3.5 | 74.6 | 5.9 |
| 4 4 9 | 1.5430 | 59.90 | 2 | 415.2 | 5.0 | 77.3 | 6.4 |
| 2 −5 3 | 1.5126 | 61.23 | 2 | 275.2 | 2.1 | 75.5 | 5.9 |
| 2 7 −1 | 1.5109 | 61.30 | 2 | 276.8 | 2.1 | 76.6 | 6.0 |
| 4 −3 4 | 1.4612 | 63.63 | 2 | 367.1 | 3.4 | 77.9 | 5.9 |
| 6 1 2 | 1.4359 | 64.89 | 2 | 416.2 | 4.2 | 97.5 | 9.0 |
| 6 5 4 | 1.4339 | 64.99 | 2 | 448.7 | 4.9 | 110.2 | 11.5 |
| 6 1 5 | 1.4222 | 65.59 | 2 | 393.4 | 3.7 | 83.3 | 6.5 |
| 6 5 1 | 1.4212 | 65.64 | 2 | 363.4 | 3.1 | 76.6 | 5.5 |
| 6 1 1 | 1.4193 | 65.74 | 2 | 449.3 | 4.8 | 101.3 | 9.5 |
| 6 5 5 | 1.4171 | 65.85 | 2 | 417.1 | 4.1 | 86.8 | 7.0 |
| 6 3 8 | 1.3728 | 68.27 | 2 | 427.0 | 4.0 | 77.3 | 5.3 |

### Ordering F3-21

DFT's static cell, in P1, has a = 8.921, b = 10.618 and c = 17.045 Å, with α = 84.5°, β = 75.0° and γ = 65.3°. The thermal strain comes from the learned potential's phonons in twelve strained cells. To first order it is the elastic compliance times Σ E·γ/V, where E is a mode's energy with its zero-point part, γ its Grüneisen tensor and V the volume. At 300 K that gives 0.80%, 1.03% and 1.07% along a, b and c. The cell then has a = 8.992, b = 10.727 and c = 17.227 Å, with α = 84.6°, β = 75.0° and γ = 65.4°, which is 3.0% larger in volume. The fractional coordinates are left as DFT's.

#### Thermal motion

An atom of mass m has U = Σ E·e·e*/(m·ω²), averaged over the mesh's wave vectors and summed over the branches, where E is a mode's energy with its zero-point part and e the atom's part of its eigenvector. These come from the learned potential's harmonic phonons, on a mesh of 10×8×4. A finite mesh misses a little of the longest waves' motion. At 300 K the distinct sites have the following, in Å², with B = 8π²U for the mean.

| Element and Wyckoff letter | x | y | z | Least U | Middle | Greatest | Mean U | B |
| --- | --- | --- | --- | --- | --- | --- | --- | --- |
| Pb a | 0.4785 | 0.8447 | 0.9384 | 0.0223 | 0.0251 | 0.0293 | 0.0256 | 2.02 |
| Pb a | 0.5052 | 0.1673 | 0.0632 | 0.0224 | 0.0241 | 0.0324 | 0.0263 | 2.07 |
| Br a | 0.7596 | 0.1843 | 0.5077 | 0.0196 | 0.0252 | 0.0296 | 0.0248 | 1.96 |
| Br a | 0.6985 | 0.8397 | 0.5122 | 0.0188 | 0.0207 | 0.0406 | 0.0267 | 2.11 |
| Br a | 0.7840 | 0.6827 | 0.0058 | 0.0247 | 0.0250 | 0.0344 | 0.0280 | 2.21 |
| Br a | 0.7248 | 0.3318 | 0.0024 | 0.0209 | 0.0258 | 0.0292 | 0.0253 | 2.00 |
| Br a | 0.9342 | 0.4747 | 0.3906 | 0.0199 | 0.0246 | 0.0257 | 0.0234 | 1.85 |
| Br a | 0.5193 | 0.5322 | 0.6103 | 0.0213 | 0.0236 | 0.0296 | 0.0248 | 1.96 |
| Br a | 0.8670 | 0.9752 | 0.0949 | 0.0236 | 0.0258 | 0.0275 | 0.0256 | 2.02 |
| Br a | 0.6646 | 0.0382 | 0.8905 | 0.0215 | 0.0252 | 0.0442 | 0.0303 | 2.39 |
| Br a | 0.9093 | 0.2113 | 0.7203 | 0.0234 | 0.0271 | 0.0287 | 0.0264 | 2.08 |
| Br a | 0.5710 | 0.8151 | 0.2844 | 0.0254 | 0.0271 | 0.0299 | 0.0275 | 2.17 |
| Br a | 0.6311 | 0.6978 | 0.7817 | 0.0265 | 0.0273 | 0.0298 | 0.0278 | 2.20 |
| Br a | 0.8744 | 0.2876 | 0.1969 | 0.0220 | 0.0263 | 0.0310 | 0.0264 | 2.09 |
| Br a | 0.2942 | 0.1861 | 0.5057 | 0.0203 | 0.0260 | 0.0309 | 0.0257 | 2.03 |
| Br a | 0.1885 | 0.8594 | 0.5057 | 0.0199 | 0.0221 | 0.0311 | 0.0244 | 1.92 |
| Br a | 0.2900 | 0.6634 | 0.0036 | 0.0263 | 0.0275 | 0.0299 | 0.0279 | 2.20 |
| Br a | 0.1895 | 0.3340 | 0.0037 | 0.0222 | 0.0243 | 0.0277 | 0.0247 | 1.95 |
| Br a | 0.4424 | 0.4613 | 0.4046 | 0.0188 | 0.0221 | 0.0269 | 0.0226 | 1.79 |
| Br a | 0.0867 | 0.5313 | 0.6109 | 0.0211 | 0.0217 | 0.0296 | 0.0241 | 1.91 |
| Br a | 0.2940 | 0.9911 | 0.1072 | 0.0217 | 0.0242 | 0.0279 | 0.0246 | 1.94 |
| Br a | 0.1414 | 0.0525 | 0.9032 | 0.0209 | 0.0242 | 0.0345 | 0.0266 | 2.10 |
| Br a | 0.4107 | 0.2240 | 0.7024 | 0.0229 | 0.0262 | 0.0274 | 0.0255 | 2.02 |
| Br a | 0.0786 | 0.8055 | 0.2859 | 0.0232 | 0.0264 | 0.0301 | 0.0266 | 2.10 |
| Br a | 0.1132 | 0.7281 | 0.8052 | 0.0252 | 0.0281 | 0.0310 | 0.0281 | 2.22 |
| Br a | 0.3617 | 0.3088 | 0.2189 | 0.0238 | 0.0291 | 0.0298 | 0.0275 | 2.17 |
| Pb a | 0.9133 | 0.3489 | 0.5691 | 0.0206 | 0.0214 | 0.0341 | 0.0253 | 2.00 |
| Sr a | 0.5604 | 0.6733 | 0.4427 | 0.0155 | 0.0236 | 0.0244 | 0.0211 | 1.67 |
| Cs a | 0.4920 | 0.4195 | 0.8344 | 0.0244 | 0.0262 | 0.0318 | 0.0275 | 2.17 |
| Cs a | 0.9897 | 0.5889 | 0.1720 | 0.0240 | 0.0252 | 0.0318 | 0.0270 | 2.13 |
| Cs a | 0.3199 | 0.9321 | 0.6789 | 0.0240 | 0.0277 | 0.0306 | 0.0274 | 2.17 |
| Cs a | 0.1530 | 0.0977 | 0.3300 | 0.0244 | 0.0270 | 0.0297 | 0.0270 | 2.13 |
| Cs a | 0.0000 | 0.4295 | 0.8322 | 0.0248 | 0.0265 | 0.0280 | 0.0264 | 2.09 |
| Cs a | 0.4959 | 0.5896 | 0.1709 | 0.0247 | 0.0261 | 0.0347 | 0.0285 | 2.25 |
| Cs a | 0.8204 | 0.9278 | 0.6784 | 0.0226 | 0.0248 | 0.0307 | 0.0260 | 2.05 |
| Cs a | 0.6672 | 0.0903 | 0.3302 | 0.0252 | 0.0262 | 0.0322 | 0.0279 | 2.20 |
| Hg a | 0.9822 | 0.8449 | 0.9490 | 0.0225 | 0.0442 | 0.0914 | 0.0527 | 4.16 |
| Mn a | 0.0118 | 0.1736 | 0.0546 | 0.0215 | 0.0222 | 0.0283 | 0.0240 | 1.89 |
| Mn a | 0.4213 | 0.3420 | 0.5635 | 0.0197 | 0.0227 | 0.0250 | 0.0225 | 1.77 |
| Sr a | 0.0709 | 0.6659 | 0.4430 | 0.0157 | 0.0216 | 0.0264 | 0.0212 | 1.68 |

| T (K) | Mean U of Pb | Mean U of Br | Mean U of Sr | Mean U of Cs | Mean U of Hg | Mean U of Mn |
| --- | --- | --- | --- | --- | --- | --- |
| 0 | 0.0019 | 0.0030 | 0.0024 | 0.0026 | 0.0027 | 0.0031 |
| 100 | 0.0087 | 0.0091 | 0.0074 | 0.0093 | 0.0177 | 0.0083 |
| 200 | 0.0172 | 0.0175 | 0.0142 | 0.0182 | 0.0352 | 0.0157 |
| 300 | 0.0257 | 0.0261 | 0.0212 | 0.0272 | 0.0527 | 0.0232 |
| 400 | 0.0343 | 0.0347 | 0.0282 | 0.0362 | 0.0702 | 0.0308 |
| 600 | 0.0514 | 0.0519 | 0.0421 | 0.0543 | 0.1053 | 0.0461 |
| 900 | 0.0770 | 0.0777 | 0.0631 | 0.0814 | 0.1579 | 0.0690 |

#### The strongest X-ray line, worked through

For 4 2 2, d = 2.2480 Å, so 2θ = 40.08° and sin θ/λ = 0.2224 per Å. Each element's sum is over its atoms in the calculated cell of 40, and holds their phases and thermal factors.

| Element | f (electrons) | Sum, real part | Imaginary part |
| --- | --- | --- | --- |
| Pb | 67.67 | −2.722 | 0.278 |
| Br | 26.77 | −20.120 | 0.768 |
| Sr | 29.04 | −1.869 | 0.148 |
| Cs | 42.43 | −7.187 | 0.247 |
| Hg | 66.21 | −0.794 | −0.084 |
| Mn | 18.27 | −1.839 | 0.002 |

Adding f times each sum gives |F| = 1169.1 electrons. The line's strength is |F|² times the number of equivalent reflections, 2, times the Lorentz and polarisation factor (1 + cos²2θ)/(sin²θ·cos θ) = 14.4. Neutrons have the same form without the factor 1 + cos²2θ.

#### Lines

From 2θ = 3.1° to 70°, 587 distinct reflections reach 1% of the strongest for X-rays or for neutrons. These are the 150 strongest. Reflections that overlap are listed apart.

| h k l | d (Å) | 2θ (°) | Equivalents | X-ray F (electrons) | X-ray strength (strongest = 100) | Neutron F (fm) | Neutron strength (strongest = 100) |
| --- | --- | --- | --- | --- | --- | --- | --- |
| 0 0 1 | 16.6400 | 5.31 | 2 | 104.3 | 51.5 | 10.6 | 12.1 |
| 0 1 0 | 9.7511 | 9.06 | 2 | 48.8 | 3.8 | 17.3 | 11.2 |
| 0 1 −1 | 8.4729 | 10.43 | 2 | 145.2 | 25.6 | 20.4 | 11.8 |
| 0 1 1 | 8.3543 | 10.58 | 2 | 108.3 | 13.9 | 19.1 | 10.0 |
| 0 0 2 | 8.3200 | 10.62 | 2 | 187.0 | 41.0 | 33.0 | 29.7 |
| 1 0 1 | 7.9468 | 11.13 | 2 | 67.8 | 4.9 | 15.1 | 5.6 |
| 1 1 1 | 7.9056 | 11.18 | 2 | 77.6 | 6.4 | 23.3 | 13.3 |
| 1 1 −1 | 6.6006 | 13.40 | 2 | 72.5 | 3.8 | 18.9 | 6.1 |
| 0 1 −2 | 6.3803 | 13.87 | 2 | 179.7 | 22.1 | 29.0 | 13.5 |
| 0 1 2 | 6.2793 | 14.09 | 2 | 126.5 | 10.6 | 26.8 | 11.2 |
| 0 2 0 | 4.8756 | 18.18 | 2 | 121.2 | 5.8 | 23.3 | 5.1 |
| 0 1 −3 | 4.8551 | 18.26 | 2 | 314.3 | 38.5 | 19.3 | 3.5 |
| 0 1 3 | 4.7881 | 18.52 | 2 | 198.9 | 15.0 | 15.1 | 2.1 |
| 0 2 −1 | 4.6994 | 18.87 | 2 | 206.6 | 15.5 | 15.5 | 2.1 |
| 0 2 1 | 4.6586 | 19.04 | 2 | 286.8 | 29.4 | 18.9 | 3.1 |
| 0 2 2 | 4.1772 | 21.25 | 2 | 185.2 | 9.8 | 8.3 | 0.5 |
| 0 0 4 | 4.1600 | 21.34 | 2 | 33.5 | 0.3 | 28.7 | 5.7 |
| 2 0 2 | 3.9734 | 22.36 | 2 | 279.0 | 19.9 | 23.4 | 3.5 |
| 2 2 0 | 3.9696 | 22.38 | 2 | 272.8 | 19.0 | 21.9 | 3.0 |
| 2 0 0 | 3.9655 | 22.40 | 2 | 301.3 | 23.2 | 23.2 | 3.4 |
| 2 2 2 | 3.9528 | 22.47 | 2 | 300.3 | 22.8 | 23.7 | 3.5 |
| 0 1 −4 | 3.8489 | 23.09 | 2 | 327.7 | 25.7 | 17.8 | 1.9 |
| 0 1 4 | 3.8042 | 23.36 | 2 | 248.9 | 14.5 | 9.5 | 0.5 |
| 0 2 −3 | 3.6917 | 24.09 | 2 | 295.3 | 19.1 | 40.6 | 9.0 |
| 2 0 −1 | 3.6623 | 24.28 | 2 | 223.9 | 10.8 | 10.8 | 0.6 |
| 2 2 3 | 3.6489 | 24.37 | 2 | 230.9 | 11.4 | 10.7 | 0.6 |
| 0 2 3 | 3.6330 | 24.48 | 2 | 308.7 | 20.2 | 36.0 | 6.9 |
| 2 1 −2 | 3.4973 | 25.45 | 2 | 37.0 | 0.3 | 40.0 | 7.8 |
| 2 1 4 | 3.4881 | 25.52 | 2 | 32.9 | 0.2 | 40.3 | 8.0 |
| 1 −2 2 | 3.4226 | 26.01 | 2 | 162.5 | 4.9 | 39.3 | 7.3 |
| 1 3 2 | 3.3866 | 26.29 | 2 | 160.3 | 4.7 | 37.3 | 6.4 |
| 1 1 5 | 3.3563 | 26.54 | 2 | 175.6 | 5.5 | 38.2 | 6.6 |
| 2 −1 1 | 3.3100 | 26.91 | 2 | 175.6 | 5.4 | 37.6 | 6.2 |
| 2 3 1 | 3.3004 | 26.99 | 2 | 202.8 | 7.1 | 43.3 | 8.2 |
| 2 2 −2 | 3.3003 | 26.99 | 2 | 447.7 | 34.5 | 93.6 | 38.5 |
| 2 0 4 | 3.2973 | 27.02 | 2 | 440.7 | 33.4 | 91.2 | 36.4 |
| 2 0 −2 | 3.2837 | 27.13 | 2 | 359.4 | 22.0 | 83.9 | 30.6 |
| 2 2 4 | 3.2715 | 27.24 | 2 | 362.9 | 22.3 | 85.7 | 31.7 |
| 2 −1 2 | 3.2520 | 27.40 | 2 | 575.3 | 55.3 | 99.2 | 42.0 |
| 2 3 0 | 3.2454 | 27.46 | 2 | 589.3 | 57.7 | 101.3 | 43.6 |
| 2 −1 0 | 3.2408 | 27.50 | 2 | 476.4 | 37.6 | 92.5 | 36.3 |
| 2 3 2 | 3.2294 | 27.60 | 2 | 477.6 | 37.5 | 91.8 | 35.5 |
| 0 3 −1 | 3.1998 | 27.86 | 2 | 67.3 | 0.7 | 52.5 | 11.4 |
| 0 2 −4 | 3.1902 | 27.95 | 2 | 408.6 | 26.7 | 94.4 | 36.6 |
| 0 3 1 | 3.1804 | 28.03 | 2 | 58.0 | 0.5 | 52.2 | 11.1 |
| 1 3 −2 | 3.1702 | 28.13 | 2 | 168.4 | 4.5 | 39.3 | 6.3 |
| 0 1 −5 | 3.1653 | 28.17 | 2 | 585.7 | 54.0 | 115.5 | 54.0 |
| 0 2 4 | 3.1397 | 28.40 | 2 | 535.8 | 44.4 | 104.6 | 43.6 |
| −1 2 2 | 3.1363 | 28.44 | 2 | 206.0 | 6.5 | 45.2 | 8.1 |
| 0 1 5 | 3.1342 | 28.46 | 2 | 689.9 | 73.3 | 120.3 | 57.5 |
| 2 −1 3 | 3.0851 | 28.92 | 2 | 746.7 | 83.0 | 124.8 | 60.0 |
| 2 3 −1 | 3.0815 | 28.95 | 2 | 741.6 | 81.7 | 124.2 | 59.3 |
| −2 1 1 | 3.0661 | 29.10 | 2 | 690.1 | 70.0 | 117.6 | 52.7 |
| 2 3 3 | 3.0544 | 29.21 | 2 | 682.6 | 67.9 | 116.3 | 51.1 |
| 0 3 −2 | 3.0443 | 29.31 | 2 | 500.6 | 36.2 | 76.3 | 21.9 |
| 0 3 2 | 3.0111 | 29.64 | 2 | 410.8 | 23.8 | 71.9 | 19.0 |
| 3 1 1 | 2.9522 | 30.25 | 2 | 175.6 | 4.2 | 44.7 | 7.1 |
| 3 2 1 | 2.9509 | 30.26 | 2 | 202.8 | 5.6 | 44.2 | 6.9 |
| 2 −1 4 | 2.8537 | 31.32 | 2 | 216.9 | 5.9 | 32.1 | 3.4 |
| 2 3 −2 | 2.8525 | 31.33 | 2 | 210.0 | 5.5 | 29.8 | 2.9 |
| 0 1 −6 | 2.6790 | 33.42 | 2 | 369.7 | 14.9 | 69.0 | 14.0 |
| 2 1 −4 | 2.6784 | 33.43 | 2 | 686.7 | 51.4 | 95.6 | 26.8 |
| 2 1 6 | 2.6715 | 33.52 | 2 | 680.7 | 50.2 | 94.6 | 26.1 |
| 0 1 6 | 2.6563 | 33.72 | 2 | 439.6 | 20.7 | 82.2 | 19.5 |
| 2 −2 2 | 2.6099 | 34.33 | 2 | 263.8 | 7.2 | 39.2 | 4.3 |
| 2 4 0 | 2.6041 | 34.41 | 2 | 284.8 | 8.3 | 44.4 | 5.5 |
| 2 −2 0 | 2.6006 | 34.46 | 2 | 231.5 | 5.5 | 36.3 | 3.7 |
| 2 4 2 | 2.5924 | 34.57 | 2 | 233.9 | 5.5 | 37.1 | 3.8 |
| 0 3 −4 | 2.5816 | 34.72 | 2 | 378.6 | 14.4 | 54.9 | 8.2 |
| 0 3 4 | 2.5414 | 35.29 | 2 | 409.1 | 16.2 | 58.2 | 9.0 |
| 2 −2 3 | 2.5228 | 35.56 | 2 | 325.6 | 10.1 | 53.9 | 7.6 |
| 2 4 −1 | 2.5187 | 35.62 | 2 | 333.0 | 10.5 | 56.9 | 8.5 |
| −2 2 1 | 2.5061 | 35.80 | 2 | 297.2 | 8.3 | 49.9 | 6.4 |
| 2 4 3 | 2.4976 | 35.93 | 2 | 294.6 | 8.1 | 49.6 | 6.3 |
| 0 4 −1 | 2.4176 | 37.16 | 2 | 213.4 | 3.9 | 48.7 | 5.7 |
| 0 4 1 | 2.4065 | 37.34 | 2 | 259.2 | 5.7 | 46.8 | 5.3 |
| −2 2 2 | 2.3715 | 37.91 | 2 | 289.4 | 6.9 | 26.9 | 1.7 |
| 2 4 4 | 2.3634 | 38.04 | 2 | 292.7 | 7.0 | 28.0 | 1.8 |
| 0 3 −5 | 2.3443 | 38.37 | 2 | 288.3 | 6.7 | 60.9 | 8.4 |
| 0 3 5 | 2.3068 | 39.02 | 2 | 241.3 | 4.5 | 58.4 | 7.5 |
| 0 1 7 | 2.3010 | 39.12 | 2 | 371.9 | 10.7 | 58.5 | 7.5 |
| 4 2 2 | 2.2480 | 40.08 | 2 | 1169.1 | 100.0 | 217.8 | 100.0 |
| 0 4 −3 | 2.2451 | 40.13 | 2 | 521.3 | 19.8 | 97.1 | 19.9 |
| 2 −2 5 | 2.2394 | 40.24 | 2 | 494.8 | 17.7 | 88.2 | 16.3 |
| 2 4 −3 | 2.2382 | 40.26 | 2 | 507.2 | 18.6 | 90.2 | 17.0 |
| 0 4 3 | 2.2186 | 40.63 | 2 | 488.1 | 16.9 | 95.5 | 18.8 |
| −2 2 3 | 2.2161 | 40.68 | 2 | 501.1 | 17.8 | 85.4 | 15.0 |
| 2 4 5 | 2.2087 | 40.82 | 2 | 505.0 | 17.9 | 85.8 | 15.0 |
| 0 2 −7 | 2.1504 | 41.98 | 2 | 439.3 | 12.7 | 61.2 | 7.3 |
| 2 −3 1 | 2.1456 | 42.08 | 2 | 382.4 | 9.6 | 33.1 | 2.1 |
| 2 5 1 | 2.1404 | 42.19 | 2 | 383.7 | 9.6 | 33.0 | 2.1 |
| 2 3 −5 | 2.1369 | 42.26 | 2 | 290.1 | 5.5 | 24.1 | 1.1 |
| 2 −1 7 | 2.1353 | 42.29 | 2 | 292.2 | 5.5 | 23.4 | 1.0 |
| 0 2 7 | 2.1232 | 42.54 | 2 | 426.6 | 11.7 | 70.8 | 9.5 |
| −2 1 5 | 2.1164 | 42.69 | 2 | 344.4 | 7.5 | 32.9 | 2.0 |
| 2 3 7 | 2.1099 | 42.83 | 2 | 328.4 | 6.8 | 30.1 | 1.7 |
| 2 −3 3 | 2.0842 | 43.38 | 2 | 299.8 | 5.5 | 76.0 | 10.6 |
| 2 5 −1 | 2.0807 | 43.46 | 2 | 285.9 | 5.0 | 72.7 | 9.6 |
| 0 0 8 | 2.0800 | 43.47 | 2 | 304.6 | 5.7 | 14.6 | 0.4 |
| −2 3 1 | 2.0712 | 43.67 | 2 | 312.2 | 5.9 | 72.0 | 9.4 |
| 2 5 3 | 2.0652 | 43.80 | 2 | 314.1 | 5.9 | 72.9 | 9.6 |
| 2 2 −6 | 2.0620 | 43.87 | 2 | 518.8 | 16.1 | 108.1 | 21.0 |
| 2 0 8 | 2.0588 | 43.94 | 2 | 514.9 | 15.8 | 107.6 | 20.7 |
| 2 0 −6 | 2.0510 | 44.12 | 2 | 507.6 | 15.2 | 113.0 | 22.7 |
| 2 2 8 | 2.0456 | 44.24 | 2 | 486.1 | 13.9 | 107.4 | 20.4 |
| 2 −3 4 | 2.0099 | 45.07 | 2 | 305.8 | 5.3 | 62.7 | 6.7 |
| 2 5 −2 | 2.0074 | 45.13 | 2 | 315.4 | 5.6 | 65.6 | 7.4 |
| −2 3 2 | 1.9925 | 45.49 | 2 | 359.9 | 7.1 | 67.5 | 7.7 |
| 2 5 4 | 1.9866 | 45.63 | 2 | 371.3 | 7.5 | 70.4 | 8.3 |
| 0 4 −5 | 1.9819 | 45.74 | 2 | 331.4 | 6.0 | 35.2 | 2.1 |
| 0 4 5 | 1.9516 | 46.49 | 2 | 375.4 | 7.4 | 42.7 | 3.0 |
| 0 5 −2 | 1.9056 | 47.69 | 2 | 407.2 | 8.2 | 74.8 | 8.7 |
| 0 5 2 | 1.8920 | 48.05 | 2 | 433.9 | 9.2 | 74.3 | 8.5 |
| 2 2 −7 | 1.8599 | 48.93 | 2 | 403.5 | 7.6 | 80.5 | 9.6 |
| 2 0 9 | 1.8570 | 49.01 | 2 | 400.7 | 7.5 | 80.2 | 9.6 |
| 2 2 9 | 1.8461 | 49.32 | 2 | 296.5 | 4.0 | 62.6 | 5.8 |
| 4 4 −2 | 1.8377 | 49.56 | 2 | 280.4 | 3.6 | 77.6 | 8.8 |
| 4 0 6 | 1.8375 | 49.57 | 2 | 286.6 | 3.7 | 79.3 | 9.2 |
| 4 3 −3 | 1.8342 | 49.66 | 2 | 409.0 | 7.5 | 94.8 | 13.1 |
| 4 1 7 | 1.8314 | 49.75 | 2 | 425.7 | 8.1 | 99.5 | 14.3 |
| 4 0 −2 | 1.8312 | 49.75 | 2 | 369.5 | 6.1 | 84.3 | 10.3 |
| 4 1 −3 | 1.8297 | 49.79 | 2 | 495.2 | 11.0 | 100.3 | 14.6 |
| 4 4 6 | 1.8244 | 49.95 | 2 | 375.6 | 6.3 | 85.9 | 10.6 |
| 4 3 7 | 1.8237 | 49.97 | 2 | 486.5 | 10.5 | 97.9 | 13.8 |
| 4 −1 4 | 1.8099 | 50.38 | 2 | 360.2 | 5.7 | 63.5 | 5.7 |
| 4 5 0 | 1.8069 | 50.47 | 2 | 366.1 | 5.8 | 64.8 | 5.9 |
| 4 5 4 | 1.7982 | 50.73 | 2 | 309.0 | 4.1 | 64.0 | 5.7 |
| 4 1 −4 | 1.7188 | 53.25 | 2 | 324.2 | 4.0 | 68.6 | 6.1 |
| 4 3 8 | 1.7131 | 53.44 | 2 | 333.2 | 4.2 | 70.9 | 6.5 |
| 2 −3 7 | 1.7078 | 53.62 | 2 | 270.1 | 2.8 | 72.7 | 6.8 |
| 2 5 −5 | 1.7073 | 53.64 | 2 | 269.3 | 2.7 | 72.9 | 6.8 |
| 0 5 −5 | 1.6946 | 54.07 | 2 | 249.9 | 2.3 | 77.2 | 7.5 |
| 2 0 10 | 1.6873 | 54.33 | 2 | 403.0 | 6.0 | 61.7 | 4.8 |
| −2 3 5 | 1.6865 | 54.35 | 2 | 341.4 | 4.3 | 79.7 | 8.0 |
| 2 5 7 | 1.6819 | 54.51 | 2 | 352.7 | 4.5 | 82.3 | 8.4 |
| 0 0 10 | 1.6640 | 55.15 | 2 | 139.4 | 0.7 | 76.2 | 7.1 |
| 0 3 −9 | 1.6184 | 56.85 | 2 | 571.8 | 10.8 | 134.6 | 21.1 |
| 0 6 1 | 1.6150 | 56.98 | 2 | 271.3 | 2.4 | 68.7 | 5.5 |
| 0 6 −2 | 1.5999 | 57.56 | 2 | 441.4 | 6.3 | 84.0 | 8.1 |
| 0 3 9 | 1.5960 | 57.71 | 2 | 598.6 | 11.5 | 132.8 | 20.1 |
| 0 6 2 | 1.5902 | 57.95 | 2 | 446.2 | 6.3 | 82.8 | 7.8 |
| 4 −2 5 | 1.5898 | 57.96 | 2 | 391.0 | 4.9 | 80.7 | 7.4 |
| 4 6 −1 | 1.5873 | 58.06 | 2 | 405.6 | 5.2 | 84.5 | 8.1 |
| −4 2 1 | 1.5820 | 58.28 | 2 | 372.2 | 4.3 | 81.4 | 7.4 |
| 4 6 5 | 1.5761 | 58.51 | 2 | 370.1 | 4.3 | 80.9 | 7.3 |
| 0 2 −11 | 1.4514 | 64.11 | 2 | 389.5 | 3.9 | 76.7 | 5.7 |
| 6 1 5 | 1.4134 | 66.05 | 2 | 448.9 | 4.8 | 97.4 | 8.9 |
| 6 5 1 | 1.4124 | 66.10 | 2 | 437.9 | 4.6 | 95.4 | 8.5 |
| 6 1 1 | 1.4124 | 66.10 | 2 | 421.7 | 4.2 | 93.5 | 8.2 |
| 6 5 5 | 1.4089 | 66.29 | 2 | 407.0 | 3.9 | 89.9 | 7.5 |

### Limits

As a test, six supercells were drawn from the harmonic phonons' own distribution of displacements, with zero-point motion. This is the rms force that the harmonic constants miss in them, as a share of the whole, at the first of 100, 300 and 600 K where it passes 40%. A large share need not shift an element's mean frequency much.

| T (K) | All atoms of ordering F3-199 | Pb | Sr | Br | Mn | Hg | Cs |
| --- | --- | --- | --- | --- | --- | --- | --- |
| 300 | 41% | 32% | 33% | 40% | 50% | 65% | 37% |

| T (K) | All atoms of ordering F3-105 | Mn | Br | Sr | Cs | Hg | Pb |
| --- | --- | --- | --- | --- | --- | --- | --- |
| 100 | 29% | 33% | 28% | 20% | 22% | 52% | 23% |
| 300 | 52% | 41% | 51% | 28% | 33% | 84% | 31% |

| T (K) | All atoms of ordering F3-21 | Pb | Br | Sr | Cs | Hg | Mn |
| --- | --- | --- | --- | --- | --- | --- | --- |
| 100 | 27% | 28% | 26% | 19% | 23% | 53% | 29% |
| 300 | 54% | 40% | 52% | 27% | 41% | 87% | 60% |

Texture, absorption, anomalous scattering and diffuse scattering are left out. Each ordering is periodic, so lines that come only from its order would be weaker, broader or absent in a disordered sample. The neutron pattern is the nuclei's alone, with no magnetic lines. Neutrons are strongly absorbed by natural Hg, and that absorption is left out. In ordering F3-199 41% of the rms force at 300 K isn't harmonic, so its values at that temperature and above are rough. In ordering F3-105 52% of the rms force at 300 K isn't harmonic, so its values at that temperature and above are rough. For Hg in ordering F3-105 52% of the rms force isn't harmonic at 100 K, so that element's motion is rough from there. In ordering F3-21 54% of the rms force at 300 K isn't harmonic, so its values at that temperature and above are rough. For Hg in ordering F3-21 53% of the rms force isn't harmonic at 100 K, so that element's motion is rough from there. No separate long-range electric term is added to the phonons, so the splitting of longitudinal from transverse optical modes is missing at Γ and rough near it. Fluorescence from Mn would raise the background at this wavelength (copper Kα₁).

## Local structure and the atoms' vibrations of polymorph F3

The phonons here are calculated in the learned interatomic potential that was used for the structure search.

Total scattering and X-ray absorption fine structure see distances between atoms, blurred by vibration. Neighbours tend to move together, so the blur is less than their separate motions would give. For two atoms joined by the unit vector d, the mean square relative displacement is σ² = d·U₁·d + d·U₂·d − 2⟨(d·u₁)(d·u₂)⟩, where U is an atom's own mean square displacement and the last term is summed over all the phonons with their phases.

Polymorph F3 is an ensemble of orderings. This covers ordering F3-199 (P1, 40 atoms), ordering F3-105 (P1, 40 atoms) and ordering F3-21 (P1, 40 atoms), which stand for 58%, 23% and 14% of its weight at 300 K, each for itself and for any uncalculated orderings that are assigned to it.

### Ordering F3-199

The phonons are the learned potential's, from a supercell of 200 atoms and a mesh of 10×8×4 wave vectors. Distances are those of its static structure, with no thermal expansion.

#### Near contacts

Each row is a set of contacts that symmetry makes equal, in the first shell of its two elements. Two elements are listed if their shortest distance is within 1.25 times the larger of their nearest-neighbour distances. A shell ends at the widest gap in their distances that begins within 1.35 times the shortest. σ² is in Å². The last column is the share of the two atoms' separate motion at 300 K that their moving together removes.

| Pair | Length (Å) | In the primitive cell | σ² at 20 K | σ² at 100 K | σ² at 200 K | σ² at 300 K | σ² at 450 K | σ² at 600 K | Correlation |
| --- | --- | --- | --- | --- | --- | --- | --- | --- | --- |
| Mn–Br | 2.573 | 1 | 0.0027 | 0.0032 | 0.0049 | 0.0068 | 0.0098 | 0.0130 | 85% |
| Mn–Br | 2.598 | 1 | 0.0029 | 0.0035 | 0.0054 | 0.0077 | 0.0112 | 0.0147 | 84% |
| Mn–Br | 2.686 | 1 | 0.0036 | 0.0054 | 0.0092 | 0.0132 | 0.0195 | 0.0259 | 70% |
| Mn–Br | 2.727 | 1 | 0.0041 | 0.0064 | 0.0112 | 0.0162 | 0.0240 | 0.0319 | 61% |
| Mn–Br | 2.727 | 1 | 0.0042 | 0.0063 | 0.0109 | 0.0159 | 0.0235 | 0.0312 | 69% |
| Mn–Br | 2.743 | 1 | 0.0044 | 0.0069 | 0.0121 | 0.0176 | 0.0260 | 0.0345 | 61% |
| Mn–Br | 2.745 | 1 | 0.0043 | 0.0067 | 0.0117 | 0.0170 | 0.0252 | 0.0334 | 62% |
| Mn–Br | 2.750 | 1 | 0.0044 | 0.0071 | 0.0124 | 0.0181 | 0.0268 | 0.0356 | 59% |
| Mn–Br | 2.777 | 1 | 0.0046 | 0.0075 | 0.0132 | 0.0193 | 0.0286 | 0.0380 | 58% |
| Mn–Br | 2.806 | 1 | 0.0050 | 0.0088 | 0.0159 | 0.0234 | 0.0347 | 0.0462 | 52% |
| Mn–Br | 2.825 | 1 | 0.0051 | 0.0099 | 0.0180 | 0.0265 | 0.0395 | 0.0524 | 50% |
| Mn–Br | 2.861 | 1 | 0.0056 | 0.0109 | 0.0200 | 0.0295 | 0.0440 | 0.0585 | 44% |
| Cs–Mn | 4.414 | 1 | 0.0054 | 0.0121 | 0.0228 | 0.0338 | 0.0504 | 0.0670 | 38% |
| Cs–Mn | 4.502 | 1 | 0.0054 | 0.0120 | 0.0225 | 0.0333 | 0.0496 | 0.0661 | 39% |
| Cs–Mn | 4.884 | 1 | 0.0052 | 0.0119 | 0.0224 | 0.0332 | 0.0496 | 0.0659 | 35% |
| Cs–Mn | 4.904 | 1 | 0.0052 | 0.0114 | 0.0214 | 0.0317 | 0.0472 | 0.0628 | 37% |
| Cs–Mn | 4.911 | 1 | 0.0052 | 0.0117 | 0.0220 | 0.0325 | 0.0485 | 0.0645 | 38% |
| Cs–Mn | 4.936 | 1 | 0.0052 | 0.0116 | 0.0217 | 0.0321 | 0.0478 | 0.0636 | 35% |
| Cs–Mn | 4.953 | 1 | 0.0053 | 0.0122 | 0.0229 | 0.0340 | 0.0507 | 0.0674 | 35% |
| Cs–Mn | 4.954 | 1 | 0.0051 | 0.0116 | 0.0217 | 0.0322 | 0.0480 | 0.0639 | 35% |
| Cs–Mn | 5.030 | 1 | 0.0051 | 0.0116 | 0.0217 | 0.0321 | 0.0479 | 0.0638 | 35% |
| Cs–Mn | 5.076 | 1 | 0.0057 | 0.0144 | 0.0274 | 0.0406 | 0.0607 | 0.0807 | 27% |
| Sr–Br | 2.930 | 1 | 0.0025 | 0.0032 | 0.0051 | 0.0072 | 0.0106 | 0.0140 | 83% |
| Sr–Br | 2.937 | 1 | 0.0026 | 0.0033 | 0.0053 | 0.0076 | 0.0111 | 0.0147 | 84% |
| Sr–Br | 3.006 | 1 | 0.0029 | 0.0040 | 0.0066 | 0.0095 | 0.0141 | 0.0186 | 76% |
| Sr–Br | 3.013 | 1 | 0.0029 | 0.0040 | 0.0066 | 0.0095 | 0.0140 | 0.0185 | 77% |
| Sr–Br | 3.018 | 1 | 0.0030 | 0.0041 | 0.0069 | 0.0099 | 0.0146 | 0.0194 | 76% |
| Sr–Br | 3.019 | 1 | 0.0030 | 0.0041 | 0.0069 | 0.0100 | 0.0147 | 0.0195 | 75% |
| Sr–Br | 3.032 | 1 | 0.0030 | 0.0043 | 0.0072 | 0.0104 | 0.0154 | 0.0204 | 77% |
| Sr–Br | 3.032 | 1 | 0.0031 | 0.0044 | 0.0075 | 0.0109 | 0.0160 | 0.0213 | 75% |
| Sr–Br | 3.041 | 1 | 0.0032 | 0.0047 | 0.0082 | 0.0118 | 0.0175 | 0.0232 | 75% |
| Sr–Br | 3.043 | 1 | 0.0032 | 0.0047 | 0.0081 | 0.0118 | 0.0174 | 0.0231 | 77% |
| Sr–Br | 3.046 | 1 | 0.0030 | 0.0043 | 0.0072 | 0.0104 | 0.0153 | 0.0203 | 74% |
| Sr–Br | 3.065 | 1 | 0.0031 | 0.0046 | 0.0079 | 0.0115 | 0.0170 | 0.0225 | 74% |
| Cs–Br | 3.545 | 1 | 0.0042 | 0.0083 | 0.0154 | 0.0228 | 0.0339 | 0.0451 | 57% |
| Cs–Br | 3.555 | 1 | 0.0042 | 0.0084 | 0.0156 | 0.0230 | 0.0343 | 0.0456 | 57% |
| Cs–Br | 3.555 | 1 | 0.0043 | 0.0086 | 0.0161 | 0.0238 | 0.0355 | 0.0472 | 58% |
| Cs–Br | 3.561 | 1 | 0.0042 | 0.0085 | 0.0158 | 0.0233 | 0.0348 | 0.0462 | 57% |
| Cs–Br | 3.561 | 1 | 0.0043 | 0.0087 | 0.0162 | 0.0239 | 0.0357 | 0.0474 | 57% |
| Cs–Br | 3.565 | 1 | 0.0043 | 0.0087 | 0.0163 | 0.0241 | 0.0359 | 0.0478 | 56% |
| Cs–Br | 3.565 | 1 | 0.0043 | 0.0087 | 0.0163 | 0.0241 | 0.0359 | 0.0478 | 57% |
| Cs–Br | 3.566 | 1 | 0.0043 | 0.0088 | 0.0163 | 0.0242 | 0.0360 | 0.0479 | 57% |
| Cs–Br | 3.568 | 1 | 0.0040 | 0.0082 | 0.0152 | 0.0224 | 0.0334 | 0.0444 | 54% |
| Cs–Br | 3.571 | 1 | 0.0044 | 0.0090 | 0.0169 | 0.0250 | 0.0373 | 0.0497 | 53% |
| Cs–Br | 3.576 | 1 | 0.0042 | 0.0086 | 0.0161 | 0.0238 | 0.0354 | 0.0471 | 55% |
| Cs–Br | 3.577 | 1 | 0.0043 | 0.0088 | 0.0164 | 0.0242 | 0.0361 | 0.0480 | 56% |
| Cs–Br | 3.577 | 1 | 0.0044 | 0.0091 | 0.0171 | 0.0253 | 0.0378 | 0.0503 | 54% |
| Cs–Br | 3.578 | 1 | 0.0044 | 0.0091 | 0.0170 | 0.0251 | 0.0375 | 0.0499 | 56% |
| Cs–Br | 3.579 | 1 | 0.0044 | 0.0091 | 0.0169 | 0.0250 | 0.0373 | 0.0497 | 54% |
| Cs–Br | 3.580 | 1 | 0.0045 | 0.0092 | 0.0173 | 0.0256 | 0.0382 | 0.0508 | 55% |
| Cs–Br | 3.580 | 1 | 0.0045 | 0.0092 | 0.0173 | 0.0256 | 0.0382 | 0.0508 | 55% |
| Cs–Br | 3.584 | 1 | 0.0044 | 0.0090 | 0.0168 | 0.0248 | 0.0370 | 0.0493 | 55% |
| Cs–Br | 3.585 | 1 | 0.0044 | 0.0090 | 0.0169 | 0.0250 | 0.0372 | 0.0495 | 54% |
| Cs–Br | 3.587 | 1 | 0.0045 | 0.0092 | 0.0173 | 0.0256 | 0.0381 | 0.0507 | 54% |
| Cs–Br | 3.591 | 1 | 0.0045 | 0.0093 | 0.0174 | 0.0258 | 0.0385 | 0.0512 | 52% |
| Cs–Br | 3.597 | 1 | 0.0045 | 0.0095 | 0.0179 | 0.0265 | 0.0395 | 0.0525 | 50% |
| Cs–Br | 3.601 | 1 | 0.0046 | 0.0098 | 0.0184 | 0.0273 | 0.0408 | 0.0543 | 50% |
| Cs–Br | 3.602 | 1 | 0.0044 | 0.0092 | 0.0173 | 0.0256 | 0.0382 | 0.0508 | 52% |
| Cs–Br | 3.611 | 1 | 0.0046 | 0.0097 | 0.0183 | 0.0271 | 0.0404 | 0.0538 | 51% |
| Cs–Br | 3.617 | 1 | 0.0046 | 0.0100 | 0.0189 | 0.0280 | 0.0417 | 0.0555 | 50% |
| Cs–Br | 3.619 | 1 | 0.0044 | 0.0094 | 0.0177 | 0.0262 | 0.0391 | 0.0520 | 47% |
| Cs–Br | 3.619 | 1 | 0.0044 | 0.0094 | 0.0176 | 0.0260 | 0.0388 | 0.0516 | 47% |
| Cs–Br | 3.621 | 1 | 0.0046 | 0.0098 | 0.0185 | 0.0274 | 0.0409 | 0.0545 | 49% |
| Cs–Br | 3.621 | 1 | 0.0044 | 0.0094 | 0.0176 | 0.0260 | 0.0388 | 0.0517 | 48% |
| Cs–Br | 3.621 | 1 | 0.0045 | 0.0097 | 0.0182 | 0.0270 | 0.0403 | 0.0536 | 49% |
| Cs–Br | 3.624 | 1 | 0.0044 | 0.0097 | 0.0182 | 0.0269 | 0.0402 | 0.0535 | 47% |
| Cs–Br | 3.629 | 1 | 0.0047 | 0.0102 | 0.0193 | 0.0286 | 0.0426 | 0.0567 | 48% |
| Cs–Br | 3.632 | 1 | 0.0045 | 0.0100 | 0.0188 | 0.0278 | 0.0415 | 0.0552 | 47% |
| Cs–Br | 3.635 | 1 | 0.0047 | 0.0103 | 0.0193 | 0.0287 | 0.0428 | 0.0569 | 51% |
| Cs–Br | 3.642 | 1 | 0.0047 | 0.0108 | 0.0205 | 0.0304 | 0.0453 | 0.0603 | 44% |
| Cs–Br | 3.651 | 1 | 0.0047 | 0.0105 | 0.0199 | 0.0295 | 0.0441 | 0.0587 | 46% |
| Cs–Br | 3.651 | 1 | 0.0046 | 0.0105 | 0.0198 | 0.0294 | 0.0438 | 0.0583 | 44% |
| Cs–Br | 3.656 | 1 | 0.0050 | 0.0113 | 0.0215 | 0.0319 | 0.0476 | 0.0634 | 46% |
| Cs–Br | 3.666 | 1 | 0.0049 | 0.0110 | 0.0209 | 0.0310 | 0.0463 | 0.0616 | 45% |
| Cs–Br | 3.667 | 1 | 0.0048 | 0.0112 | 0.0212 | 0.0315 | 0.0470 | 0.0626 | 44% |
| Cs–Br | 3.667 | 1 | 0.0049 | 0.0110 | 0.0208 | 0.0308 | 0.0460 | 0.0612 | 45% |
| Cs–Br | 3.671 | 1 | 0.0049 | 0.0113 | 0.0214 | 0.0318 | 0.0475 | 0.0632 | 42% |
| Cs–Br | 3.673 | 1 | 0.0047 | 0.0108 | 0.0205 | 0.0303 | 0.0453 | 0.0603 | 40% |
| Cs–Br | 3.675 | 1 | 0.0050 | 0.0113 | 0.0214 | 0.0317 | 0.0473 | 0.0630 | 46% |
| Cs–Br | 3.680 | 1 | 0.0049 | 0.0109 | 0.0206 | 0.0306 | 0.0456 | 0.0607 | 43% |
| Cs–Br | 3.681 | 1 | 0.0050 | 0.0113 | 0.0214 | 0.0318 | 0.0475 | 0.0633 | 44% |
| Cs–Br | 3.696 | 1 | 0.0051 | 0.0123 | 0.0235 | 0.0349 | 0.0521 | 0.0693 | 41% |
| Cs–Br | 3.696 | 1 | 0.0052 | 0.0122 | 0.0232 | 0.0345 | 0.0516 | 0.0687 | 43% |
| Cs–Br | 3.710 | 1 | 0.0050 | 0.0118 | 0.0223 | 0.0332 | 0.0495 | 0.0659 | 39% |
| Cs–Br | 3.710 | 1 | 0.0048 | 0.0113 | 0.0213 | 0.0317 | 0.0473 | 0.0629 | 34% |
| Cs–Br | 3.716 | 1 | 0.0051 | 0.0122 | 0.0232 | 0.0344 | 0.0514 | 0.0684 | 33% |
| Cs–Br | 3.717 | 1 | 0.0052 | 0.0123 | 0.0235 | 0.0349 | 0.0521 | 0.0694 | 40% |
| Cs–Br | 3.721 | 1 | 0.0048 | 0.0113 | 0.0214 | 0.0317 | 0.0474 | 0.0631 | 34% |
| Cs–Br | 3.724 | 1 | 0.0047 | 0.0110 | 0.0208 | 0.0309 | 0.0462 | 0.0615 | 33% |
| Cs–Br | 3.727 | 1 | 0.0055 | 0.0134 | 0.0256 | 0.0380 | 0.0568 | 0.0757 | 37% |
| Cs–Br | 3.730 | 1 | 0.0052 | 0.0127 | 0.0242 | 0.0360 | 0.0537 | 0.0716 | 38% |
| Cs–Br | 3.732 | 1 | 0.0049 | 0.0118 | 0.0225 | 0.0334 | 0.0498 | 0.0663 | 29% |
| Cs–Br | 3.744 | 1 | 0.0054 | 0.0131 | 0.0249 | 0.0371 | 0.0554 | 0.0737 | 35% |
| Cs–Br | 3.756 | 1 | 0.0055 | 0.0142 | 0.0272 | 0.0405 | 0.0605 | 0.0805 | 26% |
| Cs–Br | 3.808 | 1 | 0.0065 | 0.0175 | 0.0338 | 0.0504 | 0.0754 | 0.1004 | 29% |
| Cs–Br | 3.812 | 1 | 0.0056 | 0.0142 | 0.0272 | 0.0404 | 0.0604 | 0.0805 | 26% |
| Cs–Br | 3.812 | 1 | 0.0058 | 0.0153 | 0.0294 | 0.0437 | 0.0654 | 0.0870 | 22% |
| Cs–Br | 3.817 | 1 | 0.0055 | 0.0139 | 0.0267 | 0.0397 | 0.0593 | 0.0789 | 25% |
| Cs–Br | 3.829 | 1 | 0.0056 | 0.0146 | 0.0281 | 0.0418 | 0.0625 | 0.0833 | 21% |
| Cs–Br | 3.947 | 1 | 0.0059 | 0.0161 | 0.0311 | 0.0463 | 0.0692 | 0.0922 | 12% |
| Cs–Br | 3.951 | 1 | 0.0062 | 0.0173 | 0.0334 | 0.0498 | 0.0745 | 0.0992 | 9% |
| Cs–Br | 3.955 | 1 | 0.0060 | 0.0163 | 0.0315 | 0.0468 | 0.0700 | 0.0933 | 13% |
| Cs–Br | 3.963 | 1 | 0.0061 | 0.0170 | 0.0328 | 0.0489 | 0.0731 | 0.0973 | 10% |
| Cs–Br | 3.971 | 1 | 0.0061 | 0.0176 | 0.0341 | 0.0508 | 0.0759 | 0.1011 | 14% |
| Cs–Br | 4.015 | 1 | 0.0063 | 0.0176 | 0.0339 | 0.0506 | 0.0757 | 0.1008 | 8% |
| Cs–Br | 4.151 | 1 | 0.0072 | 0.0213 | 0.0414 | 0.0618 | 0.0925 | 0.1233 | 4% |
| Hg–Br | 2.573 | 1 | 0.0019 | 0.0028 | 0.0047 | 0.0068 | 0.0100 | 0.0132 | 87% |
| Hg–Br | 2.659 | 1 | 0.0029 | 0.0061 | 0.0113 | 0.0166 | 0.0248 | 0.0329 | 67% |
| Hg–Br | 2.820 | 1 | 0.0033 | 0.0066 | 0.0122 | 0.0180 | 0.0268 | 0.0356 | 70% |
| Hg–Br | 2.884 | 1 | 0.0043 | 0.0105 | 0.0200 | 0.0297 | 0.0444 | 0.0591 | 58% |
| Hg–Br | 3.079 | 1 | 0.0061 | 0.0183 | 0.0355 | 0.0530 | 0.0792 | 0.1056 | 23% |
| Hg–Br | 3.080 | 1 | 0.0069 | 0.0215 | 0.0420 | 0.0628 | 0.0940 | 0.1252 | 19% |
| Pb–Br | 2.808 | 1 | 0.0022 | 0.0030 | 0.0050 | 0.0072 | 0.0106 | 0.0140 | 85% |
| Pb–Br | 2.837 | 1 | 0.0023 | 0.0032 | 0.0054 | 0.0079 | 0.0116 | 0.0154 | 84% |
| Pb–Br | 2.896 | 1 | 0.0026 | 0.0042 | 0.0074 | 0.0109 | 0.0161 | 0.0214 | 79% |
| Pb–Br | 2.973 | 1 | 0.0030 | 0.0055 | 0.0099 | 0.0146 | 0.0217 | 0.0289 | 71% |
| Pb–Br | 2.977 | 1 | 0.0028 | 0.0047 | 0.0085 | 0.0124 | 0.0184 | 0.0244 | 74% |
| Pb–Br | 2.997 | 1 | 0.0032 | 0.0059 | 0.0108 | 0.0159 | 0.0237 | 0.0315 | 68% |
| Pb–Br | 2.998 | 1 | 0.0030 | 0.0052 | 0.0093 | 0.0137 | 0.0204 | 0.0271 | 74% |
| Pb–Br | 3.008 | 1 | 0.0032 | 0.0061 | 0.0112 | 0.0165 | 0.0246 | 0.0327 | 67% |
| Pb–Br | 3.023 | 1 | 0.0033 | 0.0065 | 0.0120 | 0.0177 | 0.0264 | 0.0351 | 66% |
| Pb–Br | 3.055 | 1 | 0.0032 | 0.0060 | 0.0109 | 0.0161 | 0.0239 | 0.0318 | 68% |
| Pb–Br | 3.067 | 1 | 0.0031 | 0.0056 | 0.0103 | 0.0151 | 0.0225 | 0.0299 | 68% |
| Pb–Br | 3.079 | 1 | 0.0033 | 0.0061 | 0.0112 | 0.0166 | 0.0246 | 0.0328 | 70% |
| Pb–Br | 3.099 | 1 | 0.0036 | 0.0072 | 0.0133 | 0.0197 | 0.0293 | 0.0390 | 63% |
| Pb–Br | 3.113 | 1 | 0.0037 | 0.0077 | 0.0144 | 0.0214 | 0.0318 | 0.0424 | 62% |
| Pb–Br | 3.153 | 1 | 0.0038 | 0.0079 | 0.0149 | 0.0220 | 0.0328 | 0.0437 | 59% |
| Pb–Br | 3.162 | 1 | 0.0033 | 0.0062 | 0.0115 | 0.0169 | 0.0251 | 0.0334 | 65% |
| Pb–Br | 3.170 | 1 | 0.0038 | 0.0080 | 0.0151 | 0.0223 | 0.0333 | 0.0443 | 58% |
| Pb–Br | 3.210 | 1 | 0.0035 | 0.0067 | 0.0123 | 0.0182 | 0.0271 | 0.0360 | 63% |
| Cs–Cs | 4.302 | 1 | 0.0048 | 0.0129 | 0.0250 | 0.0372 | 0.0557 | 0.0741 | 27% |
| Cs–Cs | 4.400 | 1 | 0.0048 | 0.0131 | 0.0252 | 0.0376 | 0.0562 | 0.0749 | 25% |
| Cs–Cs | 4.410 | 1 | 0.0051 | 0.0144 | 0.0279 | 0.0416 | 0.0622 | 0.0828 | 24% |
| Cs–Cs | 4.419 | 1 | 0.0050 | 0.0138 | 0.0267 | 0.0399 | 0.0596 | 0.0794 | 25% |
| Cs–Cs | 4.471 | 1 | 0.0050 | 0.0138 | 0.0266 | 0.0397 | 0.0593 | 0.0790 | 25% |
| Cs–Cs | 4.479 | 1 | 0.0051 | 0.0141 | 0.0273 | 0.0407 | 0.0609 | 0.0811 | 26% |
| Cs–Cs | 4.487 | 1 | 0.0048 | 0.0131 | 0.0254 | 0.0378 | 0.0565 | 0.0753 | 24% |
| Cs–Cs | 4.586 | 1 | 0.0050 | 0.0137 | 0.0264 | 0.0394 | 0.0589 | 0.0785 | 23% |
| Cs–Hg | 4.362 | 1 | 0.0050 | 0.0157 | 0.0307 | 0.0458 | 0.0685 | 0.0913 | 34% |
| Cs–Hg | 4.873 | 1 | 0.0045 | 0.0131 | 0.0254 | 0.0379 | 0.0567 | 0.0755 | 32% |
| Cs–Hg | 4.911 | 1 | 0.0047 | 0.0141 | 0.0274 | 0.0409 | 0.0613 | 0.0816 | 31% |
| Cs–Hg | 5.154 | 1 | 0.0052 | 0.0165 | 0.0322 | 0.0481 | 0.0720 | 0.0959 | 26% |
| Cs–Hg | 5.156 | 1 | 0.0050 | 0.0156 | 0.0304 | 0.0454 | 0.0679 | 0.0904 | 28% |

Where a shell is narrow, a measurement sees its thermal σ² and the static variance of its lengths added together. By kind, and split at any gap of over 0.2 Å, these are:

| Pair | Contacts in the primitive cell | Mean length (Å) | Static variance (Å²) | Thermal σ² at 20 K (Å²) | At 300 K | Range of lengths (Å) | Range of σ² at 300 K |
| --- | --- | --- | --- | --- | --- | --- | --- |
| Mn–Br | 12 | 2.735 | 0.0066 | 0.0042 | 0.0176 | 2.573 to 2.861 | 0.0068 to 0.0295 |
| Cs–Mn from 4.41 Å | 2 | 4.458 | 0.0019 | 0.0054 | 0.0335 | 4.414 to 4.502 | 0.0333 to 0.0338 |
| Cs–Mn from 4.88 Å | 8 | 4.956 | 0.0038 | 0.0053 | 0.0335 | 4.884 to 5.076 | 0.0317 to 0.0406 |
| Sr–Br | 12 | 3.015 | 0.0016 | 0.0029 | 0.0101 | 2.930 to 3.065 | 0.0072 to 0.0118 |
| Cs–Br | 72 | 3.681 | 0.0159 | 0.0049 | 0.0317 | 3.545 to 4.151 | 0.0224 to 0.0618 |
| Hg–Br | 6 | 2.849 | 0.0368 | 0.0042 | 0.0311 | 2.573 to 3.080 | 0.0068 to 0.0628 |
| Pb–Br | 18 | 3.035 | 0.0119 | 0.0032 | 0.0158 | 2.808 to 3.210 | 0.0072 to 0.0223 |
| Cs–Cs | 8 | 4.444 | 0.0060 | 0.0049 | 0.0392 | 4.302 to 4.586 | 0.0372 to 0.0416 |
| Cs–Hg from 4.36 Å | 1 | 4.362 | 0.0000 | 0.0050 | 0.0458 | 4.362 to 4.362 | 0.0458 to 0.0458 |
| Cs–Hg from 4.87 Å | 2 | 4.892 | 0.0004 | 0.0046 | 0.0394 | 4.873 to 4.911 | 0.0379 to 0.0409 |
| Cs–Hg from 5.15 Å | 2 | 5.155 | 0.0000 | 0.0051 | 0.0467 | 5.154 to 5.156 | 0.0454 to 0.0481 |

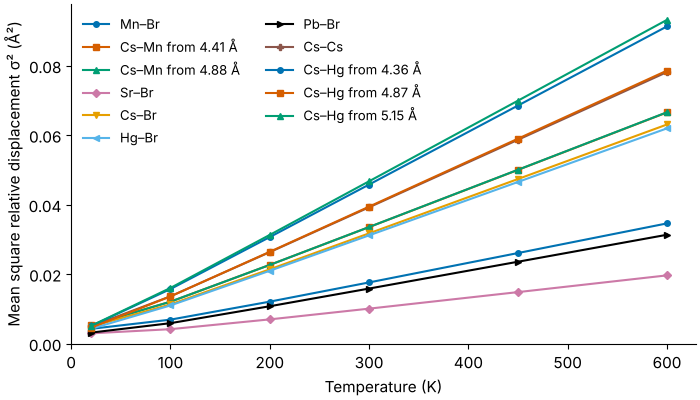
The mean σ² of each kind of near contact in ordering F3-199. A stiff bond has a small value that rises slowly.

#### Pair distribution

Every pair within 13.5 Å adds a Gaussian of variance σ² at its distance. With ρᵢⱼ(r) the pairs of two elements per Å and per atom, each counted from both of its atoms, ρ the atoms per Å³ and w an element's weight, G(r) = Σ wᵢ·wⱼ·ρᵢⱼ(r)/(⟨w⟩²·r) − 4πr·ρ. Here ρ = 1/34.887. For X-rays w is taken as the atomic number, and for neutrons it is the natural element's scattering length in pymatgen's table. That length is negative for Mn, whose pairs with the other elements give negative peaks. At 300 K, in 1/Å²:

| r (Å) | X-rays | neutrons |
| --- | --- | --- |
| 1.20 | −0.43 | −0.43 |
| 1.30 | −0.47 | −0.47 |
| 1.40 | −0.50 | −0.50 |
| 1.50 | −0.54 | −0.54 |
| 1.60 | −0.58 | −0.58 |
| 1.70 | −0.61 | −0.61 |
| 1.80 | −0.65 | −0.65 |
| 1.90 | −0.68 | −0.68 |
| 2.00 | −0.72 | −0.72 |
| 2.10 | −0.76 | −0.76 |
| 2.20 | −0.79 | −0.79 |
| 2.30 | −0.82 | −0.83 |
| 2.40 | −0.81 | −0.84 |
| 2.50 | −0.64 | −0.81 |
| 2.60 | −0.44 | −0.84 |
| 2.70 | −0.31 | −0.80 |
| 2.80 | 0.03 | −0.32 |
| 2.90 | 0.45 | 0.48 |
| 3.00 | 0.69 | 1.01 |
| 3.10 | 0.35 | 0.63 |
| 3.20 | −0.23 | −0.12 |
| 3.30 | −0.47 | −0.46 |
| 3.40 | −0.16 | −0.23 |
| 3.50 | 0.49 | 0.39 |
| 3.60 | 1.02 | 1.01 |
| 3.70 | 1.12 | 1.33 |
| 3.80 | 0.84 | 1.31 |
| 3.90 | 0.46 | 1.09 |
| 4.00 | 0.19 | 0.83 |
| 4.10 | 0.12 | 0.63 |
| 4.20 | 0.22 | 0.52 |
| 4.30 | 0.38 | 0.43 |
| 4.40 | 0.39 | 0.29 |
| 4.50 | 0.21 | 0.06 |
| 4.60 | −0.03 | −0.14 |
| 4.70 | −0.09 | −0.22 |
| 4.80 | 0.06 | −0.17 |
| 4.90 | 0.24 | −0.10 |
| 5.00 | 0.23 | −0.13 |
| 5.10 | 0.01 | −0.29 |
| 5.20 | −0.31 | −0.54 |
| 5.30 | −0.59 | −0.77 |
| 5.40 | −0.79 | −0.96 |
| 5.50 | −0.91 | −1.06 |
| 5.60 | −0.96 | −1.09 |
| 5.70 | −0.95 | −1.06 |
| 5.80 | −0.84 | −0.95 |
| 5.90 | −0.66 | −0.75 |
| 6.00 | −0.46 | −0.57 |
| 6.10 | −0.32 | −0.52 |
| 6.20 | −0.21 | −0.52 |
| 6.30 | −0.06 | −0.38 |
| 6.40 | 0.15 | −0.04 |
| 6.50 | 0.39 | 0.41 |
| 6.60 | 0.62 | 0.86 |
| 6.70 | 0.80 | 1.17 |
| 6.80 | 0.91 | 1.30 |
| 6.90 | 0.99 | 1.29 |
| 7.00 | 1.05 | 1.25 |
| 7.10 | 1.05 | 1.21 |
| 7.20 | 0.91 | 1.13 |
| 7.30 | 0.64 | 0.94 |
| 7.40 | 0.29 | 0.65 |
| 7.50 | −0.06 | 0.30 |
| 7.60 | −0.32 | −0.04 |
| 7.70 | −0.45 | −0.29 |
| 7.80 | −0.41 | −0.40 |
| 7.90 | −0.27 | −0.39 |
| 8.00 | −0.15 | −0.37 |

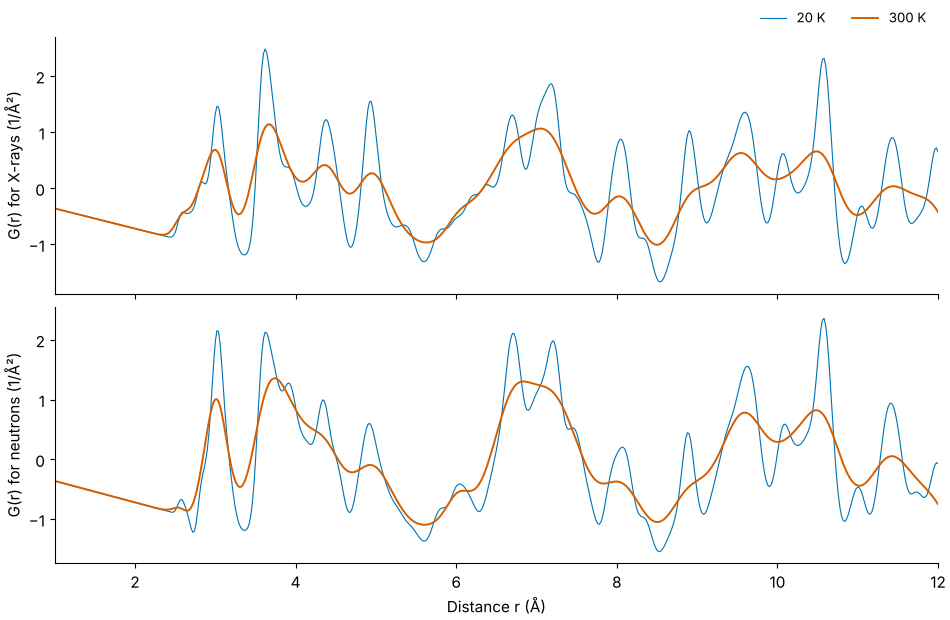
The reduced pair distribution function of ordering F3-199 at 20 and 300 K, weighted for X-rays and for neutrons. The peaks' widths come from harmonic vibration alone, with no instrument's blur.

#### Kinetic energies and isotopes

An atom's kinetic energy K is half of its share of every mode's energy, and its mean force constant is its mass times its mean square angular frequency. K exceeds the classical 3kT/2 by an amount that, when hot, goes as the force constant over the mass, so among one element's sites the stiffest draws the heavy isotopes most. Modes too soft to count elsewhere are given their classical energy here. For a nominal isotope one unit heavier than the element's mean mass m, whether or not it has one, ln β = (K/kT − 3/2)/(m + 1), to first order in the mass. For the first site below at 300 K that is (40.290/25.852 − 1.5)/(54.94 + 1) = 1.05×10⁻³. Between two phases at equilibrium the difference of their 1000 ln β is the vibrational part of the fractionation, per thousand. In the heaviest elements the nucleus's size matters more.

| Element | Atoms | Nearest neighbour (Å) | K at 20 K (meV) | K at 300 K | K at 600 K | Force constant (N/m) | 1000 ln β at 300 K | At 600 K |
| --- | --- | --- | --- | --- | --- | --- | --- | --- |
| Mn | 1 | 2.573 | 12.354 | 40.290 | 78.319 | 67 | 1.05 | 0.26 |
| Mn | 1 | 2.598 | 12.208 | 40.206 | 78.275 | 63 | 0.99 | 0.25 |
| Br | 1 | 2.743 | 8.385 | 39.437 | 77.887 | 42 | 0.32 | 0.08 |
| Br | 1 | 2.884 | 8.263 | 39.422 | 77.879 | 41 | 0.31 | 0.08 |
| Br | 1 | 2.727 | 8.284 | 39.427 | 77.882 | 41 | 0.31 | 0.08 |
| Br | 1 | 2.998 | 8.303 | 39.433 | 77.885 | 42 | 0.31 | 0.08 |
| Br | 1 | 2.686 | 8.778 | 39.532 | 77.935 | 48 | 0.36 | 0.09 |
| Br | 1 | 2.659 | 8.900 | 39.553 | 77.945 | 49 | 0.37 | 0.09 |
| Br | 1 | 2.825 | 8.690 | 39.502 | 77.919 | 46 | 0.35 | 0.09 |
| Br | 1 | 2.777 | 8.588 | 39.471 | 77.904 | 44 | 0.33 | 0.08 |
| Br | 1 | 2.573 | 8.570 | 39.524 | 77.931 | 48 | 0.36 | 0.09 |
| Br | 1 | 2.573 | 8.698 | 39.582 | 77.961 | 51 | 0.38 | 0.10 |
| Br | 1 | 2.808 | 8.389 | 39.461 | 77.899 | 43 | 0.33 | 0.08 |
| Br | 1 | 2.837 | 8.174 | 39.422 | 77.879 | 41 | 0.31 | 0.08 |
| Br | 1 | 2.727 | 8.579 | 39.476 | 77.906 | 44 | 0.33 | 0.08 |
| Br | 1 | 2.820 | 8.475 | 39.472 | 77.904 | 44 | 0.33 | 0.08 |
| Br | 1 | 2.750 | 8.217 | 39.414 | 77.875 | 41 | 0.30 | 0.08 |
| Br | 1 | 2.977 | 8.213 | 39.439 | 77.888 | 42 | 0.32 | 0.08 |
| Br | 1 | 3.043 | 8.162 | 39.414 | 77.875 | 40 | 0.30 | 0.08 |
| Br | 1 | 2.806 | 8.678 | 39.489 | 77.913 | 45 | 0.34 | 0.09 |
| Br | 1 | 3.018 | 8.412 | 39.444 | 77.890 | 42 | 0.32 | 0.08 |
| Br | 1 | 2.745 | 8.425 | 39.441 | 77.889 | 42 | 0.32 | 0.08 |
| Br | 1 | 2.896 | 7.923 | 39.367 | 77.852 | 37 | 0.28 | 0.07 |
| Br | 1 | 2.930 | 8.082 | 39.417 | 77.877 | 41 | 0.31 | 0.08 |
| Br | 1 | 2.598 | 8.400 | 39.482 | 77.910 | 45 | 0.34 | 0.08 |
| Br | 1 | 2.937 | 8.028 | 39.408 | 77.872 | 40 | 0.30 | 0.08 |
| Sr | 1 | 2.937 | 11.259 | 40.049 | 78.196 | 89 | 0.55 | 0.14 |
| Sr | 1 | 2.930 | 11.012 | 39.999 | 78.171 | 86 | 0.53 | 0.13 |
| Cs | 1 | 3.561 | 5.606 | 39.055 | 77.695 | 29 | 0.08 | 0.02 |
| Cs | 1 | 3.555 | 5.563 | 39.048 | 77.691 | 29 | 0.08 | 0.02 |
| Cs | 1 | 3.568 | 5.749 | 39.070 | 77.702 | 31 | 0.08 | 0.02 |
| Cs | 1 | 3.587 | 5.691 | 39.060 | 77.697 | 30 | 0.08 | 0.02 |
| Cs | 1 | 3.555 | 5.701 | 39.064 | 77.699 | 30 | 0.08 | 0.02 |
| Cs | 1 | 3.577 | 5.462 | 39.035 | 77.685 | 27 | 0.07 | 0.02 |
| Cs | 1 | 3.565 | 5.727 | 39.066 | 77.700 | 30 | 0.08 | 0.02 |
| Cs | 1 | 3.545 | 5.514 | 39.045 | 77.690 | 28 | 0.08 | 0.02 |
| Hg | 1 | 2.573 | 6.019 | 39.229 | 77.783 | 72 | 0.09 | 0.02 |
| Pb | 1 | 2.808 | 6.149 | 39.173 | 77.754 | 65 | 0.07 | 0.02 |
| Pb | 1 | 2.837 | 6.434 | 39.204 | 77.770 | 70 | 0.08 | 0.02 |
| Pb | 1 | 2.896 | 6.141 | 39.162 | 77.749 | 63 | 0.07 | 0.02 |

### Ordering F3-105

The phonons are the learned potential's, from a supercell of 200 atoms and a mesh of 10×8×4 wave vectors. Distances are those of its static structure, with no thermal expansion.

#### Near contacts

Each row is a set of contacts that symmetry makes equal, in the first shell of its two elements. Two elements are listed if their shortest distance is within 1.25 times the larger of their nearest-neighbour distances. A shell ends at the widest gap in their distances that begins within 1.35 times the shortest. σ² is in Å². The last column is the share of the two atoms' separate motion at 300 K that their moving together removes.

| Pair | Length (Å) | In the primitive cell | σ² at 20 K | σ² at 100 K | σ² at 200 K | σ² at 300 K | σ² at 450 K | σ² at 600 K | Correlation |
| --- | --- | --- | --- | --- | --- | --- | --- | --- | --- |
| Mn–Br | 2.579 | 1 | 0.0028 | 0.0033 | 0.0051 | 0.0071 | 0.0104 | 0.0137 | 83% |
| Mn–Br | 2.588 | 1 | 0.0028 | 0.0034 | 0.0052 | 0.0073 | 0.0106 | 0.0139 | 83% |
| Mn–Br | 2.649 | 1 | 0.0032 | 0.0046 | 0.0076 | 0.0109 | 0.0161 | 0.0213 | 73% |
| Mn–Br | 2.679 | 1 | 0.0037 | 0.0051 | 0.0085 | 0.0123 | 0.0181 | 0.0239 | 77% |
| Mn–Br | 2.719 | 1 | 0.0039 | 0.0056 | 0.0095 | 0.0138 | 0.0204 | 0.0270 | 69% |
| Mn–Br | 2.720 | 1 | 0.0046 | 0.0085 | 0.0153 | 0.0225 | 0.0333 | 0.0443 | 58% |
| Mn–Br | 2.736 | 1 | 0.0044 | 0.0075 | 0.0133 | 0.0195 | 0.0288 | 0.0383 | 65% |
| Mn–Br | 2.774 | 1 | 0.0044 | 0.0071 | 0.0125 | 0.0183 | 0.0271 | 0.0360 | 61% |
| Mn–Br | 2.780 | 1 | 0.0048 | 0.0086 | 0.0155 | 0.0228 | 0.0339 | 0.0450 | 59% |
| Mn–Br | 2.789 | 1 | 0.0054 | 0.0108 | 0.0198 | 0.0293 | 0.0436 | 0.0579 | 47% |
| Mn–Br | 2.793 | 1 | 0.0044 | 0.0075 | 0.0132 | 0.0194 | 0.0287 | 0.0381 | 54% |
| Mn–Br | 3.060 | 1 | 0.0079 | 0.0201 | 0.0384 | 0.0571 | 0.0853 | 0.1136 | 9% |
| Cs–Mn | 4.364 | 1 | 0.0053 | 0.0121 | 0.0227 | 0.0336 | 0.0501 | 0.0667 | 37% |
| Cs–Mn | 4.521 | 1 | 0.0054 | 0.0125 | 0.0236 | 0.0349 | 0.0521 | 0.0694 | 38% |
| Cs–Mn | 4.802 | 1 | 0.0054 | 0.0131 | 0.0247 | 0.0367 | 0.0548 | 0.0729 | 33% |
| Cs–Mn | 4.857 | 1 | 0.0052 | 0.0119 | 0.0223 | 0.0330 | 0.0493 | 0.0656 | 37% |
| Cs–Mn | 4.902 | 1 | 0.0052 | 0.0117 | 0.0218 | 0.0323 | 0.0482 | 0.0642 | 36% |
| Cs–Mn | 4.904 | 1 | 0.0053 | 0.0126 | 0.0237 | 0.0351 | 0.0524 | 0.0697 | 33% |
| Cs–Mn | 4.934 | 1 | 0.0056 | 0.0138 | 0.0260 | 0.0386 | 0.0577 | 0.0768 | 32% |
| Cs–Mn | 4.961 | 1 | 0.0052 | 0.0121 | 0.0227 | 0.0336 | 0.0501 | 0.0667 | 34% |
| Cs–Mn | 5.046 | 1 | 0.0052 | 0.0121 | 0.0228 | 0.0338 | 0.0504 | 0.0671 | 33% |
| Cs–Mn | 5.203 | 1 | 0.0057 | 0.0141 | 0.0267 | 0.0397 | 0.0592 | 0.0788 | 27% |
| Sr–Br | 2.913 | 1 | 0.0025 | 0.0031 | 0.0049 | 0.0069 | 0.0101 | 0.0133 | 85% |
| Sr–Br | 2.934 | 1 | 0.0025 | 0.0032 | 0.0052 | 0.0074 | 0.0108 | 0.0143 | 83% |
| Sr–Br | 2.951 | 1 | 0.0025 | 0.0034 | 0.0054 | 0.0078 | 0.0114 | 0.0151 | 81% |
| Sr–Br | 3.017 | 1 | 0.0029 | 0.0041 | 0.0069 | 0.0100 | 0.0147 | 0.0195 | 76% |
| Sr–Br | 3.024 | 1 | 0.0030 | 0.0042 | 0.0071 | 0.0102 | 0.0151 | 0.0200 | 77% |
| Sr–Br | 3.027 | 1 | 0.0030 | 0.0043 | 0.0072 | 0.0105 | 0.0154 | 0.0204 | 75% |
| Sr–Br | 3.029 | 1 | 0.0030 | 0.0043 | 0.0072 | 0.0104 | 0.0154 | 0.0204 | 76% |
| Sr–Br | 3.054 | 1 | 0.0032 | 0.0047 | 0.0081 | 0.0118 | 0.0174 | 0.0230 | 74% |
| Sr–Br | 3.057 | 1 | 0.0031 | 0.0045 | 0.0077 | 0.0112 | 0.0165 | 0.0219 | 76% |
| Sr–Br | 3.071 | 1 | 0.0034 | 0.0051 | 0.0089 | 0.0129 | 0.0191 | 0.0254 | 73% |
| Sr–Br | 3.083 | 1 | 0.0033 | 0.0049 | 0.0085 | 0.0124 | 0.0183 | 0.0243 | 73% |
| Sr–Br | 3.136 | 1 | 0.0036 | 0.0057 | 0.0101 | 0.0147 | 0.0218 | 0.0290 | 70% |
| Cs–Br | 3.538 | 1 | 0.0042 | 0.0083 | 0.0155 | 0.0229 | 0.0341 | 0.0453 | 58% |
| Cs–Br | 3.542 | 1 | 0.0042 | 0.0082 | 0.0152 | 0.0225 | 0.0336 | 0.0447 | 57% |
| Cs–Br | 3.546 | 1 | 0.0043 | 0.0086 | 0.0160 | 0.0237 | 0.0353 | 0.0470 | 57% |
| Cs–Br | 3.547 | 1 | 0.0039 | 0.0078 | 0.0144 | 0.0213 | 0.0318 | 0.0423 | 56% |
| Cs–Br | 3.555 | 1 | 0.0042 | 0.0084 | 0.0155 | 0.0230 | 0.0342 | 0.0455 | 58% |
| Cs–Br | 3.556 | 1 | 0.0043 | 0.0086 | 0.0161 | 0.0238 | 0.0355 | 0.0472 | 57% |
| Cs–Br | 3.557 | 1 | 0.0041 | 0.0083 | 0.0154 | 0.0228 | 0.0339 | 0.0451 | 55% |
| Cs–Br | 3.558 | 1 | 0.0041 | 0.0083 | 0.0154 | 0.0227 | 0.0339 | 0.0451 | 57% |
| Cs–Br | 3.566 | 1 | 0.0043 | 0.0087 | 0.0162 | 0.0239 | 0.0357 | 0.0475 | 57% |
| Cs–Br | 3.567 | 1 | 0.0042 | 0.0083 | 0.0155 | 0.0229 | 0.0342 | 0.0455 | 56% |
| Cs–Br | 3.568 | 1 | 0.0043 | 0.0089 | 0.0166 | 0.0245 | 0.0366 | 0.0487 | 55% |
| Cs–Br | 3.573 | 1 | 0.0044 | 0.0089 | 0.0166 | 0.0245 | 0.0366 | 0.0487 | 55% |
| Cs–Br | 3.574 | 1 | 0.0041 | 0.0088 | 0.0164 | 0.0243 | 0.0362 | 0.0481 | 43% |
| Cs–Br | 3.574 | 1 | 0.0044 | 0.0091 | 0.0170 | 0.0252 | 0.0375 | 0.0499 | 56% |
| Cs–Br | 3.575 | 1 | 0.0043 | 0.0087 | 0.0162 | 0.0240 | 0.0358 | 0.0476 | 55% |
| Cs–Br | 3.579 | 1 | 0.0045 | 0.0093 | 0.0175 | 0.0259 | 0.0386 | 0.0514 | 54% |
| Cs–Br | 3.583 | 1 | 0.0044 | 0.0093 | 0.0174 | 0.0257 | 0.0383 | 0.0510 | 55% |
| Cs–Br | 3.589 | 1 | 0.0043 | 0.0087 | 0.0163 | 0.0241 | 0.0359 | 0.0477 | 53% |
| Cs–Br | 3.593 | 1 | 0.0045 | 0.0095 | 0.0178 | 0.0263 | 0.0392 | 0.0522 | 54% |
| Cs–Br | 3.593 | 1 | 0.0042 | 0.0087 | 0.0162 | 0.0239 | 0.0357 | 0.0475 | 51% |
| Cs–Br | 3.595 | 1 | 0.0046 | 0.0096 | 0.0180 | 0.0266 | 0.0397 | 0.0528 | 53% |
| Cs–Br | 3.603 | 1 | 0.0046 | 0.0095 | 0.0179 | 0.0265 | 0.0395 | 0.0526 | 53% |
| Cs–Br | 3.604 | 1 | 0.0046 | 0.0096 | 0.0181 | 0.0268 | 0.0400 | 0.0532 | 52% |
| Cs–Br | 3.606 | 1 | 0.0046 | 0.0098 | 0.0184 | 0.0273 | 0.0407 | 0.0541 | 53% |
| Cs–Br | 3.609 | 1 | 0.0046 | 0.0097 | 0.0181 | 0.0269 | 0.0401 | 0.0533 | 53% |
| Cs–Br | 3.610 | 1 | 0.0046 | 0.0097 | 0.0182 | 0.0270 | 0.0402 | 0.0535 | 51% |
| Cs–Br | 3.613 | 1 | 0.0046 | 0.0101 | 0.0190 | 0.0282 | 0.0421 | 0.0561 | 50% |
| Cs–Br | 3.622 | 1 | 0.0047 | 0.0100 | 0.0188 | 0.0279 | 0.0417 | 0.0554 | 51% |
| Cs–Br | 3.625 | 1 | 0.0046 | 0.0099 | 0.0186 | 0.0276 | 0.0412 | 0.0548 | 49% |
| Cs–Br | 3.626 | 1 | 0.0047 | 0.0102 | 0.0192 | 0.0285 | 0.0425 | 0.0565 | 48% |
| Cs–Br | 3.627 | 1 | 0.0048 | 0.0106 | 0.0200 | 0.0297 | 0.0444 | 0.0590 | 48% |
| Cs–Br | 3.627 | 1 | 0.0047 | 0.0100 | 0.0188 | 0.0278 | 0.0415 | 0.0552 | 50% |
| Cs–Br | 3.634 | 1 | 0.0047 | 0.0104 | 0.0197 | 0.0291 | 0.0435 | 0.0579 | 50% |
| Cs–Br | 3.642 | 1 | 0.0048 | 0.0106 | 0.0199 | 0.0296 | 0.0442 | 0.0588 | 50% |
| Cs–Br | 3.645 | 1 | 0.0047 | 0.0102 | 0.0191 | 0.0284 | 0.0423 | 0.0563 | 51% |
| Cs–Br | 3.647 | 1 | 0.0047 | 0.0102 | 0.0192 | 0.0284 | 0.0424 | 0.0565 | 50% |
| Cs–Br | 3.655 | 1 | 0.0047 | 0.0105 | 0.0199 | 0.0295 | 0.0441 | 0.0587 | 44% |
| Cs–Br | 3.673 | 1 | 0.0048 | 0.0110 | 0.0207 | 0.0308 | 0.0459 | 0.0611 | 41% |
| Cs–Br | 3.673 | 1 | 0.0048 | 0.0110 | 0.0208 | 0.0309 | 0.0461 | 0.0613 | 43% |
| Cs–Br | 3.676 | 1 | 0.0049 | 0.0110 | 0.0208 | 0.0308 | 0.0460 | 0.0612 | 46% |
| Cs–Br | 3.680 | 1 | 0.0047 | 0.0105 | 0.0198 | 0.0294 | 0.0439 | 0.0584 | 44% |
| Cs–Br | 3.680 | 1 | 0.0052 | 0.0121 | 0.0231 | 0.0343 | 0.0512 | 0.0681 | 43% |
| Cs–Br | 3.683 | 1 | 0.0051 | 0.0121 | 0.0231 | 0.0343 | 0.0512 | 0.0682 | 40% |
| Cs–Br | 3.695 | 1 | 0.0053 | 0.0123 | 0.0234 | 0.0348 | 0.0520 | 0.0692 | 43% |
| Cs–Br | 3.701 | 1 | 0.0052 | 0.0128 | 0.0243 | 0.0362 | 0.0540 | 0.0719 | 37% |
| Cs–Br | 3.707 | 1 | 0.0054 | 0.0131 | 0.0250 | 0.0372 | 0.0556 | 0.0740 | 40% |
| Cs–Br | 3.707 | 1 | 0.0052 | 0.0121 | 0.0230 | 0.0342 | 0.0511 | 0.0681 | 45% |
| Cs–Br | 3.709 | 1 | 0.0051 | 0.0120 | 0.0228 | 0.0338 | 0.0505 | 0.0673 | 37% |
| Cs–Br | 3.713 | 1 | 0.0050 | 0.0119 | 0.0225 | 0.0335 | 0.0500 | 0.0665 | 38% |
| Cs–Br | 3.714 | 1 | 0.0051 | 0.0119 | 0.0226 | 0.0336 | 0.0502 | 0.0668 | 36% |
| Cs–Br | 3.724 | 1 | 0.0049 | 0.0116 | 0.0219 | 0.0326 | 0.0486 | 0.0647 | 31% |
| Cs–Br | 3.725 | 1 | 0.0056 | 0.0137 | 0.0262 | 0.0389 | 0.0582 | 0.0775 | 37% |
| Cs–Br | 3.727 | 1 | 0.0054 | 0.0134 | 0.0256 | 0.0381 | 0.0569 | 0.0758 | 36% |
| Cs–Br | 3.737 | 1 | 0.0050 | 0.0121 | 0.0231 | 0.0343 | 0.0512 | 0.0682 | 30% |
| Cs–Br | 3.749 | 1 | 0.0057 | 0.0141 | 0.0270 | 0.0402 | 0.0601 | 0.0800 | 36% |
| Cs–Br | 3.751 | 1 | 0.0050 | 0.0120 | 0.0228 | 0.0339 | 0.0506 | 0.0674 | 33% |
| Cs–Br | 3.758 | 1 | 0.0058 | 0.0145 | 0.0277 | 0.0412 | 0.0616 | 0.0821 | 33% |
| Cs–Br | 3.761 | 1 | 0.0055 | 0.0136 | 0.0260 | 0.0387 | 0.0578 | 0.0769 | 35% |
| Cs–Br | 3.762 | 1 | 0.0053 | 0.0132 | 0.0253 | 0.0376 | 0.0562 | 0.0748 | 31% |
| Cs–Br | 3.764 | 1 | 0.0053 | 0.0135 | 0.0259 | 0.0385 | 0.0575 | 0.0765 | 25% |
| Cs–Br | 3.771 | 1 | 0.0052 | 0.0131 | 0.0251 | 0.0373 | 0.0557 | 0.0742 | 26% |
| Cs–Br | 3.775 | 1 | 0.0058 | 0.0152 | 0.0293 | 0.0436 | 0.0651 | 0.0867 | 32% |
| Cs–Br | 3.783 | 1 | 0.0058 | 0.0150 | 0.0288 | 0.0428 | 0.0640 | 0.0852 | 30% |
| Cs–Br | 3.788 | 1 | 0.0055 | 0.0140 | 0.0269 | 0.0400 | 0.0598 | 0.0797 | 23% |
| Cs–Br | 3.819 | 1 | 0.0062 | 0.0164 | 0.0315 | 0.0470 | 0.0702 | 0.0935 | 27% |
| Cs–Br | 3.844 | 1 | 0.0067 | 0.0183 | 0.0354 | 0.0527 | 0.0788 | 0.1050 | 26% |
| Cs–Br | 3.868 | 1 | 0.0056 | 0.0144 | 0.0277 | 0.0412 | 0.0616 | 0.0820 | 17% |
| Cs–Br | 3.873 | 1 | 0.0060 | 0.0161 | 0.0311 | 0.0463 | 0.0693 | 0.0923 | 20% |
| Cs–Br | 4.024 | 1 | 0.0069 | 0.0204 | 0.0397 | 0.0592 | 0.0886 | 0.1180 | 4% |
| Cs–Br | 4.038 | 1 | 0.0060 | 0.0175 | 0.0338 | 0.0503 | 0.0753 | 0.1003 | 8% |
| Cs–Br | 4.052 | 1 | 0.0061 | 0.0170 | 0.0329 | 0.0490 | 0.0732 | 0.0976 | 9% |
| Cs–Br | 4.133 | 1 | 0.0065 | 0.0188 | 0.0364 | 0.0543 | 0.0812 | 0.1082 | 5% |
| Hg–Br | 2.512 | 1 | 0.0016 | 0.0021 | 0.0033 | 0.0046 | 0.0068 | 0.0089 | 90% |
| Hg–Br | 2.571 | 1 | 0.0020 | 0.0031 | 0.0053 | 0.0077 | 0.0114 | 0.0151 | 83% |
| Pb–Br | 2.818 | 1 | 0.0022 | 0.0031 | 0.0051 | 0.0074 | 0.0109 | 0.0145 | 85% |
| Pb–Br | 2.830 | 1 | 0.0023 | 0.0032 | 0.0055 | 0.0079 | 0.0117 | 0.0155 | 86% |
| Pb–Br | 2.852 | 1 | 0.0024 | 0.0035 | 0.0060 | 0.0087 | 0.0128 | 0.0170 | 85% |
| Pb–Br | 2.957 | 1 | 0.0028 | 0.0046 | 0.0082 | 0.0120 | 0.0178 | 0.0237 | 75% |
| Pb–Br | 2.974 | 1 | 0.0029 | 0.0049 | 0.0088 | 0.0130 | 0.0193 | 0.0256 | 73% |
| Pb–Br | 2.978 | 1 | 0.0031 | 0.0056 | 0.0103 | 0.0151 | 0.0225 | 0.0299 | 72% |
| Pb–Br | 2.982 | 1 | 0.0032 | 0.0062 | 0.0113 | 0.0167 | 0.0248 | 0.0330 | 70% |
| Pb–Br | 3.001 | 1 | 0.0031 | 0.0056 | 0.0102 | 0.0151 | 0.0224 | 0.0298 | 68% |
| Pb–Br | 3.014 | 1 | 0.0032 | 0.0062 | 0.0114 | 0.0167 | 0.0249 | 0.0331 | 66% |
| Pb–Br | 3.016 | 1 | 0.0033 | 0.0063 | 0.0117 | 0.0172 | 0.0256 | 0.0341 | 68% |
| Pb–Br | 3.055 | 1 | 0.0033 | 0.0063 | 0.0115 | 0.0170 | 0.0254 | 0.0337 | 66% |
| Pb–Br | 3.090 | 1 | 0.0037 | 0.0075 | 0.0141 | 0.0208 | 0.0310 | 0.0412 | 66% |
| Pb–Br | 3.095 | 1 | 0.0034 | 0.0063 | 0.0116 | 0.0170 | 0.0254 | 0.0337 | 68% |
| Pb–Br | 3.102 | 1 | 0.0034 | 0.0063 | 0.0116 | 0.0171 | 0.0254 | 0.0338 | 67% |
| Pb–Br | 3.113 | 1 | 0.0036 | 0.0072 | 0.0133 | 0.0197 | 0.0293 | 0.0390 | 66% |
| Pb–Br | 3.216 | 1 | 0.0037 | 0.0075 | 0.0139 | 0.0206 | 0.0306 | 0.0408 | 64% |
| Pb–Br | 3.222 | 1 | 0.0036 | 0.0069 | 0.0129 | 0.0190 | 0.0283 | 0.0377 | 63% |
| Pb–Br | 3.230 | 1 | 0.0037 | 0.0076 | 0.0143 | 0.0211 | 0.0315 | 0.0419 | 63% |
| Cs–Cs | 4.384 | 1 | 0.0049 | 0.0133 | 0.0258 | 0.0384 | 0.0574 | 0.0765 | 26% |
| Cs–Cs | 4.389 | 1 | 0.0050 | 0.0139 | 0.0270 | 0.0402 | 0.0602 | 0.0802 | 27% |
| Cs–Cs | 4.408 | 1 | 0.0050 | 0.0139 | 0.0269 | 0.0401 | 0.0599 | 0.0798 | 28% |
| Cs–Cs | 4.440 | 1 | 0.0050 | 0.0137 | 0.0266 | 0.0396 | 0.0592 | 0.0789 | 26% |
| Cs–Cs | 4.505 | 1 | 0.0051 | 0.0141 | 0.0274 | 0.0408 | 0.0611 | 0.0813 | 24% |
| Cs–Cs | 4.534 | 1 | 0.0052 | 0.0147 | 0.0286 | 0.0426 | 0.0638 | 0.0849 | 24% |
| Cs–Cs | 4.555 | 1 | 0.0052 | 0.0145 | 0.0281 | 0.0420 | 0.0628 | 0.0836 | 24% |
| Cs–Cs | 4.558 | 1 | 0.0049 | 0.0136 | 0.0263 | 0.0392 | 0.0587 | 0.0781 | 24% |
| Cs–Hg | 4.257 | 1 | 0.0057 | 0.0187 | 0.0367 | 0.0549 | 0.0822 | 0.1095 | 40% |
| Cs–Hg | 4.780 | 1 | 0.0055 | 0.0180 | 0.0353 | 0.0527 | 0.0789 | 0.1052 | 28% |
| Cs–Hg | 4.840 | 1 | 0.0056 | 0.0189 | 0.0370 | 0.0553 | 0.0828 | 0.1103 | 31% |
| Cs–Hg | 5.025 | 1 | 0.0060 | 0.0205 | 0.0402 | 0.0601 | 0.0901 | 0.1200 | 27% |
| Cs–Hg | 5.163 | 1 | 0.0059 | 0.0201 | 0.0395 | 0.0590 | 0.0884 | 0.1178 | 20% |

Where a shell is narrow, a measurement sees its thermal σ² and the static variance of its lengths added together. By kind, and split at any gap of over 0.2 Å, these are:

| Pair | Contacts in the primitive cell | Mean length (Å) | Static variance (Å²) | Thermal σ² at 20 K (Å²) | At 300 K | Range of lengths (Å) | Range of σ² at 300 K |
| --- | --- | --- | --- | --- | --- | --- | --- |
| Mn–Br from 2.58 Å | 11 | 2.710 | 0.0054 | 0.0040 | 0.0166 | 2.579 to 2.793 | 0.0071 to 0.0293 |
| Mn–Br from 3.06 Å | 1 | 3.060 | 0.0000 | 0.0079 | 0.0571 | 3.060 to 3.060 | 0.0571 to 0.0571 |
| Cs–Mn from 4.36 Å | 2 | 4.442 | 0.0062 | 0.0054 | 0.0343 | 4.364 to 4.521 | 0.0336 to 0.0349 |
| Cs–Mn from 4.80 Å | 8 | 4.951 | 0.0136 | 0.0054 | 0.0354 | 4.802 to 5.203 | 0.0323 to 0.0397 |
| Sr–Br | 12 | 3.025 | 0.0038 | 0.0030 | 0.0105 | 2.913 to 3.136 | 0.0069 to 0.0147 |
| Cs–Br | 72 | 3.683 | 0.0156 | 0.0049 | 0.0323 | 3.538 to 4.133 | 0.0213 to 0.0592 |
| Hg–Br | 2 | 2.542 | 0.0009 | 0.0018 | 0.0062 | 2.512 to 2.571 | 0.0046 to 0.0077 |
| Pb–Br | 18 | 3.030 | 0.0146 | 0.0032 | 0.0157 | 2.818 to 3.230 | 0.0074 to 0.0211 |
| Cs–Cs | 8 | 4.472 | 0.0049 | 0.0050 | 0.0404 | 4.384 to 4.558 | 0.0384 to 0.0426 |
| Cs–Hg from 4.26 Å | 1 | 4.257 | 0.0000 | 0.0057 | 0.0549 | 4.257 to 4.257 | 0.0549 to 0.0549 |
| Cs–Hg from 4.78 Å | 4 | 4.952 | 0.0230 | 0.0058 | 0.0568 | 4.780 to 5.163 | 0.0527 to 0.0601 |

#### Pair distribution

Every pair within 13.5 Å adds a Gaussian of variance σ² at its distance. With ρᵢⱼ(r) the pairs of two elements per Å and per atom, each counted from both of its atoms, ρ the atoms per Å³ and w an element's weight, G(r) = Σ wᵢ·wⱼ·ρᵢⱼ(r)/(⟨w⟩²·r) − 4πr·ρ. Here ρ = 1/35.051. For X-rays w is taken as the atomic number, and for neutrons it is the natural element's scattering length in pymatgen's table. That length is negative for Mn, whose pairs with the other elements give negative peaks. At 300 K, in 1/Å²:

| r (Å) | X-rays | neutrons |
| --- | --- | --- |
| 1.20 | −0.43 | −0.43 |
| 1.30 | −0.47 | −0.47 |
| 1.40 | −0.50 | −0.50 |
| 1.50 | −0.54 | −0.54 |
| 1.60 | −0.57 | −0.57 |
| 1.70 | −0.61 | −0.61 |
| 1.80 | −0.65 | −0.65 |
| 1.90 | −0.68 | −0.68 |
| 2.00 | −0.72 | −0.72 |
| 2.10 | −0.75 | −0.75 |
| 2.20 | −0.79 | −0.79 |
| 2.30 | −0.81 | −0.82 |
| 2.40 | −0.76 | −0.77 |
| 2.50 | −0.48 | −0.62 |
| 2.60 | −0.43 | −0.88 |
| 2.70 | −0.41 | −0.94 |
| 2.80 | −0.05 | −0.37 |
| 2.90 | 0.39 | 0.43 |
| 3.00 | 0.56 | 0.84 |
| 3.10 | 0.27 | 0.53 |
| 3.20 | −0.21 | −0.09 |
| 3.30 | −0.40 | −0.39 |
| 3.40 | −0.10 | −0.16 |
| 3.50 | 0.51 | 0.43 |
| 3.60 | 1.01 | 1.00 |
| 3.70 | 1.08 | 1.25 |
| 3.80 | 0.80 | 1.20 |
| 3.90 | 0.45 | 1.02 |
| 4.00 | 0.22 | 0.85 |
| 4.10 | 0.15 | 0.74 |
| 4.20 | 0.22 | 0.66 |
| 4.30 | 0.36 | 0.60 |
| 4.40 | 0.45 | 0.47 |
| 4.50 | 0.34 | 0.22 |
| 4.60 | 0.10 | −0.09 |
| 4.70 | −0.05 | −0.29 |
| 4.80 | 0.01 | −0.32 |
| 4.90 | 0.15 | −0.25 |
| 5.00 | 0.17 | −0.24 |
| 5.10 | −0.02 | −0.37 |
| 5.20 | −0.32 | −0.57 |
| 5.30 | −0.58 | −0.75 |
| 5.40 | −0.74 | −0.87 |
| 5.50 | −0.83 | −0.95 |
| 5.60 | −0.87 | −1.00 |
| 5.70 | −0.85 | −0.99 |
| 5.80 | −0.75 | −0.90 |
| 5.90 | −0.58 | −0.72 |
| 6.00 | −0.42 | −0.57 |
| 6.10 | −0.33 | −0.54 |
| 6.20 | −0.27 | −0.56 |
| 6.30 | −0.16 | −0.44 |
| 6.40 | 0.03 | −0.13 |
| 6.50 | 0.25 | 0.29 |
| 6.60 | 0.46 | 0.72 |
| 6.70 | 0.66 | 1.06 |
| 6.80 | 0.84 | 1.27 |
| 6.90 | 1.01 | 1.35 |
| 7.00 | 1.10 | 1.34 |
| 7.10 | 1.07 | 1.25 |
| 7.20 | 0.90 | 1.10 |
| 7.30 | 0.62 | 0.89 |
| 7.40 | 0.30 | 0.65 |
| 7.50 | 0.01 | 0.39 |
| 7.60 | −0.20 | 0.15 |
| 7.70 | −0.31 | −0.05 |
| 7.80 | −0.32 | −0.20 |
| 7.90 | −0.25 | −0.29 |
| 8.00 | −0.17 | −0.34 |

#### Kinetic energies and isotopes

An atom's kinetic energy K is half of its share of every mode's energy, and its mean force constant is its mass times its mean square angular frequency. K exceeds the classical 3kT/2 by an amount that, when hot, goes as the force constant over the mass, so among one element's sites the stiffest draws the heavy isotopes most. Modes too soft to count elsewhere are given their classical energy here. For a nominal isotope one unit heavier than the element's mean mass m, whether or not it has one, ln β = (K/kT − 3/2)/(m + 1), to first order in the mass. For the first site below at 300 K that is (40.376/25.852 − 1.5)/(54.94 + 1) = 1.10×10⁻³. Between two phases at equilibrium the difference of their 1000 ln β is the vibrational part of the fractionation, per thousand. In the heaviest elements the nucleus's size matters more.

| Element | Atoms | Nearest neighbour (Å) | K at 20 K (meV) | K at 300 K | K at 600 K | Force constant (N/m) | 1000 ln β at 300 K | At 600 K |
| --- | --- | --- | --- | --- | --- | --- | --- | --- |
| Mn | 1 | 2.579 | 12.672 | 40.376 | 78.362 | 70 | 1.10 | 0.28 |
| Mn | 1 | 2.588 | 12.321 | 40.243 | 78.294 | 64 | 1.01 | 0.26 |
| Br | 1 | 2.978 | 7.997 | 39.384 | 77.860 | 39 | 0.29 | 0.07 |
| Br | 1 | 2.974 | 8.082 | 39.411 | 77.874 | 40 | 0.30 | 0.08 |
| Br | 1 | 2.719 | 8.397 | 39.459 | 77.898 | 43 | 0.33 | 0.08 |
| Br | 1 | 2.789 | 8.344 | 39.426 | 77.881 | 41 | 0.31 | 0.08 |
| Br | 1 | 3.024 | 8.217 | 39.413 | 77.874 | 40 | 0.30 | 0.08 |
| Br | 1 | 3.016 | 7.906 | 39.362 | 77.849 | 37 | 0.28 | 0.07 |
| Br | 1 | 2.649 | 8.963 | 39.563 | 77.950 | 50 | 0.38 | 0.09 |
| Br | 1 | 2.571 | 9.330 | 39.678 | 78.009 | 58 | 0.43 | 0.11 |
| Br | 1 | 2.818 | 8.082 | 39.416 | 77.876 | 41 | 0.31 | 0.08 |
| Br | 1 | 2.830 | 8.152 | 39.418 | 77.877 | 41 | 0.31 | 0.08 |
| Br | 1 | 2.934 | 8.104 | 39.418 | 77.877 | 41 | 0.31 | 0.08 |
| Br | 1 | 2.588 | 8.497 | 39.500 | 77.919 | 46 | 0.35 | 0.09 |
| Br | 1 | 2.982 | 7.852 | 39.364 | 77.850 | 37 | 0.28 | 0.07 |
| Br | 1 | 2.957 | 8.365 | 39.455 | 77.896 | 43 | 0.32 | 0.08 |
| Br | 1 | 2.679 | 8.803 | 39.520 | 77.928 | 47 | 0.35 | 0.09 |
| Br | 1 | 2.720 | 8.070 | 39.399 | 77.867 | 39 | 0.30 | 0.07 |
| Br | 1 | 3.029 | 8.128 | 39.400 | 77.868 | 40 | 0.30 | 0.07 |
| Br | 1 | 3.055 | 8.298 | 39.420 | 77.878 | 41 | 0.31 | 0.08 |
| Br | 1 | 2.736 | 8.669 | 39.539 | 77.939 | 49 | 0.36 | 0.09 |
| Br | 1 | 2.774 | 9.024 | 39.550 | 77.943 | 49 | 0.37 | 0.09 |
| Br | 1 | 2.852 | 7.863 | 39.370 | 77.853 | 38 | 0.28 | 0.07 |
| Br | 1 | 2.913 | 8.218 | 39.447 | 77.892 | 43 | 0.32 | 0.08 |
| Br | 1 | 2.579 | 8.384 | 39.491 | 77.915 | 46 | 0.34 | 0.09 |
| Br | 1 | 2.512 | 9.232 | 39.718 | 78.030 | 60 | 0.45 | 0.11 |
| Sr | 1 | 2.934 | 10.658 | 39.944 | 78.143 | 82 | 0.51 | 0.13 |
| Sr | 1 | 2.913 | 11.191 | 40.033 | 78.188 | 88 | 0.55 | 0.14 |
| Cs | 1 | 3.567 | 5.475 | 39.037 | 77.686 | 27 | 0.07 | 0.02 |
| Cs | 1 | 3.547 | 5.781 | 39.074 | 77.704 | 31 | 0.09 | 0.02 |
| Cs | 1 | 3.542 | 5.656 | 39.058 | 77.696 | 30 | 0.08 | 0.02 |
| Cs | 1 | 3.574 | 5.629 | 39.053 | 77.694 | 29 | 0.08 | 0.02 |
| Cs | 1 | 3.557 | 5.663 | 39.059 | 77.697 | 30 | 0.08 | 0.02 |
| Cs | 1 | 3.555 | 5.569 | 39.051 | 77.693 | 29 | 0.08 | 0.02 |
| Cs | 1 | 3.538 | 5.627 | 39.055 | 77.695 | 29 | 0.08 | 0.02 |
| Cs | 1 | 3.546 | 5.475 | 39.038 | 77.686 | 27 | 0.08 | 0.02 |
| Hg | 1 | 2.512 | 6.049 | 39.320 | 77.830 | 87 | 0.10 | 0.03 |
| Pb | 1 | 2.818 | 6.320 | 39.191 | 77.763 | 68 | 0.08 | 0.02 |
| Pb | 1 | 2.830 | 6.414 | 39.201 | 77.768 | 70 | 0.08 | 0.02 |
| Pb | 1 | 2.852 | 6.333 | 39.188 | 77.762 | 68 | 0.08 | 0.02 |

### Ordering F3-21

The phonons are the learned potential's, from a supercell of 200 atoms and a mesh of 10×8×4 wave vectors. Distances are those of its static structure, with no thermal expansion.

#### Near contacts

Each row is a set of contacts that symmetry makes equal, in the first shell of its two elements. Two elements are listed if their shortest distance is within 1.25 times the larger of their nearest-neighbour distances. A shell ends at the widest gap in their distances that begins within 1.35 times the shortest. σ² is in Å². The last column is the share of the two atoms' separate motion at 300 K that their moving together removes.

| Pair | Length (Å) | In the primitive cell | σ² at 20 K | σ² at 100 K | σ² at 200 K | σ² at 300 K | σ² at 450 K | σ² at 600 K | Correlation |
| --- | --- | --- | --- | --- | --- | --- | --- | --- | --- |
| Mn–Br | 2.580 | 1 | 0.0028 | 0.0033 | 0.0050 | 0.0070 | 0.0102 | 0.0134 | 85% |
| Mn–Br | 2.589 | 1 | 0.0028 | 0.0034 | 0.0052 | 0.0074 | 0.0107 | 0.0141 | 84% |
| Mn–Br | 2.711 | 1 | 0.0038 | 0.0060 | 0.0103 | 0.0150 | 0.0221 | 0.0293 | 66% |
| Mn–Br | 2.728 | 1 | 0.0042 | 0.0066 | 0.0114 | 0.0167 | 0.0246 | 0.0327 | 63% |
| Mn–Br | 2.734 | 1 | 0.0042 | 0.0065 | 0.0114 | 0.0165 | 0.0245 | 0.0325 | 63% |
| Mn–Br | 2.734 | 1 | 0.0042 | 0.0065 | 0.0112 | 0.0162 | 0.0240 | 0.0319 | 67% |
| Mn–Br | 2.737 | 1 | 0.0042 | 0.0066 | 0.0114 | 0.0166 | 0.0246 | 0.0326 | 61% |
| Mn–Br | 2.763 | 1 | 0.0045 | 0.0073 | 0.0129 | 0.0188 | 0.0279 | 0.0370 | 60% |
| Mn–Br | 2.767 | 1 | 0.0044 | 0.0071 | 0.0124 | 0.0181 | 0.0268 | 0.0355 | 61% |
| Mn–Br | 2.770 | 1 | 0.0044 | 0.0071 | 0.0126 | 0.0183 | 0.0272 | 0.0360 | 59% |
| Mn–Br | 2.828 | 1 | 0.0049 | 0.0089 | 0.0160 | 0.0235 | 0.0350 | 0.0465 | 53% |
| Mn–Br | 2.863 | 1 | 0.0055 | 0.0104 | 0.0191 | 0.0282 | 0.0419 | 0.0557 | 46% |
| Cs–Mn | 4.396 | 1 | 0.0053 | 0.0119 | 0.0224 | 0.0331 | 0.0494 | 0.0657 | 39% |
| Cs–Mn | 4.486 | 1 | 0.0053 | 0.0119 | 0.0223 | 0.0331 | 0.0494 | 0.0657 | 41% |
| Cs–Mn | 4.905 | 1 | 0.0053 | 0.0121 | 0.0228 | 0.0337 | 0.0503 | 0.0669 | 35% |
| Cs–Mn | 4.915 | 1 | 0.0052 | 0.0118 | 0.0222 | 0.0329 | 0.0491 | 0.0654 | 37% |
| Cs–Mn | 4.943 | 1 | 0.0051 | 0.0116 | 0.0217 | 0.0322 | 0.0480 | 0.0639 | 37% |
| Cs–Mn | 4.957 | 1 | 0.0054 | 0.0124 | 0.0234 | 0.0347 | 0.0518 | 0.0689 | 35% |
| Cs–Mn | 4.964 | 1 | 0.0053 | 0.0120 | 0.0225 | 0.0334 | 0.0497 | 0.0662 | 34% |
| Cs–Mn | 4.984 | 1 | 0.0053 | 0.0123 | 0.0232 | 0.0344 | 0.0513 | 0.0682 | 36% |
| Cs–Mn | 5.053 | 1 | 0.0054 | 0.0127 | 0.0239 | 0.0354 | 0.0528 | 0.0703 | 34% |
| Cs–Mn | 5.135 | 1 | 0.0059 | 0.0150 | 0.0286 | 0.0424 | 0.0633 | 0.0843 | 27% |
| Sr–Br | 2.923 | 1 | 0.0025 | 0.0032 | 0.0050 | 0.0071 | 0.0105 | 0.0138 | 84% |
| Sr–Br | 2.949 | 1 | 0.0027 | 0.0035 | 0.0056 | 0.0080 | 0.0118 | 0.0156 | 85% |
| Sr–Br | 2.992 | 1 | 0.0028 | 0.0037 | 0.0061 | 0.0088 | 0.0130 | 0.0171 | 78% |
| Sr–Br | 3.005 | 1 | 0.0029 | 0.0039 | 0.0065 | 0.0094 | 0.0138 | 0.0183 | 77% |
| Sr–Br | 3.014 | 1 | 0.0029 | 0.0040 | 0.0067 | 0.0097 | 0.0142 | 0.0188 | 76% |
| Sr–Br | 3.031 | 1 | 0.0030 | 0.0043 | 0.0072 | 0.0105 | 0.0155 | 0.0205 | 77% |
| Sr–Br | 3.031 | 1 | 0.0029 | 0.0041 | 0.0069 | 0.0099 | 0.0146 | 0.0193 | 76% |
| Sr–Br | 3.035 | 1 | 0.0030 | 0.0042 | 0.0071 | 0.0102 | 0.0151 | 0.0200 | 76% |
| Sr–Br | 3.038 | 1 | 0.0030 | 0.0042 | 0.0071 | 0.0102 | 0.0150 | 0.0199 | 76% |
| Sr–Br | 3.046 | 1 | 0.0031 | 0.0044 | 0.0075 | 0.0108 | 0.0159 | 0.0211 | 77% |
| Sr–Br | 3.066 | 1 | 0.0031 | 0.0046 | 0.0079 | 0.0115 | 0.0169 | 0.0225 | 74% |
| Sr–Br | 3.083 | 1 | 0.0033 | 0.0050 | 0.0086 | 0.0125 | 0.0185 | 0.0246 | 74% |
| Cs–Br | 3.544 | 1 | 0.0041 | 0.0081 | 0.0151 | 0.0223 | 0.0333 | 0.0442 | 59% |
| Cs–Br | 3.548 | 1 | 0.0041 | 0.0082 | 0.0151 | 0.0224 | 0.0333 | 0.0443 | 57% |
| Cs–Br | 3.556 | 1 | 0.0043 | 0.0085 | 0.0159 | 0.0235 | 0.0351 | 0.0467 | 58% |
| Cs–Br | 3.564 | 1 | 0.0043 | 0.0086 | 0.0160 | 0.0237 | 0.0353 | 0.0469 | 56% |
| Cs–Br | 3.566 | 1 | 0.0043 | 0.0087 | 0.0162 | 0.0239 | 0.0357 | 0.0475 | 57% |
| Cs–Br | 3.567 | 1 | 0.0042 | 0.0085 | 0.0158 | 0.0234 | 0.0349 | 0.0464 | 57% |
| Cs–Br | 3.567 | 1 | 0.0043 | 0.0088 | 0.0164 | 0.0243 | 0.0362 | 0.0482 | 56% |
| Cs–Br | 3.570 | 1 | 0.0043 | 0.0087 | 0.0162 | 0.0239 | 0.0357 | 0.0475 | 57% |
| Cs–Br | 3.571 | 1 | 0.0043 | 0.0090 | 0.0168 | 0.0248 | 0.0370 | 0.0492 | 57% |
| Cs–Br | 3.573 | 1 | 0.0043 | 0.0088 | 0.0164 | 0.0242 | 0.0361 | 0.0481 | 56% |
| Cs–Br | 3.575 | 1 | 0.0044 | 0.0090 | 0.0169 | 0.0250 | 0.0373 | 0.0496 | 54% |
| Cs–Br | 3.575 | 1 | 0.0044 | 0.0089 | 0.0167 | 0.0247 | 0.0368 | 0.0490 | 55% |
| Cs–Br | 3.578 | 1 | 0.0043 | 0.0088 | 0.0165 | 0.0244 | 0.0363 | 0.0483 | 55% |
| Cs–Br | 3.578 | 1 | 0.0045 | 0.0092 | 0.0173 | 0.0256 | 0.0382 | 0.0508 | 54% |
| Cs–Br | 3.582 | 1 | 0.0045 | 0.0093 | 0.0173 | 0.0257 | 0.0383 | 0.0509 | 53% |
| Cs–Br | 3.582 | 1 | 0.0045 | 0.0093 | 0.0173 | 0.0256 | 0.0382 | 0.0509 | 54% |
| Cs–Br | 3.586 | 1 | 0.0044 | 0.0092 | 0.0171 | 0.0254 | 0.0378 | 0.0504 | 54% |
| Cs–Br | 3.587 | 1 | 0.0045 | 0.0093 | 0.0175 | 0.0258 | 0.0385 | 0.0513 | 56% |
| Cs–Br | 3.590 | 1 | 0.0043 | 0.0090 | 0.0168 | 0.0249 | 0.0371 | 0.0493 | 53% |
| Cs–Br | 3.591 | 1 | 0.0043 | 0.0091 | 0.0171 | 0.0253 | 0.0377 | 0.0501 | 46% |
| Cs–Br | 3.592 | 1 | 0.0045 | 0.0094 | 0.0176 | 0.0261 | 0.0390 | 0.0518 | 52% |
| Cs–Br | 3.593 | 1 | 0.0042 | 0.0087 | 0.0163 | 0.0240 | 0.0358 | 0.0477 | 50% |
| Cs–Br | 3.595 | 1 | 0.0045 | 0.0095 | 0.0178 | 0.0263 | 0.0392 | 0.0522 | 55% |
| Cs–Br | 3.596 | 1 | 0.0045 | 0.0094 | 0.0175 | 0.0260 | 0.0387 | 0.0515 | 51% |
| Cs–Br | 3.597 | 1 | 0.0045 | 0.0095 | 0.0179 | 0.0265 | 0.0395 | 0.0526 | 54% |
| Cs–Br | 3.597 | 1 | 0.0044 | 0.0092 | 0.0173 | 0.0256 | 0.0382 | 0.0508 | 52% |
| Cs–Br | 3.598 | 1 | 0.0042 | 0.0090 | 0.0168 | 0.0249 | 0.0371 | 0.0494 | 51% |
| Cs–Br | 3.600 | 1 | 0.0046 | 0.0097 | 0.0181 | 0.0269 | 0.0401 | 0.0533 | 52% |
| Cs–Br | 3.606 | 1 | 0.0046 | 0.0098 | 0.0184 | 0.0272 | 0.0406 | 0.0540 | 50% |
| Cs–Br | 3.609 | 1 | 0.0047 | 0.0100 | 0.0188 | 0.0279 | 0.0416 | 0.0553 | 51% |
| Cs–Br | 3.613 | 1 | 0.0045 | 0.0095 | 0.0178 | 0.0264 | 0.0393 | 0.0523 | 53% |
| Cs–Br | 3.616 | 1 | 0.0045 | 0.0097 | 0.0183 | 0.0271 | 0.0405 | 0.0538 | 50% |
| Cs–Br | 3.621 | 1 | 0.0047 | 0.0103 | 0.0194 | 0.0287 | 0.0428 | 0.0570 | 50% |
| Cs–Br | 3.623 | 1 | 0.0044 | 0.0097 | 0.0181 | 0.0269 | 0.0401 | 0.0533 | 46% |
| Cs–Br | 3.624 | 1 | 0.0046 | 0.0100 | 0.0189 | 0.0280 | 0.0418 | 0.0557 | 48% |
| Cs–Br | 3.629 | 1 | 0.0047 | 0.0103 | 0.0194 | 0.0288 | 0.0430 | 0.0572 | 51% |
| Cs–Br | 3.639 | 1 | 0.0047 | 0.0105 | 0.0199 | 0.0295 | 0.0441 | 0.0586 | 46% |
| Cs–Br | 3.640 | 1 | 0.0046 | 0.0100 | 0.0189 | 0.0280 | 0.0418 | 0.0556 | 48% |
| Cs–Br | 3.645 | 1 | 0.0045 | 0.0099 | 0.0186 | 0.0276 | 0.0412 | 0.0549 | 44% |
| Cs–Br | 3.646 | 1 | 0.0047 | 0.0107 | 0.0203 | 0.0302 | 0.0450 | 0.0599 | 47% |
| Cs–Br | 3.656 | 1 | 0.0048 | 0.0106 | 0.0199 | 0.0296 | 0.0441 | 0.0588 | 49% |
| Cs–Br | 3.657 | 1 | 0.0049 | 0.0113 | 0.0214 | 0.0318 | 0.0474 | 0.0631 | 46% |
| Cs–Br | 3.667 | 1 | 0.0048 | 0.0108 | 0.0205 | 0.0304 | 0.0454 | 0.0604 | 47% |
| Cs–Br | 3.681 | 1 | 0.0049 | 0.0112 | 0.0211 | 0.0314 | 0.0468 | 0.0624 | 44% |
| Cs–Br | 3.682 | 1 | 0.0052 | 0.0122 | 0.0233 | 0.0346 | 0.0516 | 0.0687 | 44% |
| Cs–Br | 3.682 | 1 | 0.0050 | 0.0118 | 0.0224 | 0.0332 | 0.0496 | 0.0660 | 43% |
| Cs–Br | 3.686 | 1 | 0.0050 | 0.0114 | 0.0215 | 0.0320 | 0.0478 | 0.0636 | 43% |
| Cs–Br | 3.701 | 1 | 0.0053 | 0.0128 | 0.0243 | 0.0361 | 0.0540 | 0.0719 | 42% |
| Cs–Br | 3.703 | 1 | 0.0049 | 0.0113 | 0.0214 | 0.0317 | 0.0474 | 0.0631 | 37% |
| Cs–Br | 3.704 | 1 | 0.0052 | 0.0122 | 0.0231 | 0.0343 | 0.0513 | 0.0683 | 42% |
| Cs–Br | 3.707 | 1 | 0.0052 | 0.0121 | 0.0231 | 0.0343 | 0.0512 | 0.0682 | 41% |
| Cs–Br | 3.731 | 1 | 0.0052 | 0.0127 | 0.0241 | 0.0358 | 0.0535 | 0.0713 | 33% |
| Cs–Br | 3.745 | 1 | 0.0052 | 0.0125 | 0.0239 | 0.0355 | 0.0530 | 0.0706 | 37% |
| Cs–Br | 3.749 | 1 | 0.0054 | 0.0132 | 0.0251 | 0.0373 | 0.0558 | 0.0743 | 35% |
| Cs–Br | 3.749 | 1 | 0.0049 | 0.0115 | 0.0219 | 0.0325 | 0.0485 | 0.0645 | 31% |
| Cs–Br | 3.754 | 1 | 0.0048 | 0.0117 | 0.0222 | 0.0330 | 0.0493 | 0.0657 | 29% |
| Cs–Br | 3.759 | 1 | 0.0056 | 0.0137 | 0.0263 | 0.0391 | 0.0584 | 0.0778 | 34% |
| Cs–Br | 3.762 | 1 | 0.0054 | 0.0136 | 0.0260 | 0.0387 | 0.0578 | 0.0769 | 29% |
| Cs–Br | 3.764 | 1 | 0.0050 | 0.0121 | 0.0231 | 0.0343 | 0.0512 | 0.0682 | 29% |
| Cs–Br | 3.788 | 1 | 0.0056 | 0.0144 | 0.0276 | 0.0411 | 0.0614 | 0.0817 | 26% |
| Cs–Br | 3.796 | 1 | 0.0053 | 0.0133 | 0.0254 | 0.0378 | 0.0565 | 0.0752 | 26% |
| Cs–Br | 3.807 | 1 | 0.0054 | 0.0136 | 0.0259 | 0.0386 | 0.0576 | 0.0768 | 27% |
| Cs–Br | 3.810 | 1 | 0.0056 | 0.0147 | 0.0281 | 0.0419 | 0.0626 | 0.0833 | 22% |
| Cs–Br | 3.830 | 1 | 0.0067 | 0.0183 | 0.0354 | 0.0528 | 0.0790 | 0.1053 | 26% |
| Cs–Br | 3.841 | 1 | 0.0056 | 0.0146 | 0.0280 | 0.0416 | 0.0622 | 0.0829 | 24% |
| Cs–Br | 3.841 | 1 | 0.0057 | 0.0146 | 0.0280 | 0.0417 | 0.0624 | 0.0831 | 24% |
| Cs–Br | 3.933 | 1 | 0.0061 | 0.0169 | 0.0326 | 0.0485 | 0.0726 | 0.0966 | 13% |
| Cs–Br | 3.944 | 1 | 0.0060 | 0.0163 | 0.0314 | 0.0468 | 0.0700 | 0.0932 | 13% |
| Cs–Br | 3.985 | 1 | 0.0062 | 0.0173 | 0.0334 | 0.0498 | 0.0744 | 0.0991 | 9% |
| Cs–Br | 4.024 | 1 | 0.0065 | 0.0187 | 0.0362 | 0.0540 | 0.0808 | 0.1076 | 6% |
| Cs–Br | 4.052 | 1 | 0.0066 | 0.0187 | 0.0362 | 0.0540 | 0.0807 | 0.1075 | 10% |
| Cs–Br | 4.071 | 1 | 0.0063 | 0.0185 | 0.0358 | 0.0534 | 0.0799 | 0.1064 | 10% |
| Hg–Br | 2.547 | 1 | 0.0018 | 0.0025 | 0.0041 | 0.0058 | 0.0085 | 0.0113 | 88% |
| Hg–Br | 2.606 | 1 | 0.0023 | 0.0041 | 0.0073 | 0.0107 | 0.0159 | 0.0211 | 79% |
| Hg–Br | 2.863 | 1 | 0.0043 | 0.0107 | 0.0204 | 0.0303 | 0.0452 | 0.0602 | 57% |
| Hg–Br | 2.936 | 1 | 0.0071 | 0.0237 | 0.0464 | 0.0693 | 0.1038 | 0.1383 | 39% |
| Hg–Br | 3.108 | 1 | 0.0112 | 0.0426 | 0.0841 | 0.1258 | 0.1886 | 0.2513 | 0% |
| Hg–Br | 3.110 | 1 | 0.0069 | 0.0216 | 0.0421 | 0.0629 | 0.0942 | 0.1255 | 21% |
| Pb–Br | 2.802 | 1 | 0.0021 | 0.0029 | 0.0048 | 0.0069 | 0.0102 | 0.0135 | 85% |
| Pb–Br | 2.868 | 1 | 0.0025 | 0.0038 | 0.0067 | 0.0097 | 0.0144 | 0.0191 | 80% |
| Pb–Br | 2.900 | 1 | 0.0026 | 0.0040 | 0.0070 | 0.0102 | 0.0152 | 0.0201 | 80% |
| Pb–Br | 2.960 | 1 | 0.0029 | 0.0052 | 0.0094 | 0.0137 | 0.0204 | 0.0271 | 74% |
| Pb–Br | 2.992 | 1 | 0.0031 | 0.0058 | 0.0106 | 0.0156 | 0.0232 | 0.0308 | 70% |
| Pb–Br | 2.999 | 1 | 0.0033 | 0.0065 | 0.0120 | 0.0178 | 0.0264 | 0.0352 | 65% |
| Pb–Br | 3.003 | 1 | 0.0040 | 0.0099 | 0.0187 | 0.0278 | 0.0415 | 0.0552 | 53% |
| Pb–Br | 3.015 | 1 | 0.0033 | 0.0062 | 0.0115 | 0.0170 | 0.0252 | 0.0336 | 68% |
| Pb–Br | 3.041 | 1 | 0.0033 | 0.0067 | 0.0125 | 0.0184 | 0.0274 | 0.0365 | 64% |
| Pb–Br | 3.050 | 1 | 0.0042 | 0.0108 | 0.0205 | 0.0305 | 0.0456 | 0.0607 | 51% |
| Pb–Br | 3.056 | 1 | 0.0035 | 0.0069 | 0.0129 | 0.0190 | 0.0283 | 0.0377 | 65% |
| Pb–Br | 3.067 | 1 | 0.0036 | 0.0075 | 0.0140 | 0.0207 | 0.0308 | 0.0410 | 61% |
| Pb–Br | 3.070 | 1 | 0.0031 | 0.0059 | 0.0107 | 0.0158 | 0.0235 | 0.0312 | 66% |
| Pb–Br | 3.107 | 1 | 0.0032 | 0.0058 | 0.0106 | 0.0155 | 0.0231 | 0.0307 | 68% |
| Pb–Br | 3.142 | 1 | 0.0038 | 0.0079 | 0.0148 | 0.0219 | 0.0326 | 0.0434 | 61% |
| Pb–Br | 3.158 | 1 | 0.0038 | 0.0080 | 0.0150 | 0.0223 | 0.0332 | 0.0442 | 60% |
| Pb–Br | 3.201 | 1 | 0.0034 | 0.0063 | 0.0115 | 0.0170 | 0.0253 | 0.0336 | 64% |
| Pb–Br | 3.202 | 1 | 0.0038 | 0.0080 | 0.0150 | 0.0222 | 0.0331 | 0.0440 | 59% |
| Cs–Cs | 4.353 | 1 | 0.0050 | 0.0138 | 0.0267 | 0.0398 | 0.0596 | 0.0793 | 26% |
| Cs–Cs | 4.369 | 1 | 0.0050 | 0.0136 | 0.0263 | 0.0392 | 0.0587 | 0.0782 | 27% |
| Cs–Cs | 4.405 | 1 | 0.0049 | 0.0134 | 0.0258 | 0.0385 | 0.0575 | 0.0766 | 25% |
| Cs–Cs | 4.435 | 1 | 0.0049 | 0.0133 | 0.0257 | 0.0384 | 0.0574 | 0.0764 | 25% |
| Cs–Cs | 4.478 | 1 | 0.0050 | 0.0137 | 0.0265 | 0.0395 | 0.0591 | 0.0787 | 23% |
| Cs–Cs | 4.507 | 1 | 0.0049 | 0.0135 | 0.0261 | 0.0389 | 0.0582 | 0.0776 | 25% |
| Cs–Cs | 4.544 | 1 | 0.0051 | 0.0140 | 0.0271 | 0.0405 | 0.0605 | 0.0806 | 25% |
| Cs–Cs | 4.561 | 1 | 0.0051 | 0.0141 | 0.0273 | 0.0406 | 0.0608 | 0.0809 | 24% |
| Cs–Hg | 4.394 | 1 | 0.0060 | 0.0204 | 0.0402 | 0.0600 | 0.0899 | 0.1198 | 37% |
| Cs–Hg | 4.869 | 1 | 0.0049 | 0.0151 | 0.0295 | 0.0441 | 0.0659 | 0.0879 | 30% |
| Cs–Hg | 4.933 | 1 | 0.0062 | 0.0217 | 0.0426 | 0.0636 | 0.0953 | 0.1270 | 21% |
| Cs–Hg | 5.050 | 1 | 0.0052 | 0.0165 | 0.0323 | 0.0482 | 0.0722 | 0.0962 | 25% |
| Cs–Hg | 5.060 | 1 | 0.0065 | 0.0231 | 0.0454 | 0.0679 | 0.1017 | 0.1356 | 18% |

Where a shell is narrow, a measurement sees its thermal σ² and the static variance of its lengths added together. By kind, and split at any gap of over 0.2 Å, these are:

| Pair | Contacts in the primitive cell | Mean length (Å) | Static variance (Å²) | Thermal σ² at 20 K (Å²) | At 300 K | Range of lengths (Å) | Range of σ² at 300 K |
| --- | --- | --- | --- | --- | --- | --- | --- |
| Mn–Br | 12 | 2.734 | 0.0062 | 0.0042 | 0.0169 | 2.580 to 2.863 | 0.0070 to 0.0282 |
| Cs–Mn from 4.40 Å | 2 | 4.441 | 0.0020 | 0.0053 | 0.0331 | 4.396 to 4.486 | 0.0331 to 0.0331 |
| Cs–Mn from 4.91 Å | 8 | 4.982 | 0.0052 | 0.0054 | 0.0349 | 4.905 to 5.135 | 0.0322 to 0.0424 |
| Sr–Br | 12 | 3.018 | 0.0019 | 0.0029 | 0.0099 | 2.923 to 3.083 | 0.0071 to 0.0125 |
| Cs–Br | 72 | 3.680 | 0.0159 | 0.0049 | 0.0317 | 3.544 to 4.071 | 0.0223 to 0.0540 |
| Hg–Br from 2.55 Å | 2 | 2.577 | 0.0009 | 0.0020 | 0.0083 | 2.547 to 2.606 | 0.0058 to 0.0107 |
| Hg–Br from 2.86 Å | 4 | 3.004 | 0.0116 | 0.0074 | 0.0721 | 2.863 to 3.110 | 0.0303 to 0.1258 |
| Pb–Br | 18 | 3.035 | 0.0112 | 0.0033 | 0.0179 | 2.802 to 3.202 | 0.0069 to 0.0305 |
| Cs–Cs | 8 | 4.457 | 0.0054 | 0.0050 | 0.0394 | 4.353 to 4.561 | 0.0384 to 0.0406 |
| Cs–Hg from 4.39 Å | 1 | 4.394 | 0.0000 | 0.0060 | 0.0600 | 4.394 to 4.394 | 0.0600 to 0.0600 |
| Cs–Hg from 4.87 Å | 4 | 4.978 | 0.0065 | 0.0057 | 0.0560 | 4.869 to 5.060 | 0.0441 to 0.0679 |

#### Pair distribution

Every pair within 13.5 Å adds a Gaussian of variance σ² at its distance. With ρᵢⱼ(r) the pairs of two elements per Å and per atom, each counted from both of its atoms, ρ the atoms per Å³ and w an element's weight, G(r) = Σ wᵢ·wⱼ·ρᵢⱼ(r)/(⟨w⟩²·r) − 4πr·ρ. Here ρ = 1/34.907. For X-rays w is taken as the atomic number, and for neutrons it is the natural element's scattering length in pymatgen's table. That length is negative for Mn, whose pairs with the other elements give negative peaks. At 300 K, in 1/Å²:

| r (Å) | X-rays | neutrons |
| --- | --- | --- |
| 1.20 | −0.43 | −0.43 |
| 1.30 | −0.47 | −0.47 |
| 1.40 | −0.50 | −0.50 |
| 1.50 | −0.54 | −0.54 |
| 1.60 | −0.58 | −0.58 |
| 1.70 | −0.61 | −0.61 |
| 1.80 | −0.65 | −0.65 |
| 1.90 | −0.68 | −0.68 |
| 2.00 | −0.72 | −0.72 |
| 2.10 | −0.75 | −0.75 |
| 2.20 | −0.79 | −0.79 |
| 2.30 | −0.82 | −0.82 |
| 2.40 | −0.79 | −0.81 |
| 2.50 | −0.57 | −0.71 |
| 2.60 | −0.41 | −0.80 |
| 2.70 | −0.35 | −0.87 |
| 2.80 | −0.04 | −0.44 |
| 2.90 | 0.40 | 0.39 |
| 3.00 | 0.64 | 0.96 |
| 3.10 | 0.33 | 0.62 |
| 3.20 | −0.21 | −0.09 |
| 3.30 | −0.43 | −0.42 |
| 3.40 | −0.13 | −0.19 |
| 3.50 | 0.51 | 0.41 |
| 3.60 | 1.03 | 1.02 |
| 3.70 | 1.11 | 1.32 |
| 3.80 | 0.83 | 1.29 |
| 3.90 | 0.46 | 1.08 |
| 4.00 | 0.21 | 0.82 |
| 4.10 | 0.13 | 0.63 |
| 4.20 | 0.23 | 0.52 |
| 4.30 | 0.39 | 0.45 |
| 4.40 | 0.43 | 0.35 |
| 4.50 | 0.29 | 0.16 |
| 4.60 | 0.09 | −0.04 |
| 4.70 | 0.03 | −0.15 |
| 4.80 | 0.14 | −0.14 |
| 4.90 | 0.27 | −0.10 |
| 5.00 | 0.21 | −0.16 |
| 5.10 | −0.05 | −0.34 |
| 5.20 | −0.38 | −0.60 |
| 5.30 | −0.65 | −0.83 |
| 5.40 | −0.83 | −0.99 |
| 5.50 | −0.93 | −1.07 |
| 5.60 | −0.96 | −1.08 |
| 5.70 | −0.93 | −1.03 |
| 5.80 | −0.82 | −0.91 |
| 5.90 | −0.64 | −0.72 |
| 6.00 | −0.45 | −0.55 |
| 6.10 | −0.30 | −0.51 |
| 6.20 | −0.18 | −0.50 |
| 6.30 | −0.02 | −0.35 |
| 6.40 | 0.19 | −0.03 |
| 6.50 | 0.41 | 0.38 |
| 6.60 | 0.59 | 0.77 |
| 6.70 | 0.73 | 1.06 |
| 6.80 | 0.82 | 1.20 |
| 6.90 | 0.91 | 1.25 |
| 7.00 | 0.99 | 1.26 |
| 7.10 | 1.02 | 1.24 |
| 7.20 | 0.92 | 1.16 |
| 7.30 | 0.68 | 0.96 |
| 7.40 | 0.33 | 0.65 |
| 7.50 | −0.01 | 0.30 |
| 7.60 | −0.27 | −0.03 |
| 7.70 | −0.39 | −0.26 |
| 7.80 | −0.35 | −0.36 |
| 7.90 | −0.24 | −0.38 |
| 8.00 | −0.17 | −0.38 |

#### Kinetic energies and isotopes

An atom's kinetic energy K is half of its share of every mode's energy, and its mean force constant is its mass times its mean square angular frequency. K exceeds the classical 3kT/2 by an amount that, when hot, goes as the force constant over the mass, so among one element's sites the stiffest draws the heavy isotopes most. Modes too soft to count elsewhere are given their classical energy here. For a nominal isotope one unit heavier than the element's mean mass m, whether or not it has one, ln β = (K/kT − 3/2)/(m + 1), to first order in the mass. For the first site below at 300 K that is (40.254/25.852 − 1.5)/(54.94 + 1) = 1.02×10⁻³. Between two phases at equilibrium the difference of their 1000 ln β is the vibrational part of the fractionation, per thousand. In the heaviest elements the nucleus's size matters more.

| Element | Atoms | Nearest neighbour (Å) | K at 20 K (meV) | K at 300 K | K at 600 K | Force constant (N/m) | 1000 ln β at 300 K | At 600 K |
| --- | --- | --- | --- | --- | --- | --- | --- | --- |
| Mn | 1 | 2.589 | 12.302 | 40.254 | 78.300 | 65 | 1.02 | 0.26 |
| Mn | 1 | 2.580 | 12.345 | 40.247 | 78.296 | 65 | 1.02 | 0.26 |
| Br | 1 | 2.737 | 8.361 | 39.439 | 77.888 | 42 | 0.32 | 0.08 |
| Br | 1 | 2.992 | 8.476 | 39.497 | 77.917 | 46 | 0.34 | 0.09 |
| Br | 1 | 2.863 | 8.097 | 39.399 | 77.868 | 40 | 0.30 | 0.07 |
| Br | 1 | 2.728 | 8.201 | 39.410 | 77.873 | 40 | 0.30 | 0.08 |
| Br | 1 | 3.035 | 8.665 | 39.487 | 77.912 | 45 | 0.34 | 0.09 |
| Br | 1 | 2.767 | 8.541 | 39.462 | 77.899 | 44 | 0.33 | 0.08 |
| Br | 1 | 2.606 | 9.249 | 39.632 | 77.985 | 54 | 0.41 | 0.10 |
| Br | 1 | 3.050 | 7.893 | 39.371 | 77.853 | 38 | 0.28 | 0.07 |
| Br | 1 | 2.802 | 8.535 | 39.486 | 77.912 | 45 | 0.34 | 0.08 |
| Br | 1 | 2.949 | 7.874 | 39.378 | 77.857 | 38 | 0.29 | 0.07 |
| Br | 1 | 2.900 | 7.840 | 39.355 | 77.845 | 37 | 0.28 | 0.07 |
| Br | 1 | 2.589 | 8.291 | 39.473 | 77.905 | 44 | 0.33 | 0.08 |
| Br | 1 | 2.734 | 8.189 | 39.413 | 77.875 | 40 | 0.30 | 0.08 |
| Br | 1 | 3.014 | 8.426 | 39.463 | 77.900 | 44 | 0.33 | 0.08 |
| Br | 1 | 2.936 | 8.054 | 39.382 | 77.859 | 38 | 0.29 | 0.07 |
| Br | 1 | 2.734 | 8.662 | 39.488 | 77.912 | 45 | 0.34 | 0.09 |
| Br | 1 | 2.828 | 8.929 | 39.544 | 77.941 | 49 | 0.37 | 0.09 |
| Br | 1 | 2.770 | 8.602 | 39.474 | 77.905 | 44 | 0.33 | 0.08 |
| Br | 1 | 2.763 | 8.604 | 39.469 | 77.903 | 44 | 0.33 | 0.08 |
| Br | 1 | 2.711 | 8.397 | 39.455 | 77.896 | 43 | 0.32 | 0.08 |
| Br | 1 | 2.580 | 8.593 | 39.525 | 77.931 | 48 | 0.36 | 0.09 |
| Br | 1 | 2.923 | 8.061 | 39.418 | 77.878 | 41 | 0.31 | 0.08 |
| Br | 1 | 2.547 | 8.994 | 39.648 | 77.994 | 56 | 0.42 | 0.10 |
| Br | 1 | 2.868 | 7.970 | 39.382 | 77.859 | 38 | 0.29 | 0.07 |
| Sr | 1 | 2.949 | 11.237 | 40.041 | 78.192 | 89 | 0.55 | 0.14 |
| Sr | 1 | 2.923 | 11.181 | 40.033 | 78.188 | 88 | 0.55 | 0.14 |
| Cs | 1 | 3.548 | 5.614 | 39.055 | 77.695 | 29 | 0.08 | 0.02 |
| Cs | 1 | 3.567 | 5.696 | 39.062 | 77.698 | 30 | 0.08 | 0.02 |
| Cs | 1 | 3.544 | 5.653 | 39.060 | 77.697 | 30 | 0.08 | 0.02 |
| Cs | 1 | 3.575 | 5.484 | 39.038 | 77.686 | 27 | 0.07 | 0.02 |
| Cs | 1 | 3.570 | 5.725 | 39.066 | 77.700 | 30 | 0.08 | 0.02 |
| Cs | 1 | 3.564 | 5.617 | 39.055 | 77.695 | 29 | 0.08 | 0.02 |
| Cs | 1 | 3.573 | 5.769 | 39.071 | 77.703 | 31 | 0.08 | 0.02 |
| Cs | 1 | 3.556 | 5.553 | 39.047 | 77.691 | 28 | 0.08 | 0.02 |
| Hg | 1 | 2.547 | 5.986 | 39.265 | 77.802 | 78 | 0.09 | 0.02 |
| Pb | 1 | 2.900 | 6.293 | 39.179 | 77.757 | 66 | 0.07 | 0.02 |
| Pb | 1 | 2.868 | 6.087 | 39.158 | 77.747 | 63 | 0.07 | 0.02 |
| Pb | 1 | 2.802 | 6.200 | 39.181 | 77.758 | 67 | 0.07 | 0.02 |

### Limits

As a test, six supercells were drawn from the harmonic phonons' own distribution of displacements, with zero-point motion. This is the rms force that the harmonic constants miss in them, as a share of the whole, at the first of 100, 300 and 600 K where it passes 40%. A large share need not shift an element's mean frequency much.

| T (K) | All atoms of ordering F3-199 | Pb | Sr | Br | Mn | Hg | Cs |
| --- | --- | --- | --- | --- | --- | --- | --- |
| 300 | 41% | 32% | 33% | 40% | 50% | 65% | 37% |

| T (K) | All atoms of ordering F3-105 | Mn | Br | Sr | Cs | Hg | Pb |
| --- | --- | --- | --- | --- | --- | --- | --- |
| 100 | 29% | 33% | 28% | 20% | 22% | 52% | 23% |
| 300 | 52% | 41% | 51% | 28% | 33% | 84% | 31% |

| T (K) | All atoms of ordering F3-21 | Pb | Br | Sr | Cs | Hg | Mn |
| --- | --- | --- | --- | --- | --- | --- | --- |
| 100 | 27% | 28% | 26% | 19% | 23% | 53% | 29% |
| 300 | 54% | 40% | 52% | 27% | 41% | 87% | 60% |

The motion is harmonic, so the peaks are symmetric. These values have no error bar of their own. The potential has no spins, so magnetic order, its heat capacity and its coupling to the lattice are left out. In ordering F3-199 41% of the rms force at 300 K isn't harmonic, so its values at that temperature and above are rough. In ordering F3-105 52% of the rms force at 300 K isn't harmonic, so its values at that temperature and above are rough. For Hg in ordering F3-105 52% of the rms force isn't harmonic at 100 K, so that element's motion is rough from there. In ordering F3-21 54% of the rms force at 300 K isn't harmonic, so its values at that temperature and above are rough. For Hg in ordering F3-21 53% of the rms force isn't harmonic at 100 K, so that element's motion is rough from there. No separate long-range electric term is added to the phonons, so the splitting of longitudinal from transverse optical modes is missing at Γ and rough near it. Neutrons are strongly absorbed by natural Hg, and that absorption is left out.

## Optical properties of Cs8Sr2Mn2HgPb3Br24 in polymorph F3

Values are weighted means over 3 orderings of this polymorph, ordering F3-199 (P1) (58%), ordering F3-105 (P1) (23%) and ordering F3-21 (P1) (14%), which together stand for 95% of its weight at 300 K. Each one's share includes the orderings that it stands for, which have no DFT of their own.

### Ordering F3-199 (P1)

#### Set-up

The cell has 40 atoms, and these vectors in Å, which fix the axes x, y and z and all fractional coordinates: a₁ = (8.8985, -0.0143, -0.0015); a₂ = (4.4252, 9.6419, -0.0086); a₃ = (4.4368, -0.1575, 16.4958). The ground state is that of r²SCAN+rVV10 in VASP, at 600 eV on a 2×2×1 mesh, with 358 valence electrons. A Hubbard U − J of 1.7 eV on the d shell of Mn is added, as calculated in VASP for this composition, chosen within the range tried to match HSE06's moment, and the structure is kept as it was relaxed, without a U and with the relaxation's own spins. The spins are parallel, as in the relaxation, which need not be the lowest order.

```
       N       E                     dE             d eps       ncg     rms          rms(c)
DAV:   1     0.528922470931E+04    0.52892E+04   -0.15439E+05  3840   0.173E+03
DAV:   2     0.288438164911E+03   -0.50008E+04   -0.48202E+04  5805   0.679E+02
DAV:   3    -0.839130788818E+03   -0.11276E+04   -0.10817E+04  6765   0.341E+02
DAV:   4    -0.967906058539E+03   -0.12878E+03   -0.12670E+03  6885   0.114E+02
DAV:   5    -0.977408645582E+03   -0.95026E+01   -0.94016E+01  6585   0.338E+01
DAV:   6    -0.978377110673E+03   -0.96847E+00   -0.96031E+00  6120   0.109E+01    0.386E+01
DAV:   7    -0.878002303449E+03    0.10037E+03   -0.71949E+01  6135   0.576E+01    0.213E+01
DAV:   8    -0.877425934608E+03    0.57637E+00   -0.65130E+00  7095   0.150E+01    0.176E+01
DAV:   9    -0.875685231490E+03    0.17407E+01   -0.80772E+00  6405   0.135E+01    0.111E+01
DAV:  10    -0.876091099106E+03   -0.40587E+00   -0.43598E+00  6105   0.590E+00    0.740E+00
DAV:  11    -0.876224355189E+03   -0.13326E+00   -0.48697E-01  6615   0.318E+00    0.564E+00
DAV:  12    -0.876099972093E+03    0.12438E+00   -0.42530E-01  6390   0.314E+00    0.208E+00
DAV:  13    -0.876091435139E+03    0.85370E-02   -0.18850E-01  6360   0.112E+00    0.629E-01
DAV:  14    -0.876092170559E+03   -0.73542E-03   -0.13981E-02  6540   0.499E-01    0.359E-01
DAV:  15    -0.876092908807E+03   -0.73825E-03   -0.29654E-03  6645   0.363E-01    0.183E-01
DAV:  16    -0.876093424767E+03   -0.51596E-03   -0.30467E-03  6285   0.186E-01    0.104E-01
DAV:  17    -0.876093560586E+03   -0.13582E-03   -0.89358E-04  6015   0.138E-01    0.705E-02
DAV:  18    -0.876093552881E+03    0.77052E-05   -0.25288E-04  6420   0.752E-02    0.511E-02
DAV:  19    -0.876093539639E+03    0.13242E-04   -0.58820E-05  4320   0.400E-02    0.228E-02
DAV:  20    -0.876093523258E+03    0.16381E-04   -0.18506E-05  3135   0.342E-02    0.147E-02
DAV:  21    -0.876093523244E+03    0.13883E-07   -0.16467E-05  2865   0.380E-02
   1 F= -.87609352E+03 E0= -.87609352E+03  d E =-.454994-112  mag=     9.9998
```

Its density was then held while many empty bands were found on other meshes. ε₂ is the sum of the squared dipoles of all the vertical transitions at each energy, broadened by Gaussians of 0.1 eV, since tetrahedra need too much memory in so large a cell. This treats electrons and holes as independent, so it has no excitons, no local fields and no transitions that need a phonon. These are the optical run's main settings.

```
ENCUT = 600
NBANDS = 572
ISMEAR = 0
SIGMA = 0.1
ISPIN = 2
LDAU = True
LDAUL = 2 -1 -1 -1 -1 -1
LDAUU = 1.7 0.0 0.0 0.0 0.0 0.0
METAGGA = R2SCAN
LUSE_VDW = True
BPARAM = 11.95
CPARAM = 0.0093
ICHARG = 11
LOPTICS = True
OMEGAMAX = 120
NEDOS = 12001
CSHIFT = 1e-06
```

#### Convergence

On the 2×1×1 mesh VASP's real part begins with the static tensor:

```
  frequency dependent      REAL DIELECTRIC FUNCTION (independent particle, no local field effects) density-density
     E(ev)        X           Y           Z
    0.000000    3.854932    3.683683    3.746151
```

On the 3×2×2 mesh VASP's real part begins with the static tensor:

```
  frequency dependent      REAL DIELECTRIC FUNCTION (independent particle, no local field effects) density-density
     E(ev)        X           Y           Z
    0.000000    3.824295    3.656069    3.746911
```

| Mesh | Distinct points | Bands | Complete to (eV) | Least direct gap (eV) | ε₁(0) along x | Along y | Along z | Mean |
| --- | --- | --- | --- | --- | --- | --- | --- | --- |
| 2×1×1 | 2 | 600 | 23.19 | 2.514 | 3.855 | 3.683 | 3.746 | 3.761 |
| 3×2×2 | 8 | 600 | 23.27 | 2.514 | 3.824 | 3.656 | 3.747 | 3.742 |

A run is complete up to its top band's lowest level, measured from the valence top. VASP rounds the number of bands up to suit its processors, so two meshes can have unlike numbers. The finer mesh is the one used from here on. As a check, the static limit was also summed directly from the dipoles at the mesh's points, as ε = 1 + (8π e²/V) Σ w r²/ΔE, where r² is the squared dipole as a mean over x, y and z, with e² = 14.400 eV Å, V = 1416.41 Å³ and w each point's weight with its spins. That gives 3.742, against 3.742 from VASP. Up to 21 eV, where both runs are complete, this sum is 3.693 on the coarser mesh and 3.674 on the finer. The table shows how this sum and the oscillator strengths build up with the transitions' energy.

| Up to (eV) | ε₁(0) so far | Electrons' worth of strength |
| --- | --- | --- |
| 3 | 1.007 | 0.06 |
| 4 | 1.088 | 1.15 |
| 5 | 1.366 | 7.29 |
| 6 | 1.786 | 20.29 |
| 7 | 2.065 | 32.38 |
| 8 | 2.376 | 50.39 |
| 9 | 2.648 | 70.56 |
| 10 | 2.857 | 89.79 |
| 12 | 3.146 | 125.64 |
| 14 | 3.358 | 162.43 |
| 16 | 3.536 | 203.20 |
| 18 | 3.612 | 225.46 |
| 20 | 3.657 | 241.72 |
| 22 | 3.687 | 255.56 |
| 24 | 3.712 | 268.52 |
| 26 | 3.724 | 276.46 |
| 28 | 3.730 | 280.53 |
| 30 | 3.733 | 283.33 |
| all | 3.742 | 298.21 |

A complete set of bands would give about the cell's 358 electrons, so 60 are missing, all in transitions above 23.27 eV. One electron's strength at the energy ΔE adds (4π e² ħ²/mV)/ΔE² = 0.97 eV²/ΔE² to the static permittivity. So the permittivity here is too low, by at most 60 × 0.97/23.27² = 0.11, and by less as far as those transitions lie higher.

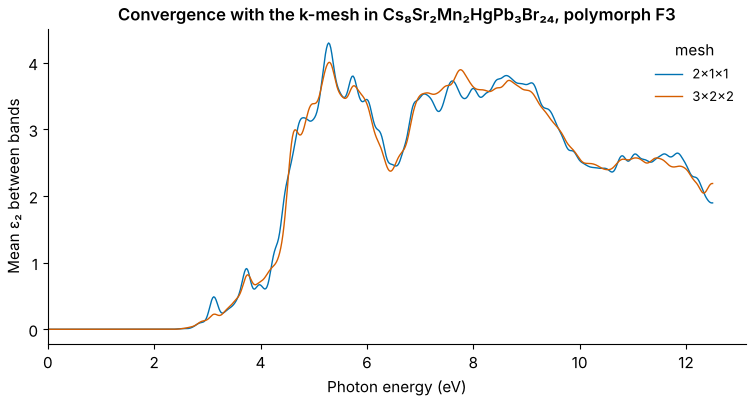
Ordering F3-199 (P1). The mean ε₂ of transitions between bands on each k-mesh, as calculated, with no shift and no further smoothing.

#### The gap

The band edges were sought on the finer mesh and in a further run at the held density, at Γ and at the points where the band edges lay without a U. These are VASP's levels in eV round the gap, where the edges and the least direct gap lie.

```
 spin component 1
 k-point     1 :       0.0000    0.0000    0.0000
  band No.  band energies     occupation
    183       0.2106      1.00000
    184       0.3627      1.00000
    185       2.8762      0.00000
    186       3.9049      0.00000
 spin component 2
 k-point     1 :       0.0000    0.0000    0.0000
  band No.  band energies     occupation
    173      -0.0851      1.00000
    174       0.0519      1.00000
    175       2.8572      0.00000
    176       3.9394      0.00000
```

So r²SCAN+rVV10+U has the valence top at Γ, spin 1 and the conduction bottom at Γ, spin 2, and its gap is 2.8572 − 0.3627 = 2.495 eV. The least direct gap is 2.514 eV, at Γ, spin 1.

A semilocal functional tends to make gaps too narrow, so the levels were calculated again in the hybrid HSE06, with no U. A gap needs fewer k-points than a spectrum does. It was run at 500 eV on a 2×2×1 mesh, with the points where the band edges lay without a U added at no weight where the mesh lacks them. r²SCAN+U was run first with the same settings and no rVV10, to give the starting orbitals and a gap to compare with.

```
 spin component 1
 k-point     1 :       0.0000    0.0000    0.0000
  band No.  band energies     occupation
    183       0.2234      1.00000
    184       0.3731      1.00000
    185       2.9018      0.00000
    186       3.9527      0.00000
 k-point     2 :       0.5000    0.0000    0.0000
  band No.  band energies     occupation
    183       0.2257      1.00000
    184       0.3523      1.00000
    185       3.0826      0.00000
    186       4.4017      0.00000
 k-point     3 :       0.0000    0.5000    0.0000
  band No.  band energies     occupation
    183       0.2040      1.00000
    184       0.3392      1.00000
    185       2.9301      0.00000
    186       3.8901      0.00000
 k-point     4 :       0.5000    0.5000    0.0000
  band No.  band energies     occupation
    183       0.2214      1.00000
    184       0.3378      1.00000
    185       3.0812      0.00000
    186       4.4158      0.00000
 spin component 2
 k-point     1 :       0.0000    0.0000    0.0000
  band No.  band energies     occupation
    173      -0.0718      1.00000
    174       0.0640      1.00000
    175       2.8829      0.00000
    176       3.9864      0.00000
 k-point     2 :       0.5000    0.0000    0.0000
  band No.  band energies     occupation
    173       0.1109      1.00000
    174       0.2023      1.00000
    175       3.0579      0.00000
    176       4.2586      0.00000
 k-point     3 :       0.0000    0.5000    0.0000
  band No.  band energies     occupation
    173      -0.0907      1.00000
    174       0.0553      1.00000
    175       2.9134      0.00000
    176       3.9255      0.00000
 k-point     4 :       0.5000    0.5000    0.0000
  band No.  band energies     occupation
    173       0.0843      1.00000
    174       0.1433      1.00000
    175       3.0562      0.00000
    176       4.2673      0.00000
```

Its gap is 2.8829 − 0.3731 = 2.510 eV, and its least direct gap among these few points 2.529 eV. The hybrid then took these settings and cycles.

```
ENCUT = 500
NBANDS = 210
ISPIN = 2
GGA = PE
LHFCALC = True
HFSCREEN = 0.20787
PRECFOCK = Fast
```

```
       N       E                     dE             d eps       ncg     rms          rms(c)
DAV:   1    -0.195066079824E+03   -0.19507E+03   -0.11768E+01  5385   0.249E+01    0.321E+01
DAV:   2    -0.195033018688E+03    0.33061E-01   -0.52029E-01  6030   0.394E+00    0.295E+01
DAV:   3    -0.194962128795E+03    0.70890E-01   -0.10974E-01  5670   0.205E+00    0.233E+01
DAV:   4    -0.194937752935E+03    0.24376E-01   -0.40942E-02  5160   0.124E+00    0.181E+01
DAV:   5    -0.194929522658E+03    0.82303E-02   -0.14209E-02  4125   0.696E-01    0.140E+01
DAV:   6    -0.194926748801E+03    0.27739E-02   -0.62896E-03  3585   0.449E-01    0.108E+01
DAV:   7    -0.194925748169E+03    0.10006E-02   -0.21331E-03  2655   0.320E-01    0.835E+00
DAV:   8    -0.194925410881E+03    0.33729E-03   -0.12959E-03  2505   0.284E-01
   1 F= -.19492541E+03 E0= -.19492541E+03  d E =-.155175E-15  mag=    10.0000
```

These are its levels at every point that was run.

```
 spin component 1
 k-point     1 :       0.0000    0.0000    0.0000
  band No.  band energies     occupation
    183      -0.2364      1.00000
    184      -0.0712      1.00000
    185       3.2063      0.00000
    186       4.1258      0.00000
 k-point     2 :       0.5000    0.0000    0.0000
  band No.  band energies     occupation
    183      -0.1769      1.00000
    184      -0.0835      1.00000
    185       3.4130      0.00000
    186       4.5958      0.00000
 k-point     3 :       0.0000    0.5000    0.0000
  band No.  band energies     occupation
    183      -0.2424      1.00000
    184      -0.1395      1.00000
    185       3.2435      0.00000
    186       4.0578      0.00000
 k-point     4 :       0.5000    0.5000    0.0000
  band No.  band energies     occupation
    183      -0.1762      1.00000
    184      -0.1443      1.00000
    185       3.4115      0.00000
    186       4.6144      0.00000
 spin component 2
 k-point     1 :       0.0000    0.0000    0.0000
  band No.  band energies     occupation
    173      -0.4317      1.00000
    174      -0.2830      1.00000
    175       3.1843      0.00000
    176       4.1605      0.00000
 k-point     2 :       0.5000    0.0000    0.0000
  band No.  band energies     occupation
    173      -0.2175      1.00000
    174      -0.1169      1.00000
    175       3.3829      0.00000
    176       4.4600      0.00000
 k-point     3 :       0.0000    0.5000    0.0000
  band No.  band energies     occupation
    173      -0.4472      1.00000
    174      -0.2859      1.00000
    175       3.2241      0.00000
    176       4.0940      0.00000
 k-point     4 :       0.5000    0.5000    0.0000
  band No.  band energies     occupation
    173      -0.2465      1.00000
    174      -0.1809      1.00000
    175       3.3822      0.00000
    176       4.4718      0.00000
```

The valence top lies at Γ in spin 1 and the conduction bottom at Γ in spin 2, so the gap is 3.1843 − (-0.0712) = 3.256 eV. Among these points the least direct gap is 3.277 eV, at Γ. At the same settings the hybrid thus changes the gap by +0.746 eV. Those settings, with no rVV10, a lower cutoff and fewer points, take the gap from r²SCAN+rVV10+U's 2.495 to 2.510 eV, which no error bar here covers. Against the gap of the spectrum's own bands, HSE06's lies 3.2555 − 2.4945 = 0.7610 eV higher. Moving all their empty levels up by that puts their least direct gap at 2.514 + 0.761 = 3.27 eV.

These are the gaps within each spin, from the levels of those two runs.

| Spin | r²SCAN+U (eV) | HSE06 (eV) | Change |
| --- | --- | --- | --- |
| 1 | 2.529 | 3.278 | +0.749 |
| 2 | 2.681 | 3.302 | +0.621 |

For an error bar both were run again on a 2×1×1 mesh. First r²SCAN+U, then HSE06:

```
 spin component 1
 k-point     1 :       0.0000    0.0000    0.0000
  band No.  band energies     occupation
    183       0.2254      1.00000
    184       0.3766      1.00000
    185       2.9030      0.00000
    186       3.9530      0.00000
 spin component 2
 k-point     1 :       0.0000    0.0000    0.0000
  band No.  band energies     occupation
    173      -0.0704      1.00000
    174       0.0650      1.00000
    175       2.8842      0.00000
    176       3.9867      0.00000
```

```
 spin component 1
 k-point     1 :       0.0000    0.0000    0.0000
  band No.  band energies     occupation
    183      -0.2368      1.00000
    184      -0.0708      1.00000
    185       3.2099      0.00000
    186       4.1270      0.00000
 spin component 2
 k-point     1 :       0.0000    0.0000    0.0000
  band No.  band energies     occupation
    173      -0.4327      1.00000
    174      -0.2846      1.00000
    175       3.1881      0.00000
    176       4.1618      0.00000
```

Here the gaps are 2.8842 − 0.3766 = 2.508 eV and 3.1881 − (-0.0708) = 3.259 eV, so the hybrid's change is +0.751 eV. HSE06's gaps on the two meshes differ by |3.2555 − 3.2589| = 0.0034 eV.

Heavy atoms' orbitals make up part of the band edges, so r²SCAN+U was also run with spinors and spin–orbit coupling, self-consistently on a 2×2×1 mesh with the points where the band edges lay without a U added, and with the spins along z. Without the coupling it gave edges that are already printed above. These are the edges with it, where each level holds one electron.

```
 k-point     1 :       0.0000    0.0000    0.0000
  band No.  band energies     occupation
    355       0.1152      1.00000
    356       0.1834      1.00000
    357       0.2534      1.00000
    358       0.3912      1.00000
    359       2.8762      0.00000
    360       2.8945      0.00000
    361       3.5214      0.00000
    362       3.5339      0.00000
```

The gap goes from 2.8829 − 0.3731 = 2.510 eV to 2.8762 − 0.3912 = 2.485 eV, a change of -0.025 eV. Added to HSE06's gap, that gives 3.23 eV. The spectrum below leaves the coupling out.

#### Which transitions are allowed

A transition's oscillator strength along an axis is f = ΔE |r|² / (ħ²/2m), with r the dipole between its two states, read from VASP's file WAVEDER. It is added up over degenerate levels, for one spin. ħ²/2m is 3.810 eV Å². Here and below, physical constants are CODATA's. V1 is the highest filled band and C1 the lowest empty one. Here a transition counts as allowed if f reaches 0.05 along some axis, as forbidden if it stays under 0.001, and as weak in between. These are the lowest at the points of the further run, among those from at most the 11 highest filled bands to at most the 7 lowest empty ones, with r²SCAN+rVV10+U's own energies.

At Γ:

| ΔE (eV) | Spin | From | To | r² along x, y, z (Å²) | f along x | f along y | f along z | Kind |
| --- | --- | --- | --- | --- | --- | --- | --- | --- |
| 2.513 | 1 | V1 (Br p 63% and Mn d 31%) | C1 (Hg s 44% and Br p 42%) | 0.0182, 0.0002, 0.0053 | 0.0120 | 0.0001 | 0.0035 | weak |
| 2.666 | 1 | V2 (Br p 62% and Mn d 33%) | C1 (Hg s 44% and Br p 42%) | 0.0000, 0.0030, 0.0046 | 0.0000 | 0.0021 | 0.0032 | weak |
| 2.730 | 1 | V3 (Br p 66% and Mn d 29%) | C1 (Hg s 44% and Br p 42%) | 0.0057, 0.0000, 0.0044 | 0.0041 | 0.0000 | 0.0031 | weak |
| 2.805 | 2 | V1 (Br p 78% and Pb s 17%) | C1 (Hg s 44% and Br p 41%) | 0.0057, 0.0046, 0.0113 | 0.0042 | 0.0034 | 0.0083 | weak |
| 2.820 | 1 | V4 (Br p 67% and Mn d 29%) | C1 (Hg s 44% and Br p 42%) | 0.0170, 0.0478, 0.0113 | 0.0126 | 0.0354 | 0.0084 | weak |
| 2.879 | 1 | V5 (Br p 70%, Mn d 16% and Pb s 12%) | C1 (Hg s 44% and Br p 42%) | 0.0228, 0.0275, 0.0041 | 0.0172 | 0.0208 | 0.0031 | weak |
| 2.942 | 2 | V2 (Br p 79% and Pb s 16%) | C1 (Hg s 44% and Br p 41%) | 0.0051, 0.0133, 0.0004 | 0.0039 | 0.0102 | 0.0003 | weak |
| 2.964 | 1 | V6 (Br p 72% and Pb s 17%) | C1 (Hg s 44% and Br p 42%) | 0.0001, 0.0073, 0.0018 | 0.0001 | 0.0057 | 0.0014 | weak |
| 3.017 | 2 | V3 (Br p 83%) | C1 (Hg s 44% and Br p 41%) | 0.0094, 0.0029, 0.0005 | 0.0075 | 0.0023 | 0.0004 | weak |
| 3.039 | 1 | V7 (Br p 76%) | C1 (Hg s 44% and Br p 42%) | 0.0102, 0.0206, 0.0001 | 0.0082 | 0.0164 | 0.0001 | weak |
| 3.085 | 2 | V4 (Br p 91%) | C1 (Hg s 44% and Br p 41%) | 0.0063, 0.3497, 0.0008 | 0.0051 | 0.2831 | 0.0006 | allowed |
| 3.090 | 1 | V8 (Br p 84%) | C1 (Hg s 44% and Br p 42%) | 0.0788, 0.0137, 0.0006 | 0.0639 | 0.0111 | 0.0005 | allowed |

The lowest transition, at Γ, goes from Br p 63% and Mn d 31% to Hg s 44% and Br p 42%. It is weak, with f = 0.012 along x. The lowest allowed one at the points listed lies 0.572 eV higher, at Γ.

#### The spectrum

These are rows of VASP's imaginary part, every 0.1 eV and then every 0.5, on the 3×2×2 mesh, from just under the gap, before any shift.

```
  frequency dependent IMAGINARY DIELECTRIC FUNCTION (independent particle, no local field effects) density-density
     E(ev)      X         Y         Z
    2.300000    0.000061    0.000008    0.000011
    2.400000    0.001830    0.000713    0.000312
    2.500000    0.008571    0.009962    0.002519
    2.600000    0.015322    0.027222    0.015807
    2.700000    0.030341    0.032174    0.044288
    2.800000    0.071574    0.052882    0.090759
    2.900000    0.157828    0.111592    0.089912
    3.000000    0.162665    0.214116    0.062815
    3.100000    0.204450    0.375291    0.071268
    3.200000    0.236704    0.297138    0.099666
    3.300000    0.270316    0.248036    0.201315
    3.400000    0.283788    0.377290    0.314865
    3.500000    0.323499    0.484419    0.437848
    3.600000    0.643138    0.501420    0.404355
    3.700000    1.231622    0.590185    0.411042
    3.800000    1.235553    0.603756    0.488247
    3.900000    0.909779    0.570866    0.534913
    4.000000    0.697180    0.749818    0.681091
    4.100000    0.503658    1.107381    0.760179
    4.200000    0.561553    1.443585    0.737837
    4.300000    0.769120    1.439271    0.859506
    4.400000    1.619640    1.196642    1.120518
    4.500000    3.550205    1.195721    1.454624
    4.600000    4.943705    1.685700    2.049321
    4.700000    4.287433    2.045088    2.528367
    4.800000    3.854837    2.015209    3.008916
    4.900000    3.831149    2.368487    3.583808
    5.000000    3.734300    2.653840    3.788564
    5.100000    3.677998    2.857090    3.935358
    5.200000    4.175062    3.002591    4.324032
    5.300000    4.411609    2.960880    4.666090
    5.400000    3.996611    3.174038    4.103020
    5.500000    3.783710    3.310949    3.473943
    5.600000    3.564971    3.225849    3.613549
    5.700000    3.700254    3.301589    3.826633
    5.800000    3.905856    3.268914    3.730533
    5.900000    3.668941    3.167265    3.701920
    6.000000    3.236187    3.184716    3.712972
    6.100000    2.749334    2.995314    3.528488
    6.200000    2.465058    2.794010    3.248651
    6.300000    2.451091    2.590441    2.870043
    6.400000    2.333022    2.371645    2.530590
    6.500000    2.311467    2.486637    2.478184
    6.600000    2.404233    2.690288    2.638777
    6.700000    2.524470    2.707910    2.844292
    6.800000    2.800711    2.872088    3.233363
    6.900000    3.181532    3.361454    3.502072
    7.000000    3.356802    3.480355    3.717730
    7.100000    3.352089    3.411615    3.885705
    7.200000    3.458946    3.411145    3.733440
    7.300000    3.765306    3.450336    3.390695
    7.400000    3.935087    3.476518    3.359502
    7.500000    3.853604    3.656232    3.444167
    7.600000    3.901501    3.724391    3.470082
    7.700000    4.069882    3.775662    3.689046
    7.800000    3.902176    3.778878    3.940023
    7.900000    3.618722    3.720907    3.914379
    8.000000    3.379616    3.704323    3.835741
    8.100000    3.279955    3.782867    3.716574
    8.200000    3.234859    3.854850    3.674410
    8.300000    3.191662    3.844216    3.660160
    8.400000    3.324027    3.846754    3.646745
    8.500000    3.465030    3.742865    3.666795
    8.600000    3.598601    3.729677    3.752096
    8.700000    3.678746    3.800099    3.712187
    8.800000    3.549423    3.823223    3.628243
    8.900000    3.360992    3.921252    3.575164
    9.000000    3.320621    3.920279    3.530593
    9.100000    3.289949    3.816551    3.550796
    9.200000    3.213296    3.603476    3.497425
    9.300000    3.114327    3.466225    3.365695
    9.400000    3.005415    3.395366    3.235004
    9.500000    2.860448    3.323678    3.136326
    9.600000    2.763070    3.197573    3.070636
    9.700000    2.625704    3.023327    3.018893
    9.800000    2.500343    2.868877    2.910432
    9.900000    2.442925    2.817568    2.758164
   10.000000    2.332830    2.735671    2.606632
   10.100000    2.244049    2.686761    2.548161
   10.200000    2.228027    2.676720    2.545648
   10.300000    2.201394    2.733854    2.470427
   10.400000    2.146102    2.722786    2.409654
   10.500000    2.164682    2.624200    2.394026
   10.600000    2.196424    2.592354    2.432938
   10.700000    2.244775    2.728156    2.488614
   10.800000    2.283555    2.847864    2.521168
   10.900000    2.333486    2.783831    2.517890
   11.000000    2.329882    2.866262    2.502855
   11.100000    2.311660    2.879903    2.497618
   11.200000    2.388792    2.675975    2.482160
   11.300000    2.438624    2.554039    2.518431
   11.400000    2.560962    2.540582    2.575169
   11.500000    2.583058    2.469722    2.637161
   11.600000    2.573154    2.382308    2.611936
   11.700000    2.553119    2.312457    2.488527
   11.800000    2.589151    2.314724    2.416835
   11.900000    2.692410    2.278682    2.359683
   12.000000    2.787177    2.144686    2.282562
   12.100000    2.687463    2.051013    2.127967
   12.200000    2.625288    1.947755    1.994062
   12.300000    2.469536    1.833487    1.889151
   12.400000    2.676523    1.771988    1.853631
   12.500000    2.881489    1.788982    1.876687
   13.000000    2.552565    1.726864    1.863649
   13.500000    2.533925    1.999000    1.935937
   14.000000    2.109591    2.521742    2.364865
   14.500000    1.815796    2.591582    2.615914
   15.000000    1.797724    2.412947    2.394836
   15.500000    1.861713    2.032786    1.971986
   16.000000    1.455553    1.521468    1.467522
   16.500000    1.142223    1.067761    1.124091
   17.000000    1.045439    0.897608    0.951369
   17.500000    0.849845    0.852485    0.851680
   18.000000    0.785899    0.819007    0.764696
   18.500000    0.878549    0.697475    0.675733
   19.000000    0.711263    0.604179    0.577825
   19.500000    0.533602    0.569907    0.568738
   20.000000    0.525123    0.592735    0.560212
   20.500000    0.538372    0.556792    0.562022
   21.000000    0.579941    0.534017    0.533431
   21.500000    0.374607    0.381991    0.391193
   22.000000    0.519706    0.693174    0.601295
   22.500000    0.423475    0.445123    0.407811
   23.000000    0.340377    0.365769    0.352688
```

Every transition under 30 eV was moved up by the 0.761 eV that brings the gap to HSE06's, with its dipole kept, and ε₁ was found again. That takes the mean static permittivity from 3.74 to 3.49, with principal values from 3.42 to 3.56.

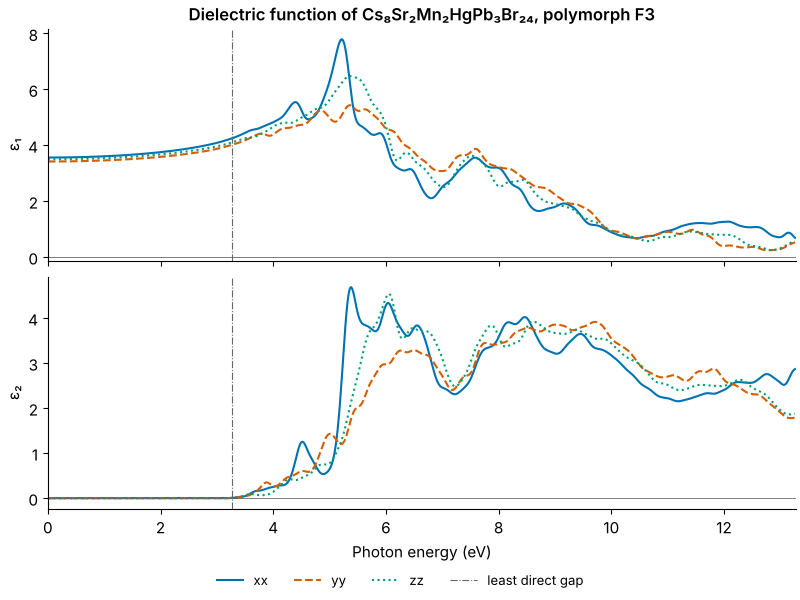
Ordering F3-199 (P1). The real (top) and imaginary (bottom) diagonal parts of the dielectric tensor from independent transitions in r²SCAN+rVV10+U, moved up by 0.76 eV to HSE06's gap, smoothed by 0.05 eV.

The table gives the tensor that results, in the axes above, each value as a mean over 0.02 eV. The complex index is n + ik = √ε, the absorption coefficient is α = 4πk/λ, and the reflectance face on is |(√ε − 1)/(√ε + 1)|². In the table n, k and α are those of the mean of the tensor's diagonal, and R is the mean over its three principal polarisations.

| Energy (eV) | ε₁ xx | ε₁ yy | ε₁ zz | ε₁ xy | ε₁ xz | ε₁ yz | ε₂ xx | ε₂ yy | ε₂ zz | ε₂ xy | ε₂ xz | ε₂ yz | n | k | α (1/µm) | R (%) |
| --- | --- | --- | --- | --- | --- | --- | --- | --- | --- | --- | --- | --- | --- | --- | --- | --- |
| 0.0 | 3.56 | 3.42 | 3.50 | 0.00 | 0.01 | 0.02 | 0.00 | 0.00 | 0.00 | 0.00 | 0.00 | 0.00 | 1.869 | 0.000 | 0.00 | 9.2 |
| 0.5 | 3.57 | 3.43 | 3.51 | 0.00 | 0.01 | 0.02 | 0.00 | 0.00 | 0.00 | 0.00 | 0.00 | 0.00 | 1.872 | 0.000 | 0.00 | 9.2 |
| 1.0 | 3.61 | 3.46 | 3.54 | 0.00 | 0.01 | 0.02 | 0.00 | 0.00 | 0.00 | 0.00 | 0.00 | 0.00 | 1.880 | 0.000 | 0.00 | 9.3 |
| 1.5 | 3.66 | 3.51 | 3.59 | 0.00 | 0.01 | 0.02 | 0.00 | 0.00 | 0.00 | 0.00 | 0.00 | 0.00 | 1.894 | 0.000 | 0.00 | 9.5 |
| 2.0 | 3.75 | 3.59 | 3.67 | 0.00 | 0.01 | 0.02 | 0.00 | 0.00 | 0.00 | 0.00 | 0.00 | 0.00 | 1.916 | 0.000 | 0.00 | 9.9 |
| 2.3 | 3.83 | 3.65 | 3.74 | 0.01 | 0.01 | 0.02 | 0.00 | 0.00 | 0.00 | 0.00 | 0.00 | 0.00 | 1.933 | 0.000 | 0.00 | 10.1 |
| 2.4 | 3.86 | 3.67 | 3.76 | 0.01 | 0.01 | 0.02 | 0.00 | 0.00 | 0.00 | 0.00 | 0.00 | 0.00 | 1.940 | 0.000 | 0.00 | 10.2 |
| 2.5 | 3.89 | 3.70 | 3.79 | 0.01 | 0.01 | 0.02 | 0.00 | 0.00 | 0.00 | 0.00 | 0.00 | 0.00 | 1.947 | 0.000 | 0.00 | 10.3 |
| 2.6 | 3.92 | 3.73 | 3.82 | 0.01 | 0.01 | 0.02 | 0.00 | 0.00 | 0.00 | 0.00 | 0.00 | 0.00 | 1.955 | 0.000 | 0.00 | 10.4 |
| 2.7 | 3.96 | 3.76 | 3.85 | 0.01 | 0.01 | 0.02 | 0.00 | 0.00 | 0.00 | 0.00 | 0.00 | 0.00 | 1.963 | 0.000 | 0.00 | 10.6 |
| 2.8 | 3.99 | 3.79 | 3.88 | 0.01 | 0.01 | 0.02 | 0.00 | 0.00 | 0.00 | 0.00 | 0.00 | 0.00 | 1.972 | 0.000 | 0.00 | 10.7 |
| 2.9 | 4.04 | 3.83 | 3.92 | 0.01 | 0.01 | 0.03 | 0.00 | 0.00 | 0.00 | 0.00 | 0.00 | 0.00 | 1.982 | 0.000 | 0.00 | 10.8 |
| 3.0 | 4.09 | 3.87 | 3.96 | 0.01 | 0.01 | 0.03 | 0.00 | 0.00 | 0.00 | 0.00 | 0.00 | 0.00 | 1.993 | 0.000 | 0.00 | 11.0 |
| 3.1 | 4.14 | 3.92 | 4.01 | 0.01 | 0.01 | 0.03 | 0.00 | 0.00 | 0.00 | 0.00 | 0.00 | 0.00 | 2.006 | 0.000 | 0.00 | 11.2 |
| 3.2 | 4.20 | 3.98 | 4.06 | 0.01 | 0.02 | 0.03 | 0.00 | 0.00 | 0.00 | 0.00 | 0.00 | 0.00 | 2.020 | 0.000 | 0.00 | 11.4 |
| 3.3 | 4.27 | 4.04 | 4.12 | 0.01 | 0.02 | 0.03 | 0.01 | 0.02 | 0.01 | -0.01 | 0.00 | 0.00 | 2.036 | 0.003 | 0.09 | 11.6 |
| 3.4 | 4.35 | 4.09 | 4.19 | 0.02 | 0.02 | 0.03 | 0.02 | 0.03 | 0.03 | -0.01 | 0.00 | 0.00 | 2.052 | 0.006 | 0.21 | 11.9 |
| 3.5 | 4.44 | 4.17 | 4.25 | 0.04 | 0.02 | 0.04 | 0.04 | 0.04 | 0.06 | -0.01 | 0.00 | 0.00 | 2.071 | 0.011 | 0.39 | 12.2 |
| 3.6 | 4.55 | 4.27 | 4.28 | 0.06 | 0.02 | 0.04 | 0.11 | 0.07 | 0.10 | 0.02 | 0.01 | 0.01 | 2.090 | 0.023 | 0.83 | 12.4 |
| 3.7 | 4.57 | 4.37 | 4.32 | 0.02 | 0.02 | 0.03 | 0.17 | 0.14 | 0.07 | 0.06 | 0.01 | 0.01 | 2.102 | 0.030 | 1.14 | 12.6 |
| 3.8 | 4.65 | 4.44 | 4.41 | -0.01 | 0.02 | 0.04 | 0.17 | 0.29 | 0.06 | 0.04 | 0.00 | 0.00 | 2.123 | 0.041 | 1.56 | 12.9 |
| 3.9 | 4.74 | 4.33 | 4.53 | 0.00 | 0.04 | 0.04 | 0.23 | 0.38 | 0.08 | 0.02 | 0.01 | 0.03 | 2.129 | 0.053 | 2.10 | 13.1 |
| 4.0 | 4.82 | 4.36 | 4.67 | 0.00 | 0.04 | 0.01 | 0.24 | 0.25 | 0.13 | 0.02 | 0.03 | 0.03 | 2.150 | 0.048 | 1.96 | 13.3 |
| 4.1 | 4.92 | 4.55 | 4.77 | -0.01 | 0.02 | -0.03 | 0.29 | 0.29 | 0.25 | 0.03 | 0.04 | 0.01 | 2.180 | 0.064 | 2.65 | 13.8 |
| 4.2 | 5.08 | 4.62 | 4.82 | -0.02 | 0.03 | -0.05 | 0.27 | 0.43 | 0.37 | 0.01 | 0.04 | -0.08 | 2.201 | 0.081 | 3.45 | 14.1 |
| 4.3 | 5.40 | 4.62 | 4.79 | 0.02 | 0.02 | 0.07 | 0.41 | 0.49 | 0.44 | -0.01 | 0.08 | -0.17 | 2.224 | 0.100 | 4.37 | 14.5 |
| 4.4 | 5.62 | 4.70 | 4.86 | 0.07 | -0.03 | 0.21 | 0.85 | 0.52 | 0.39 | 0.07 | 0.10 | -0.09 | 2.253 | 0.130 | 5.79 | 14.9 |
| 4.5 | 5.27 | 4.73 | 5.00 | -0.08 | -0.10 | 0.22 | 1.36 | 0.62 | 0.45 | 0.12 | 0.04 | 0.04 | 2.243 | 0.180 | 8.23 | 15.0 |
| 4.6 | 4.87 | 4.78 | 5.08 | -0.10 | -0.07 | 0.15 | 1.07 | 0.58 | 0.50 | -0.01 | -0.04 | 0.11 | 2.222 | 0.161 | 7.51 | 14.6 |
| 4.7 | 4.99 | 5.03 | 5.25 | -0.05 | -0.01 | 0.08 | 0.85 | 0.61 | 0.58 | -0.03 | -0.06 | 0.11 | 2.261 | 0.151 | 7.17 | 15.1 |
| 4.8 | 5.19 | 5.25 | 5.32 | 0.00 | 0.05 | 0.02 | 0.59 | 0.89 | 0.74 | -0.03 | -0.02 | 0.04 | 2.298 | 0.161 | 7.82 | 15.7 |
| 4.9 | 5.69 | 5.24 | 5.37 | 0.02 | 0.04 | 0.16 | 0.52 | 1.27 | 0.75 | 0.00 | 0.03 | -0.08 | 2.338 | 0.181 | 8.98 | 16.4 |
| 5.0 | 6.25 | 4.97 | 5.62 | 0.01 | 0.02 | 0.34 | 0.61 | 1.47 | 0.75 | 0.04 | 0.04 | 0.09 | 2.377 | 0.199 | 10.08 | 17.0 |
| 5.1 | 7.10 | 4.79 | 5.93 | -0.05 | 0.02 | 0.26 | 0.98 | 1.34 | 0.95 | 0.08 | 0.07 | 0.35 | 2.448 | 0.223 | 11.50 | 17.9 |
| 5.2 | 7.95 | 4.99 | 6.18 | -0.12 | -0.06 | 0.01 | 2.25 | 1.15 | 1.22 | 0.06 | 0.11 | 0.38 | 2.543 | 0.303 | 15.97 | 19.3 |
| 5.3 | 7.41 | 5.40 | 6.47 | -0.21 | -0.14 | -0.03 | 4.33 | 1.34 | 1.67 | -0.06 | -0.04 | 0.23 | 2.579 | 0.474 | 25.49 | 20.8 |
| 5.4 | 5.44 | 5.44 | 6.47 | -0.06 | 0.07 | 0.05 | 4.83 | 1.89 | 2.25 | -0.22 | -0.08 | 0.34 | 2.479 | 0.603 | 32.99 | 20.9 |
| 5.5 | 4.72 | 5.18 | 6.41 | 0.06 | 0.04 | -0.18 | 4.02 | 2.03 | 2.70 | -0.13 | 0.14 | 0.49 | 2.408 | 0.605 | 33.74 | 19.9 |
| 5.6 | 4.66 | 5.31 | 6.24 | 0.08 | -0.18 | -0.49 | 3.85 | 2.13 | 3.29 | -0.14 | 0.10 | 0.31 | 2.411 | 0.641 | 36.37 | 20.2 |
| 5.7 | 4.45 | 5.23 | 5.74 | 0.22 | -0.21 | -0.55 | 3.82 | 2.53 | 3.72 | -0.03 | -0.08 | -0.05 | 2.375 | 0.706 | 40.81 | 20.2 |
| 5.8 | 4.33 | 5.04 | 5.38 | 0.11 | -0.13 | -0.31 | 3.68 | 2.70 | 3.80 | 0.16 | -0.30 | -0.38 | 2.334 | 0.727 | 42.73 | 19.8 |
| 5.9 | 4.50 | 4.86 | 5.21 | -0.07 | 0.26 | 0.10 | 3.82 | 2.96 | 4.07 | 0.11 | -0.30 | -0.32 | 2.335 | 0.774 | 46.29 | 20.4 |
| 6.0 | 4.15 | 4.57 | 4.76 | -0.06 | 0.27 | 0.18 | 4.38 | 2.97 | 4.49 | -0.04 | 0.14 | -0.03 | 2.287 | 0.862 | 52.42 | 20.8 |
| 6.1 | 3.39 | 4.56 | 3.82 | 0.07 | -0.07 | 0.08 | 4.26 | 3.02 | 4.58 | -0.01 | 0.09 | 0.08 | 2.178 | 0.907 | 56.09 | 20.5 |
| 6.2 | 3.20 | 4.37 | 3.34 | -0.01 | 0.05 | -0.01 | 3.88 | 3.27 | 3.76 | 0.15 | -0.10 | 0.06 | 2.095 | 0.868 | 54.55 | 19.1 |
| 6.3 | 3.08 | 4.04 | 3.71 | -0.24 | 0.13 | 0.05 | 3.71 | 3.27 | 3.48 | 0.07 | -0.02 | 0.02 | 2.077 | 0.840 | 53.61 | 18.5 |
| 6.4 | 3.15 | 3.94 | 3.76 | -0.22 | 0.17 | 0.08 | 3.54 | 3.23 | 3.72 | -0.23 | 0.01 | 0.19 | 2.079 | 0.841 | 54.55 | 18.4 |
| 6.5 | 3.10 | 3.75 | 3.44 | 0.07 | 0.20 | -0.12 | 3.83 | 3.32 | 3.80 | -0.34 | 0.13 | 0.19 | 2.054 | 0.888 | 58.52 | 18.9 |
| 6.6 | 2.60 | 3.53 | 3.30 | 0.25 | 0.11 | -0.12 | 3.83 | 3.22 | 3.70 | -0.18 | 0.28 | 0.08 | 1.989 | 0.901 | 60.28 | 18.5 |
| 6.7 | 2.23 | 3.43 | 3.14 | 0.28 | -0.08 | -0.06 | 3.52 | 3.19 | 3.72 | 0.01 | 0.26 | 0.09 | 1.934 | 0.899 | 61.05 | 18.1 |
| 6.8 | 2.07 | 3.20 | 2.85 | 0.17 | -0.14 | -0.10 | 3.06 | 3.13 | 3.67 | 0.11 | 0.16 | 0.19 | 1.866 | 0.881 | 60.70 | 17.1 |
| 6.9 | 2.22 | 3.08 | 2.62 | 0.13 | -0.18 | -0.25 | 2.59 | 2.90 | 3.42 | 0.14 | 0.07 | 0.21 | 1.819 | 0.816 | 57.09 | 15.6 |
| 7.0 | 2.54 | 3.07 | 2.48 | 0.02 | -0.10 | -0.41 | 2.45 | 2.73 | 3.13 | 0.18 | -0.02 | 0.08 | 1.812 | 0.764 | 54.21 | 14.8 |
| 7.1 | 2.66 | 3.12 | 2.55 | -0.04 | -0.07 | -0.42 | 2.41 | 2.48 | 2.70 | 0.08 | 0.04 | -0.16 | 1.807 | 0.700 | 50.35 | 13.7 |
| 7.2 | 2.87 | 3.45 | 2.90 | 0.02 | -0.11 | -0.26 | 2.29 | 2.37 | 2.46 | 0.06 | 0.02 | -0.30 | 1.864 | 0.636 | 46.43 | 13.4 |
| 7.3 | 3.12 | 3.66 | 3.27 | 0.04 | -0.10 | -0.14 | 2.35 | 2.58 | 2.53 | 0.11 | -0.02 | -0.31 | 1.940 | 0.641 | 47.40 | 14.3 |
| 7.4 | 3.29 | 3.63 | 3.48 | -0.03 | -0.09 | -0.06 | 2.46 | 2.73 | 2.71 | 0.16 | -0.08 | -0.30 | 1.977 | 0.667 | 49.99 | 15.0 |
| 7.5 | 3.49 | 3.74 | 3.66 | -0.10 | 0.01 | 0.02 | 2.61 | 2.72 | 3.00 | 0.11 | -0.13 | -0.28 | 2.024 | 0.686 | 52.17 | 15.8 |
| 7.6 | 3.59 | 3.94 | 3.57 | -0.11 | 0.16 | 0.07 | 2.97 | 3.07 | 3.37 | 0.09 | -0.05 | -0.28 | 2.067 | 0.759 | 58.47 | 17.2 |
| 7.7 | 3.42 | 3.66 | 3.41 | -0.18 | 0.14 | 0.22 | 3.27 | 3.45 | 3.57 | 0.05 | 0.18 | -0.26 | 2.048 | 0.837 | 65.31 | 18.0 |
| 7.8 | 3.22 | 3.37 | 3.18 | -0.19 | -0.07 | 0.33 | 3.34 | 3.45 | 3.80 | -0.06 | 0.24 | -0.03 | 2.008 | 0.879 | 69.50 | 18.3 |
| 7.9 | 3.19 | 3.28 | 2.79 | -0.12 | -0.19 | 0.13 | 3.38 | 3.40 | 3.87 | -0.16 | 0.12 | 0.15 | 1.973 | 0.899 | 71.97 | 18.3 |
| 8.0 | 3.22 | 3.23 | 2.48 | 0.01 | -0.19 | -0.01 | 3.56 | 3.43 | 3.59 | -0.15 | 0.00 | 0.03 | 1.948 | 0.905 | 73.39 | 18.2 |
| 8.1 | 3.02 | 3.16 | 2.60 | 0.03 | -0.14 | 0.03 | 3.87 | 3.45 | 3.32 | -0.10 | -0.04 | -0.01 | 1.940 | 0.915 | 75.13 | 18.2 |
| 8.2 | 2.67 | 3.18 | 2.71 | 0.08 | -0.11 | 0.02 | 3.92 | 3.54 | 3.42 | -0.09 | -0.08 | 0.00 | 1.932 | 0.938 | 77.97 | 18.5 |
| 8.3 | 2.52 | 3.03 | 2.68 | 0.08 | -0.05 | 0.02 | 3.84 | 3.70 | 3.44 | 0.02 | -0.09 | -0.01 | 1.912 | 0.957 | 80.47 | 18.6 |
| 8.4 | 2.43 | 2.89 | 2.78 | 0.00 | 0.01 | 0.02 | 3.98 | 3.73 | 3.52 | 0.02 | -0.04 | 0.00 | 1.912 | 0.979 | 83.34 | 19.0 |
| 8.5 | 2.01 | 2.74 | 2.72 | -0.01 | -0.04 | -0.03 | 4.05 | 3.80 | 3.82 | -0.04 | 0.06 | -0.02 | 1.885 | 1.031 | 88.84 | 19.8 |
| 8.6 | 1.72 | 2.57 | 2.39 | 0.06 | -0.14 | 0.00 | 3.78 | 3.76 | 3.96 | -0.06 | -0.03 | -0.10 | 1.825 | 1.050 | 91.54 | 19.8 |
| 8.7 | 1.63 | 2.50 | 2.16 | 0.09 | -0.07 | 0.09 | 3.53 | 3.69 | 3.88 | 0.03 | -0.08 | -0.08 | 1.782 | 1.038 | 91.57 | 19.3 |
| 8.8 | 1.68 | 2.49 | 2.01 | 0.03 | -0.09 | 0.11 | 3.32 | 3.72 | 3.80 | 0.04 | -0.05 | -0.03 | 1.764 | 1.024 | 91.34 | 18.9 |
| 8.9 | 1.75 | 2.40 | 1.94 | 0.02 | -0.08 | 0.10 | 3.27 | 3.82 | 3.69 | 0.02 | -0.15 | 0.03 | 1.755 | 1.024 | 92.36 | 18.8 |
| 9.0 | 1.79 | 2.23 | 1.90 | 0.02 | 0.05 | 0.03 | 3.21 | 3.87 | 3.67 | 0.03 | -0.14 | 0.07 | 1.741 | 1.028 | 93.81 | 18.7 |
| 9.1 | 1.91 | 2.10 | 1.84 | -0.01 | 0.06 | -0.03 | 3.22 | 3.84 | 3.66 | 0.05 | -0.04 | 0.02 | 1.735 | 1.030 | 94.99 | 18.7 |
| 9.2 | 1.92 | 1.95 | 1.79 | -0.03 | 0.01 | -0.02 | 3.40 | 3.82 | 3.65 | 0.00 | -0.02 | -0.06 | 1.727 | 1.048 | 97.70 | 19.1 |
| 9.3 | 1.82 | 1.90 | 1.74 | 0.02 | -0.02 | 0.07 | 3.51 | 3.71 | 3.69 | 0.00 | -0.03 | -0.11 | 1.716 | 1.060 | 99.92 | 19.3 |
| 9.4 | 1.66 | 1.89 | 1.57 | 0.00 | 0.00 | 0.15 | 3.65 | 3.77 | 3.76 | 0.02 | -0.06 | -0.04 | 1.704 | 1.093 | 104.15 | 19.9 |
| 9.5 | 1.37 | 1.78 | 1.41 | 0.01 | 0.01 | 0.11 | 3.65 | 3.81 | 3.66 | 0.01 | -0.05 | 0.04 | 1.662 | 1.115 | 107.37 | 20.2 |
| 9.6 | 1.16 | 1.69 | 1.33 | 0.01 | 0.03 | 0.10 | 3.47 | 3.86 | 3.62 | 0.03 | -0.05 | 0.00 | 1.628 | 1.121 | 109.09 | 20.3 |
| 9.7 | 1.15 | 1.49 | 1.25 | -0.02 | 0.04 | 0.16 | 3.32 | 3.93 | 3.54 | 0.01 | 0.00 | 0.04 | 1.600 | 1.124 | 110.54 | 20.3 |
| 9.8 | 1.11 | 1.24 | 1.21 | 0.02 | -0.01 | 0.14 | 3.32 | 3.89 | 3.54 | -0.02 | 0.01 | 0.13 | 1.575 | 1.138 | 113.00 | 20.5 |
| 9.9 | 0.99 | 1.01 | 1.06 | 0.06 | -0.04 | 0.05 | 3.27 | 3.74 | 3.54 | 0.04 | -0.02 | 0.17 | 1.530 | 1.149 | 115.30 | 20.7 |
| 10.0 | 0.89 | 0.94 | 0.90 | 0.01 | -0.04 | -0.02 | 3.17 | 3.53 | 3.44 | 0.10 | -0.06 | 0.13 | 1.486 | 1.139 | 115.40 | 20.5 |
| 10.1 | 0.81 | 0.92 | 0.82 | -0.06 | 0.00 | -0.01 | 3.08 | 3.44 | 3.32 | 0.08 | -0.11 | 0.07 | 1.455 | 1.126 | 115.30 | 20.2 |
| 10.2 | 0.73 | 0.85 | 0.77 | -0.09 | 0.06 | 0.03 | 2.95 | 3.37 | 3.20 | 0.03 | -0.08 | 0.06 | 1.423 | 1.114 | 115.14 | 20.0 |
| 10.3 | 0.72 | 0.76 | 0.75 | -0.08 | 0.08 | 0.05 | 2.82 | 3.29 | 3.11 | -0.04 | -0.03 | 0.11 | 1.397 | 1.099 | 114.77 | 19.6 |
| 10.4 | 0.68 | 0.67 | 0.72 | -0.01 | 0.07 | 0.00 | 2.72 | 3.14 | 3.05 | -0.06 | 0.02 | 0.16 | 1.368 | 1.086 | 114.51 | 19.4 |
| 10.5 | 0.68 | 0.66 | 0.64 | 0.03 | 0.01 | -0.07 | 2.56 | 2.95 | 2.98 | -0.02 | 0.03 | 0.14 | 1.335 | 1.060 | 112.83 | 18.8 |
| 10.6 | 0.74 | 0.74 | 0.57 | 0.01 | -0.01 | -0.09 | 2.48 | 2.84 | 2.85 | 0.02 | -0.01 | 0.09 | 1.322 | 1.031 | 110.73 | 18.1 |
| 10.7 | 0.75 | 0.76 | 0.57 | 0.00 | 0.02 | -0.09 | 2.41 | 2.79 | 2.69 | 0.02 | -0.02 | 0.07 | 1.306 | 1.007 | 109.16 | 17.5 |
| 10.8 | 0.79 | 0.80 | 0.65 | -0.03 | 0.01 | -0.10 | 2.28 | 2.71 | 2.57 | 0.03 | 0.00 | 0.04 | 1.300 | 0.970 | 106.16 | 16.5 |
| 10.9 | 0.89 | 0.86 | 0.73 | -0.05 | 0.00 | -0.08 | 2.24 | 2.68 | 2.55 | 0.00 | -0.02 | 0.02 | 1.314 | 0.947 | 104.67 | 15.9 |
| 11.0 | 0.94 | 0.92 | 0.71 | -0.03 | 0.02 | -0.08 | 2.23 | 2.70 | 2.53 | -0.04 | -0.04 | 0.01 | 1.319 | 0.941 | 104.92 | 15.8 |
| 11.1 | 0.98 | 0.88 | 0.74 | 0.00 | 0.04 | -0.07 | 2.17 | 2.74 | 2.44 | -0.02 | -0.02 | 0.00 | 1.316 | 0.932 | 104.83 | 15.5 |
| 11.2 | 1.08 | 0.82 | 0.81 | 0.00 | 0.03 | -0.08 | 2.14 | 2.69 | 2.39 | -0.01 | -0.01 | -0.02 | 1.318 | 0.914 | 103.76 | 15.1 |
| 11.3 | 1.14 | 0.86 | 0.89 | 0.00 | 0.04 | -0.04 | 2.18 | 2.59 | 2.41 | 0.02 | 0.01 | -0.05 | 1.331 | 0.900 | 103.02 | 14.7 |
| 11.4 | 1.19 | 0.98 | 0.92 | -0.04 | 0.02 | 0.00 | 2.21 | 2.63 | 2.46 | 0.01 | 0.05 | -0.01 | 1.355 | 0.898 | 103.75 | 14.7 |
| 11.5 | 1.21 | 0.96 | 0.90 | -0.03 | -0.02 | -0.05 | 2.26 | 2.80 | 2.51 | -0.04 | 0.02 | 0.02 | 1.369 | 0.921 | 107.32 | 15.2 |
| 11.6 | 1.22 | 0.80 | 0.86 | 0.00 | -0.01 | -0.04 | 2.30 | 2.83 | 2.52 | -0.02 | 0.01 | -0.06 | 1.358 | 0.940 | 110.48 | 15.7 |
| 11.7 | 1.20 | 0.78 | 0.82 | -0.01 | -0.02 | 0.05 | 2.34 | 2.79 | 2.51 | -0.01 | 0.01 | -0.03 | 1.350 | 0.942 | 111.74 | 15.8 |
| 11.8 | 1.19 | 0.67 | 0.81 | -0.02 | -0.03 | 0.03 | 2.31 | 2.90 | 2.50 | -0.03 | 0.01 | 0.04 | 1.344 | 0.956 | 114.36 | 16.2 |
| 11.9 | 1.26 | 0.43 | 0.79 | 0.02 | -0.07 | 0.00 | 2.35 | 2.82 | 2.49 | -0.05 | -0.02 | 0.06 | 1.325 | 0.963 | 116.19 | 16.5 |
| 12.0 | 1.25 | 0.38 | 0.80 | 0.06 | -0.06 | -0.03 | 2.40 | 2.61 | 2.49 | -0.01 | -0.08 | 0.07 | 1.312 | 0.953 | 115.88 | 16.4 |
| 12.1 | 1.28 | 0.43 | 0.80 | 0.02 | 0.01 | -0.05 | 2.49 | 2.54 | 2.54 | 0.04 | -0.11 | 0.05 | 1.322 | 0.954 | 117.03 | 16.4 |
| 12.2 | 1.19 | 0.38 | 0.74 | -0.05 | 0.04 | -0.05 | 2.59 | 2.52 | 2.61 | 0.02 | -0.09 | 0.05 | 1.314 | 0.978 | 120.95 | 17.0 |
| 12.3 | 1.11 | 0.34 | 0.60 | -0.02 | 0.08 | -0.08 | 2.58 | 2.44 | 2.65 | -0.06 | -0.09 | 0.05 | 1.290 | 0.989 | 123.35 | 17.4 |
| 12.4 | 1.06 | 0.34 | 0.45 | 0.05 | 0.15 | -0.10 | 2.57 | 2.34 | 2.57 | -0.03 | -0.03 | 0.01 | 1.262 | 0.987 | 124.07 | 17.5 |
| 12.5 | 1.07 | 0.37 | 0.41 | 0.04 | 0.11 | -0.08 | 2.56 | 2.31 | 2.45 | 0.02 | 0.06 | 0.00 | 1.251 | 0.974 | 123.46 | 17.2 |
| 12.6 | 1.09 | 0.34 | 0.38 | 0.00 | 0.04 | -0.10 | 2.62 | 2.31 | 2.40 | 0.03 | 0.07 | 0.00 | 1.248 | 0.979 | 125.00 | 17.4 |
| 12.7 | 1.01 | 0.25 | 0.32 | -0.01 | 0.00 | -0.11 | 2.74 | 2.23 | 2.33 | 0.01 | 0.04 | -0.06 | 1.228 | 0.992 | 127.67 | 17.9 |
| 12.8 | 0.82 | 0.24 | 0.25 | -0.01 | 0.02 | -0.05 | 2.77 | 2.11 | 2.23 | -0.01 | 0.02 | -0.10 | 1.193 | 0.993 | 128.77 | 18.0 |
| 12.9 | 0.73 | 0.25 | 0.25 | 0.00 | 0.02 | -0.01 | 2.65 | 2.02 | 2.07 | -0.02 | 0.04 | -0.06 | 1.161 | 0.967 | 126.45 | 17.4 |
| 13.0 | 0.68 | 0.28 | 0.31 | 0.03 | -0.01 | -0.02 | 2.57 | 1.90 | 1.95 | -0.01 | 0.04 | -0.04 | 1.141 | 0.938 | 123.63 | 16.7 |
| 13.1 | 0.86 | 0.37 | 0.42 | 0.03 | -0.02 | -0.02 | 2.48 | 1.79 | 1.86 | 0.02 | 0.01 | -0.04 | 1.155 | 0.885 | 117.46 | 15.1 |
| 13.2 | 0.86 | 0.49 | 0.54 | 0.02 | -0.01 | -0.02 | 2.83 | 1.78 | 1.86 | 0.05 | 0.00 | -0.04 | 1.199 | 0.899 | 120.27 | 15.1 |
| 13.5 | 0.47 | 0.61 | 0.60 | -0.02 | -0.01 | 0.02 | 2.48 | 1.80 | 2.01 | -0.01 | -0.03 | -0.07 | 1.169 | 0.898 | 122.91 | 15.1 |
| 14.0 | 0.27 | 0.88 | 0.70 | 0.01 | 0.02 | -0.01 | 2.56 | 1.78 | 1.75 | -0.01 | 0.05 | -0.03 | 1.171 | 0.868 | 123.15 | 14.3 |
| 14.5 | -0.17 | 1.07 | 0.93 | 0.00 | -0.02 | -0.02 | 2.29 | 2.31 | 2.24 | -0.02 | 0.03 | -0.04 | 1.218 | 0.936 | 137.54 | 16.9 |
| 15.0 | -0.08 | 0.49 | 0.52 | -0.01 | 0.01 | 0.02 | 1.93 | 2.44 | 2.47 | -0.01 | -0.03 | 0.04 | 1.142 | 0.999 | 151.81 | 18.7 |
| 15.5 | -0.01 | 0.03 | -0.03 | 0.03 | -0.05 | -0.01 | 1.72 | 2.42 | 2.62 | -0.01 | -0.03 | -0.02 | 1.062 | 1.062 | 166.83 | 21.1 |
| 16.0 | -0.01 | -0.29 | -0.45 | 0.04 | 0.04 | -0.04 | 1.73 | 2.22 | 2.04 | 0.01 | -0.03 | 0.01 | 0.938 | 1.062 | 172.25 | 23.1 |
| 16.5 | -0.35 | -0.68 | -0.64 | -0.02 | 0.03 | 0.02 | 1.74 | 1.83 | 1.76 | 0.02 | 0.02 | -0.02 | 0.807 | 1.099 | 183.87 | 27.8 |
| 17.0 | -0.42 | -0.72 | -0.58 | 0.01 | 0.00 | 0.02 | 1.35 | 1.28 | 1.26 | -0.03 | -0.01 | -0.02 | 0.649 | 0.999 | 172.05 | 30.2 |
| 17.5 | -0.28 | -0.41 | -0.41 | -0.01 | 0.00 | 0.00 | 1.06 | 0.95 | 0.99 | 0.00 | -0.02 | 0.00 | 0.590 | 0.845 | 149.94 | 27.3 |
| 18.0 | -0.27 | -0.21 | -0.28 | 0.00 | -0.01 | -0.01 | 0.96 | 0.88 | 0.90 | 0.00 | 0.00 | 0.00 | 0.590 | 0.775 | 141.47 | 24.6 |
| 18.5 | -0.09 | -0.12 | -0.17 | 0.01 | 0.01 | 0.00 | 0.80 | 0.84 | 0.82 | 0.00 | -0.01 | 0.00 | 0.594 | 0.692 | 129.71 | 21.3 |
| 19.0 | 0.07 | -0.12 | -0.11 | 0.00 | 0.01 | -0.01 | 0.89 | 0.78 | 0.72 | 0.00 | 0.03 | 0.01 | 0.609 | 0.654 | 125.97 | 19.7 |
| 19.5 | -0.05 | -0.06 | -0.06 | -0.01 | -0.01 | -0.01 | 0.81 | 0.66 | 0.64 | 0.00 | 0.00 | 0.00 | 0.571 | 0.617 | 121.93 | 20.0 |
| 20.0 | -0.09 | 0.05 | 0.06 | 0.00 | 0.01 | 0.01 | 0.66 | 0.59 | 0.56 | -0.01 | 0.00 | 0.00 | 0.551 | 0.546 | 110.70 | 18.4 |
| 20.5 | 0.05 | 0.15 | 0.13 | 0.00 | 0.00 | -0.01 | 0.51 | 0.55 | 0.56 | 0.00 | 0.00 | -0.01 | 0.576 | 0.471 | 97.80 | 15.0 |
| 21.0 | 0.16 | 0.18 | 0.17 | 0.01 | 0.00 | 0.00 | 0.51 | 0.65 | 0.60 | 0.01 | 0.00 | -0.02 | 0.625 | 0.472 | 100.37 | 12.7 |
| 21.5 | 0.18 | 0.13 | 0.15 | -0.03 | 0.01 | -0.01 | 0.53 | 0.53 | 0.53 | 0.01 | 0.01 | 0.01 | 0.593 | 0.446 | 97.23 | 13.4 |
| 22.0 | 0.07 | 0.12 | 0.13 | 0.01 | 0.00 | -0.02 | 0.54 | 0.51 | 0.51 | -0.01 | 0.00 | 0.00 | 0.566 | 0.461 | 102.83 | 15.1 |
| 22.5 | 0.32 | 0.38 | 0.36 | 0.00 | 0.00 | 0.00 | 0.39 | 0.38 | 0.40 | 0.00 | 0.01 | 0.00 | 0.663 | 0.293 | 66.85 | 7.0 |
| 23.0 | 0.18 | 0.01 | 0.10 | 0.00 | 0.02 | -0.02 | 0.80 | 0.71 | 0.80 | 0.00 | 0.02 | 0.00 | 0.662 | 0.582 | 135.68 | 14.8 |
| 23.5 | 0.14 | 0.14 | 0.15 | 0.00 | 0.01 | 0.02 | 0.35 | 0.38 | 0.34 | 0.00 | 0.01 | 0.00 | 0.512 | 0.345 | 82.17 | 14.9 |
| 24.0 | 0.25 | 0.22 | 0.23 | 0.01 | -0.01 | -0.01 | 0.35 | 0.32 | 0.34 | 0.00 | 0.00 | 0.00 | 0.570 | 0.297 | 72.17 | 10.7 |

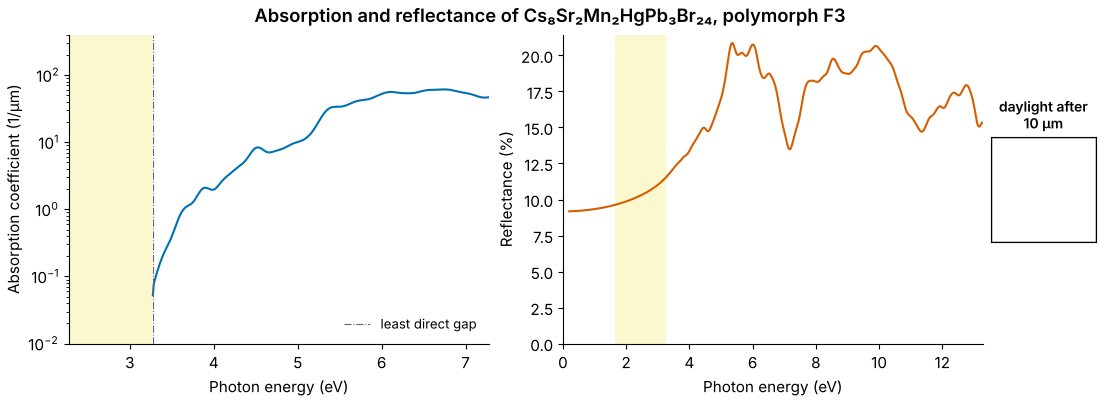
Ordering F3-199 (P1). The absorption coefficient of the mean permittivity (left), and the reflectance face on as a mean over polarisations, smoothed by 0.05 eV (middle), moved up by 0.76 eV to HSE06's gap. Yellow marks the visible range. The square is the colour of daylight after 10 µm of the crystal, with no loss to reflection.

Daylight that has passed 10 µm of the crystal has the CIELAB coordinates L* 100, a* 0, b* 0, which is colourless. With no shift it has L* 98, a* -24, b* 89, which is yellow. Daylight and the eye are the CIE's standards, D65 and the observer of 1931. Excitons, which are left out, absorb below the gap, and so could colour it.

These are the most prominent peaks of the mean ε₂ between bands below 13 eV, after smoothing by 0.1 eV. The shares are those of the transitions within 0.25 eV of each, by the shells on which they start and end.

| Energy (eV) | ε₂ | Largest shares |
| --- | --- | --- |
| 6.06 | 3.85 | Br p → Pb p 36%, Br p → Br p 19% and Br p → Mn d 17% |
| 8.52 | 3.82 | Br p → Cs d 28%, Br p → Sr d 13% and Br p → Br p 11% |

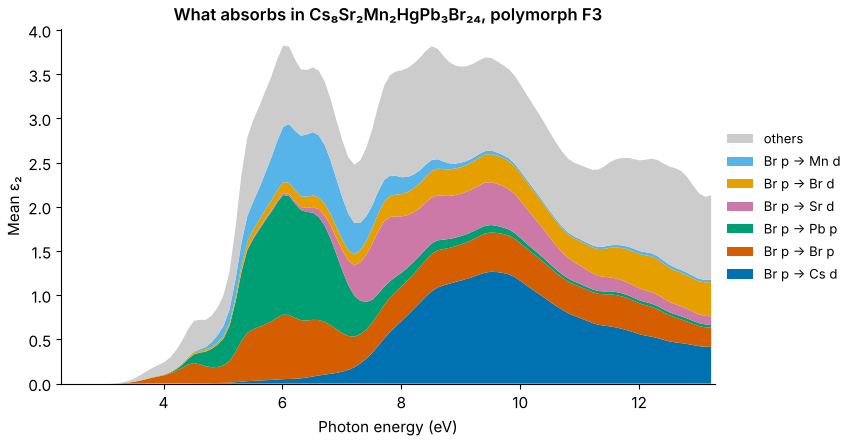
Ordering F3-199 (P1). The mean ε₂, moved up by 0.76 eV to HSE06's gap, smoothed by 0.1 eV and split by the shells on which its transitions start and end. The shares are those at the coarser mesh's points, by the states' weights in the atoms' spheres.

#### Energy loss and films

A fast electron loses energy in proportion to −Im(1/ε), which peaks at a plasmon, where ε₁ passes through zero. A peak at which ε₁ stays far from zero comes from transitions between bands, and the main plasmon can lie above the range shown. Local fields, which are left out, move such peaks, and transitions above 30 eV count here only by their static part. The curve is highest near the end of its range, and isn't reliable there, since local fields can damp such a rise strongly and the calculated bands are running out.

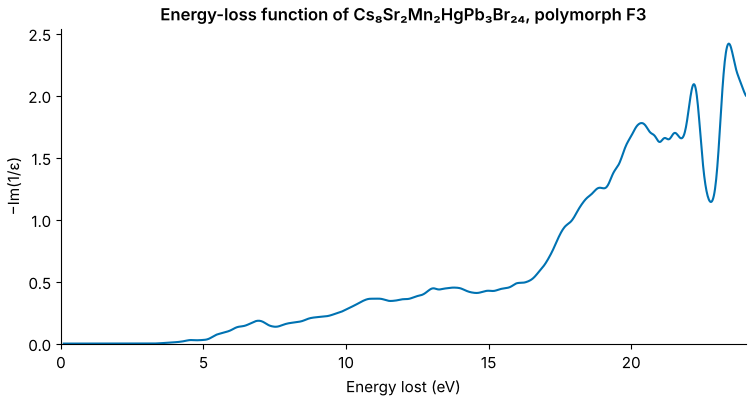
Ordering F3-199 (P1). The loss function of the mean permittivity, as fast electrons would see it at small angles, moved up by 0.76 eV to HSE06's gap, smoothed by 0.1 eV.

| Peak (eV) | −Im(1/ε) | ε₁ there | ε₂ there |
| --- | --- | --- | --- |
| 22.20 | 2.09 | 0.15 | 0.41 |
| 23.42 | 2.42 | 0.11 | 0.37 |

A free-standing film of thickness d passes the share |(1 − r²) e^(iδ) / (1 − r² e^(2iδ))|² of the light, with r = (√ε − 1)/(√ε + 1) and δ = 2π √ε d/λ. The table gives it in %, for the mean permittivity.

| Wavelength (nm) | 50 nm | 200 nm | 1000 nm |
| --- | --- | --- | --- |
| 193 | 4.9 | 0.0 | 0.0 |
| 248 | 52.1 | 9.5 | 0.0 |
| 355 | 62.1 | 63.6 | 48.5 |
| 405 | 64.0 | 99.7 | 92.9 |
| 486 | 68.1 | 68.4 | 99.6 |
| 589 | 73.6 | 75.3 | 67.2 |
| 656 | 76.8 | 89.5 | 88.3 |
| 1064 | 88.7 | 77.6 | 69.0 |
| 1550 | 94.2 | 69.0 | 70.3 |
| 2500 | 97.6 | 77.4 | 69.1 |

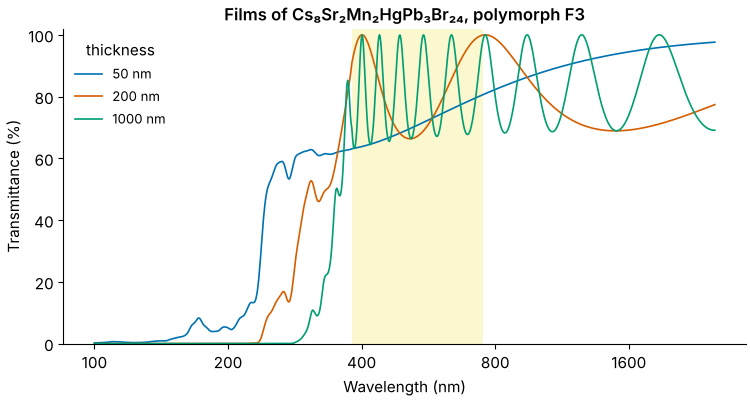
Ordering F3-199 (P1). The transmittance of free-standing films of fine grains, with their interference fringes, moved up by 0.76 eV to HSE06's gap. Yellow marks the visible range.

#### Refractive index

Under the gap the principal indices are the roots of the tensor's eigenvalues, and the birefringence is the greatest less the least. The lattice's part, which lowers the index in the infrared, is left out.

| Wavelength (nm) | Least | Middle | Greatest | Mean | Birefringence |
| --- | --- | --- | --- | --- | --- |
| 405 | 1.973 | 1.999 | 2.030 | 2.001 | 0.057 |
| 486 | 1.926 | 1.951 | 1.976 | 1.951 | 0.050 |
| 589 | 1.898 | 1.923 | 1.944 | 1.921 | 0.046 |
| 656 | 1.887 | 1.912 | 1.932 | 1.910 | 0.045 |
| 1064 | 1.862 | 1.886 | 1.903 | 1.884 | 0.041 |
| 1550 | 1.855 | 1.878 | 1.895 | 1.876 | 0.040 |
| 2500 | 1.851 | 1.874 | 1.890 | 1.872 | 0.039 |
| 5000 | 1.849 | 1.872 | 1.888 | 1.870 | 0.039 |

The Abbe number is (n₅₈₉ − 1)/(n₄₈₆ − n₆₅₆) = 0.9214/0.04062 = 23. Infrared phonons and excitons, which are missing, would both lower it.

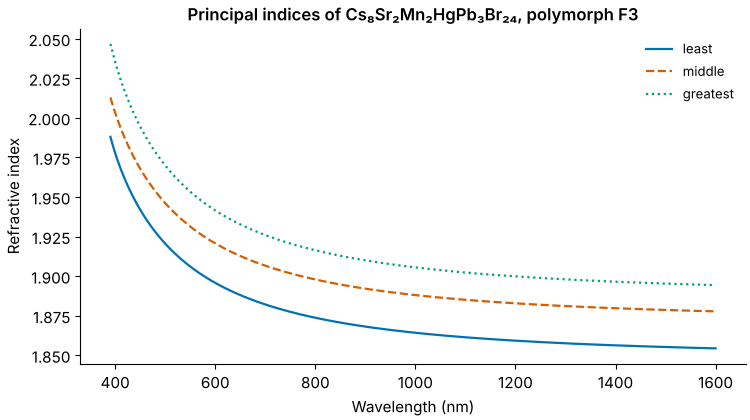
Ordering F3-199 (P1). The three principal refractive indices where the crystal doesn't absorb by direct transitions, moved up by 0.76 eV to HSE06's gap. The lattice's part is left out.

Up to 2.46 eV the mean permittivity fits Sellmeier's form n² = 2.0551 + 1.4384 λ²/(λ² − 0.04214), with λ in µm, and misses by 8.1e-05 as a root mean square. From it come the group index, n − λ dn/dλ, and the dispersion of the group velocity, λ³/(2πc²) d²n/dλ². The lattice's part, which turns the dispersion negative in the infrared, is left out.

| Wavelength (nm) | Index | Group index | Dispersion (fs²/mm) |
| --- | --- | --- | --- |
| 589 | 1.922 | 2.039 | 429 |
| 656 | 1.910 | 2.001 | 356 |
| 1064 | 1.884 | 1.915 | 181 |
| 1550 | 1.876 | 1.890 | 117 |
| 2500 | 1.872 | 1.877 | 70 |

#### As a solar absorber

A film of thickness d with a mirror behind it absorbs the share 1 − exp(−2αd) of each energy in the standard spectrum AM1.5G (ASTM G173, 1000 W/m²), which gives its short-circuit current J. Its dark current is taken as the emission of a perfect absorber with its gap of 3.2555 eV, without spin–orbit coupling, at 300 K: J₀ = 2πq (kT)³ (x² + 2x + 2) exp(−x)/(h³c²) = 9.00e-49 mA/cm², with q the electron's charge and x the gap over kT. So a weak edge lowers the current, and isn't allowed to raise the open-circuit voltage, V = kT ln(J/J₀ + 1)/q. The efficiency is the greatest power on the diode's curve, J × V × the fill factor, over the sunlight's. All the sunlight above the gap would give 0.9 mA/cm² and 2.5%, which is Shockley and Queisser's limit. Defects, reflection and transport are left out.

| Thickness (nm) | J (mA/cm²) | Share of the light above the gap (%) | V (V) | Fill factor | Efficiency (%) |
| --- | --- | --- | --- | --- | --- |
| 50 | 0.05 | 6 | 2.784 | 0.948 | 0.1 |
| 100 | 0.10 | 11 | 2.801 | 0.948 | 0.3 |
| 200 | 0.18 | 20 | 2.816 | 0.948 | 0.5 |
| 500 | 0.35 | 38 | 2.833 | 0.948 | 0.9 |
| 1000 | 0.50 | 54 | 2.842 | 0.949 | 1.4 |
| 2000 | 0.64 | 69 | 2.849 | 0.949 | 1.7 |
| 5000 | 0.79 | 85 | 2.854 | 0.949 | 2.1 |

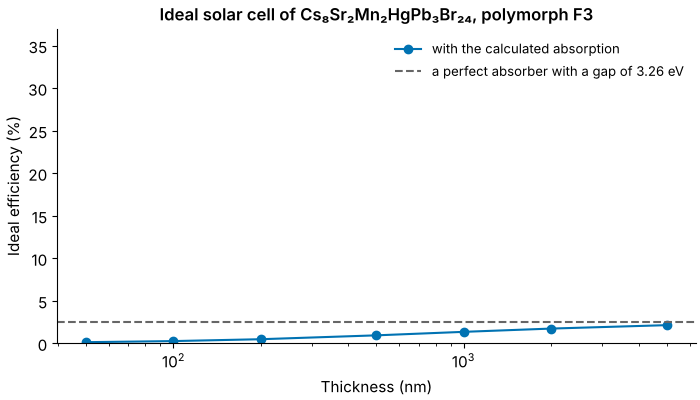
Ordering F3-199 (P1). An ideal solar cell's efficiency against the film's thickness, with two passes of the light and a perfect absorber's dark current.

#### Error bars

Each value was found again from the coarser mesh's spectrum, and with the gap raised by its own error bar. Its error bar is the root of the sum of the two changes' squares. That covers the sampling of the Brillouin zone alone. The last column has each value with r²SCAN+rVV10+U's own gap, and so shows how much it hangs on the functional. Neither covers excitons, local fields or the lattice's motion.

|  | Finer mesh | Coarser mesh | Gap raised by its error bar | ± | With no shift |
| --- | --- | --- | --- | --- | --- |
| Mean electronic permittivity after the shift | 3.493 | 3.509 | 3.492 | 0.016 | 3.742 |
| Least principal permittivity | 3.416 | 3.437 | 3.415 | 0.021 | 3.652 |
| Greatest principal permittivity | 3.562 | 3.589 | 3.561 | 0.027 | 3.825 |
| Mean index at 589 nm | 1.9214 | 1.9267 | 1.9211 | 0.0053 | 2.0134 |
| Birefringence at 589 nm without local fields | 0.0461 | 0.0482 | 0.0460 | 0.0022 | 0.0560 |
| Abbe number | 22.7 | 22.3 | 22.7 | 0.4 | – |
| Energy at which absorption first reaches 1 per µm (eV) | 3.640 | 3.693 | 3.644 | 0.054 | 2.989 |
| Absorption 0.5 eV above the least direct gap (1/µm) | 1.39 | 2.12 | 1.39 | 0.73 | 1.10 |
| Absorption 1 eV above the least direct gap (1/µm) | 4.14 | 3.82 | 4.14 | 0.32 | 3.36 |
| Ideal solar efficiency of a 500 nm film (%) | 0.95 | 0.89 | 0.94 | 0.05 | 5.49 |
| Ideal solar efficiency of a 2 µm film (%) | 1.74 | 1.55 | 1.73 | 0.19 | 9.02 |
| Solar limit of a perfect absorber with the same gap (%) | 2.53 | 2.53 | 2.51 | 0.02 | 12.67 |
| Reflectance at 589 nm (%) | 9.95 | 10.03 | 9.94 | 0.08 | 11.31 |

The error bar of HSE06's gaps is the 0.0034 eV between its two meshes, and covers the mesh alone.

### Ordering F3-105 (P1)

#### Set-up

The cell has 40 atoms, and these vectors in Å, which fix the axes x, y and z and all fractional coordinates: a₁ = (8.9441, -0.0024, 0.0017); a₂ = (4.4643, 9.6824, 0.0043); a₃ = (4.4611, -0.3388, 16.4276). The ground state is that of r²SCAN+rVV10 in VASP, at 600 eV on a 2×2×1 mesh, with 358 valence electrons. A Hubbard U − J of 1.7 eV on the d shell of Mn is added, as calculated in VASP for this composition, chosen within the range tried to match HSE06's moment, and the structure is kept as it was relaxed, without a U and with the relaxation's own spins. The spins are parallel, as in the relaxation, which need not be the lowest order.

```
       N       E                     dE             d eps       ncg     rms          rms(c)
DAV:   1     0.527475377833E+04    0.52748E+04   -0.15405E+05  3840   0.172E+03
DAV:   2     0.268330830227E+03   -0.50064E+04   -0.48239E+04  5820   0.683E+02
DAV:   3    -0.845537449799E+03   -0.11139E+04   -0.10710E+04  6840   0.343E+02
DAV:   4    -0.968434104731E+03   -0.12290E+03   -0.12094E+03  6960   0.111E+02
DAV:   5    -0.977102010539E+03   -0.86679E+01   -0.85711E+01  6495   0.314E+01
DAV:   6    -0.978027710193E+03   -0.92570E+00   -0.91826E+00  6195   0.111E+01    0.396E+01
DAV:   7    -0.878124791031E+03    0.99903E+02   -0.85020E+01  6135   0.558E+01    0.219E+01
DAV:   8    -0.877550749265E+03    0.57404E+00   -0.66052E+00  7050   0.152E+01    0.179E+01
DAV:   9    -0.875711060757E+03    0.18397E+01   -0.83332E+00  6300   0.173E+01    0.110E+01
DAV:  10    -0.876164112882E+03   -0.45305E+00   -0.50191E+00  6240   0.732E+00    0.715E+00
DAV:  11    -0.876231336625E+03   -0.67224E-01   -0.57301E-01  6480   0.409E+00    0.522E+00
DAV:  12    -0.876109565259E+03    0.12177E+00   -0.47493E-01  6495   0.488E+00    0.182E+00
DAV:  13    -0.876099922606E+03    0.96427E-02   -0.15289E-01  6285   0.112E+00    0.683E-01
DAV:  14    -0.876100821904E+03   -0.89930E-03   -0.14155E-02  6930   0.841E-01    0.331E-01
DAV:  15    -0.876100427562E+03    0.39434E-03   -0.35790E-03  6255   0.523E-01    0.240E-01
DAV:  16    -0.876100111123E+03    0.31644E-03   -0.38382E-03  6375   0.229E-01    0.158E-01
DAV:  17    -0.876099749020E+03    0.36210E-03   -0.10328E-03  6210   0.280E-01    0.837E-02
DAV:  18    -0.876099528233E+03    0.22079E-03   -0.10789E-03  6495   0.158E-01    0.439E-02
DAV:  19    -0.876099417929E+03    0.11030E-03   -0.30261E-04  6000   0.148E-01    0.307E-02
DAV:  20    -0.876099332431E+03    0.85498E-04   -0.10448E-04  5370   0.718E-02    0.292E-02
DAV:  21    -0.876099313046E+03    0.19385E-04   -0.13337E-04  5565   0.578E-02    0.178E-02
DAV:  22    -0.876099312678E+03    0.36831E-06   -0.42491E-05  3960   0.388E-02
   1 F= -.87609931E+03 E0= -.87609931E+03  d E =-.262851E-35  mag=    10.0000
```

Its density was then held while many empty bands were found on other meshes. ε₂ is the sum of the squared dipoles of all the vertical transitions at each energy, broadened by Gaussians of 0.1 eV, since tetrahedra need too much memory in so large a cell. This treats electrons and holes as independent, so it has no excitons, no local fields and no transitions that need a phonon. These are the optical run's main settings.

```
ENCUT = 600
NBANDS = 574
ISMEAR = 0
SIGMA = 0.1
ISPIN = 2
LDAU = True
LDAUL = 2 -1 -1 -1 -1 -1
LDAUU = 1.7 0.0 0.0 0.0 0.0 0.0
METAGGA = R2SCAN
LUSE_VDW = True
BPARAM = 11.95
CPARAM = 0.0093
ICHARG = 11
LOPTICS = True
OMEGAMAX = 120
NEDOS = 12001
CSHIFT = 1e-06
```

#### Convergence

On the 2×1×1 mesh VASP's real part begins with the static tensor:

```
  frequency dependent      REAL DIELECTRIC FUNCTION (independent particle, no local field effects) density-density
     E(ev)        X           Y           Z
    0.000000    3.777915    3.666731    3.741824
```

On the 3×2×2 mesh VASP's real part begins with the static tensor:

```
  frequency dependent      REAL DIELECTRIC FUNCTION (independent particle, no local field effects) density-density
     E(ev)        X           Y           Z
    0.000000    3.763732    3.640125    3.748681
```

| Mesh | Distinct points | Bands | Complete to (eV) | Least direct gap (eV) | ε₁(0) along x | Along y | Along z | Mean |
| --- | --- | --- | --- | --- | --- | --- | --- | --- |
| 2×1×1 | 2 | 600 | 23.04 | 2.405 | 3.778 | 3.667 | 3.742 | 3.729 |
| 3×2×2 | 8 | 600 | 23.04 | 2.398 | 3.763 | 3.640 | 3.748 | 3.717 |

A run is complete up to its top band's lowest level, measured from the valence top. VASP rounds the number of bands up to suit its processors, so two meshes can have unlike numbers. The finer mesh is the one used from here on. As a check, the static limit was also summed directly from the dipoles at the mesh's points, as ε = 1 + (8π e²/V) Σ w r²/ΔE, where r² is the squared dipole as a mean over x, y and z, with e² = 14.400 eV Å, V = 1422.74 Å³ and w each point's weight with its spins. That gives 3.717, against 3.718 from VASP. Up to 21 eV, where both runs are complete, this sum is 3.661 on the coarser mesh and 3.649 on the finer. The table shows how this sum and the oscillator strengths build up with the transitions' energy.

| Up to (eV) | ε₁(0) so far | Electrons' worth of strength |
| --- | --- | --- |
| 3 | 1.009 | 0.08 |
| 4 | 1.078 | 0.96 |
| 5 | 1.307 | 6.07 |
| 6 | 1.761 | 20.18 |
| 7 | 2.065 | 33.32 |
| 8 | 2.355 | 50.19 |
| 9 | 2.629 | 70.58 |
| 10 | 2.838 | 89.93 |
| 12 | 3.122 | 125.29 |
| 14 | 3.334 | 162.22 |
| 16 | 3.513 | 203.39 |
| 18 | 3.588 | 225.56 |
| 20 | 3.632 | 241.78 |
| 22 | 3.663 | 255.70 |
| 24 | 3.687 | 268.69 |
| 26 | 3.699 | 276.55 |
| 28 | 3.705 | 280.58 |
| 30 | 3.708 | 283.43 |
| all | 3.717 | 298.23 |

A complete set of bands would give about the cell's 358 electrons, so 60 are missing, all in transitions above 23.04 eV. One electron's strength at the energy ΔE adds (4π e² ħ²/mV)/ΔE² = 0.97 eV²/ΔE² to the static permittivity. So the permittivity here is too low, by at most 60 × 0.97/23.04² = 0.11, and by less as far as those transitions lie higher.

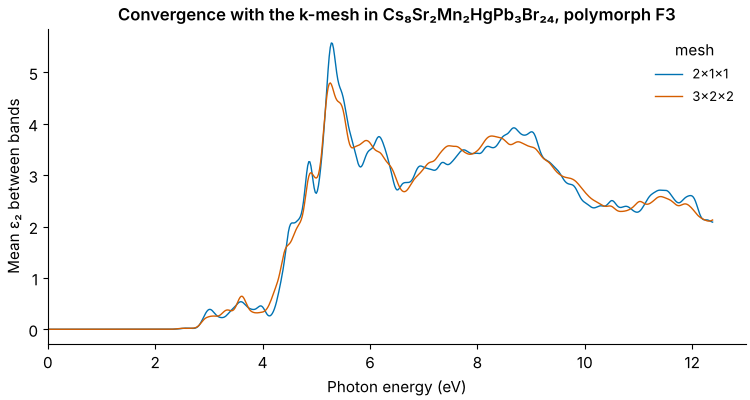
Ordering F3-105 (P1). The mean ε₂ of transitions between bands on each k-mesh, as calculated, with no shift and no further smoothing.

#### The gap

The band edges were sought on the finer mesh and in a further run at the held density, at Γ and at the points where the band edges lay without a U. These are VASP's levels in eV round the gap, where the edges and the least direct gap lie.

```
 spin component 1
 k-point     2 :       0.3333    0.0000    0.0000
  band No.  band energies     occupation
    183       0.3209      1.00000
    184       0.4953      1.00000
    185       3.0032      0.00000
    186       4.2120      0.00000
 spin component 2
 k-point     1 :       0.0000    0.0000    0.5000
  band No.  band energies     occupation
    173      -0.0839      1.00000
    174       0.0357      1.00000
    175       2.7884      0.00000
    176       3.7483      0.00000
 spin component 1
 k-point     1 :       0.0000    0.0000    0.5000
  band No.  band energies     occupation
    183       0.3661      1.00000
    184       0.4611      1.00000
    185       2.8590      0.00000
    186       3.7468      0.00000
```

So r²SCAN+rVV10+U has the valence top at (0.333, 0, 0), spin 1 and the conduction bottom at (0, 0, 0.5), spin 2, and its gap is 2.7884 − 0.4953 = 2.293 eV. The least direct gap is 2.398 eV, at (0, 0, 0.5), spin 1.

A semilocal functional tends to make gaps too narrow, so the levels were calculated again in the hybrid HSE06, with no U. A gap needs fewer k-points than a spectrum does. It was run at 500 eV on a 2×2×1 mesh, with the points where the band edges lay without a U added at no weight where the mesh lacks them. r²SCAN+U was run first with the same settings and no rVV10, to give the starting orbitals and a gap to compare with.

```
 spin component 1
 k-point     1 :       0.0000    0.0000    0.0000
  band No.  band energies     occupation
    183       0.3900      1.00000
    184       0.4755      1.00000
    185       2.8936      0.00000
    186       3.8035      0.00000
 k-point     2 :       0.5000    0.0000    0.0000
  band No.  band energies     occupation
    183       0.3175      1.00000
    184       0.5159      1.00000
    185       3.0695      0.00000
    186       4.4951      0.00000
 k-point     3 :       0.0000    0.5000    0.0000
  band No.  band energies     occupation
    183       0.3331      1.00000
    184       0.4815      1.00000
    185       2.9183      0.00000
    186       3.7059      0.00000
 k-point     4 :       0.5000    0.5000    0.0000
  band No.  band energies     occupation
    183       0.3544      1.00000
    184       0.5008      1.00000
    185       3.0643      0.00000
    186       4.5224      0.00000
 k-point     5 :       0.3333    0.0000    0.0000
  band No.  band energies     occupation
    183       0.3347      1.00000
    184       0.5079      1.00000
    185       3.0260      0.00000
    186       4.2543      0.00000
 k-point     6 :       0.0000    0.0000    0.5000
  band No.  band energies     occupation
    183       0.3794      1.00000
    184       0.4744      1.00000
    185       2.8859      0.00000
    186       3.7943      0.00000
 spin component 2
 k-point     1 :       0.0000    0.0000    0.0000
  band No.  band energies     occupation
    173      -0.0762      1.00000
    174       0.0387      1.00000
    175       2.8234      0.00000
    176       3.8025      0.00000
 k-point     2 :       0.5000    0.0000    0.0000
  band No.  band energies     occupation
    173      -0.0250      1.00000
    174       0.1150      1.00000
    175       3.0608      0.00000
    176       4.4830      0.00000
 k-point     3 :       0.0000    0.5000    0.0000
  band No.  band energies     occupation
    173      -0.0909      1.00000
    174       0.0609      1.00000
    175       2.8487      0.00000
    176       3.7064      0.00000
 k-point     4 :       0.5000    0.5000    0.0000
  band No.  band energies     occupation
    173       0.0019      1.00000
    174       0.0970      1.00000
    175       3.0552      0.00000
    176       4.5181      0.00000
 k-point     5 :       0.3333    0.0000    0.0000
  band No.  band energies     occupation
    173      -0.0343      1.00000
    174       0.0925      1.00000
    175       2.9992      0.00000
    176       4.2531      0.00000
 k-point     6 :       0.0000    0.0000    0.5000
  band No.  band energies     occupation
    173      -0.0715      1.00000
    174       0.0458      1.00000
    175       2.8158      0.00000
    176       3.7957      0.00000
```

Its gap is 2.8158 − 0.5159 = 2.300 eV, and its least direct gap among these few points 2.412 eV. The hybrid then took these settings and cycles.

```
ENCUT = 500
NBANDS = 210
ISPIN = 2
GGA = PE
LHFCALC = True
HFSCREEN = 0.20787
PRECFOCK = Fast
```

```
       N       E                     dE             d eps       ncg     rms          rms(c)
DAV:   1    -0.195140709956E+03   -0.19514E+03   -0.11738E+01  7965   0.250E+01    0.323E+01
DAV:   2    -0.195110367583E+03    0.30342E-01   -0.54634E-01  8805   0.359E+00    0.287E+01
DAV:   3    -0.195039601756E+03    0.70766E-01   -0.11233E-01  8340   0.205E+00    0.230E+01
DAV:   4    -0.195015145379E+03    0.24456E-01   -0.41688E-02  7845   0.122E+00    0.182E+01
DAV:   5    -0.195006832249E+03    0.83131E-02   -0.13799E-02  5595   0.688E-01    0.141E+01
DAV:   6    -0.195004043076E+03    0.27892E-02   -0.67766E-03  5550   0.462E-01    0.110E+01
DAV:   7    -0.195003035045E+03    0.10080E-02   -0.21678E-03  4140   0.332E-01    0.849E+00
DAV:   8    -0.195002711500E+03    0.32355E-03   -0.14488E-03  3960   0.287E-01
   1 F= -.19500271E+03 E0= -.19500271E+03  d E =-.222145E-99  mag=    10.0000
```

These are its levels at every point that was run.

```
 spin component 1
 k-point     1 :       0.0000    0.0000    0.0000
  band No.  band energies     occupation
    183      -0.0949      1.00000
    184      -0.0061      1.00000
    185       3.2165      0.00000
    186       3.9476      0.00000
 k-point     2 :       0.5000    0.0000    0.0000
  band No.  band energies     occupation
    183      -0.1787      1.00000
    184       0.0314      1.00000
    185       3.4207      0.00000
    186       4.6341      0.00000
 k-point     3 :       0.0000    0.5000    0.0000
  band No.  band energies     occupation
    183      -0.1487      1.00000
    184      -0.0095      1.00000
    185       3.2509      0.00000
    186       3.8404      0.00000
 k-point     4 :       0.5000    0.5000    0.0000
  band No.  band energies     occupation
    183      -0.1338      1.00000
    184       0.0133      1.00000
    185       3.4143      0.00000
    186       4.6728      0.00000
 k-point     5 :       0.3333    0.0000    0.0000
  band No.  band energies     occupation
    183      -0.1605      1.00000
    184       0.0249      1.00000
    185       3.3699      0.00000
    186       4.4122      0.00000
 k-point     6 :       0.0000    0.0000    0.5000
  band No.  band energies     occupation
    183      -0.1116      1.00000
    184      -0.0095      1.00000
    185       3.2064      0.00000
    186       3.9369      0.00000
 spin component 2
 k-point     1 :       0.0000    0.0000    0.0000
  band No.  band energies     occupation
    173      -0.4550      1.00000
    174      -0.3008      1.00000
    175       3.1379      0.00000
    176       3.9463      0.00000
 k-point     2 :       0.5000    0.0000    0.0000
  band No.  band energies     occupation
    173      -0.3623      1.00000
    174      -0.2096      1.00000
    175       3.4090      0.00000
    176       4.6236      0.00000
 k-point     3 :       0.0000    0.5000    0.0000
  band No.  band energies     occupation
    173      -0.4352      1.00000
    174      -0.2781      1.00000
    175       3.1721      0.00000
    176       3.8406      0.00000
 k-point     4 :       0.5000    0.5000    0.0000
  band No.  band energies     occupation
    173      -0.3370      1.00000
    174      -0.2241      1.00000
    175       3.4016      0.00000
    176       4.6679      0.00000
 k-point     5 :       0.3333    0.0000    0.0000
  band No.  band energies     occupation
    173      -0.3720      1.00000
    174      -0.2386      1.00000
    175       3.3382      0.00000
    176       4.4108      0.00000
 k-point     6 :       0.0000    0.0000    0.5000
  band No.  band energies     occupation
    173      -0.4265      1.00000
    174      -0.2955      1.00000
    175       3.1283      0.00000
    176       3.9380      0.00000
```

The valence top lies at (0.5, 0, 0) in spin 1 and the conduction bottom at (0, 0, 0.5) in spin 2, so the gap is 3.1283 − 0.0314 = 3.097 eV. Among these points the least direct gap is 3.216 eV, at (0, 0, 0.5). At the same settings the hybrid thus changes the gap by +0.797 eV. Those settings, with no rVV10, a lower cutoff and fewer points, take the gap from r²SCAN+rVV10+U's 2.293 to 2.300 eV, which no error bar here covers. Against the gap of the spectrum's own bands, HSE06's lies 3.0969 − 2.2931 = 0.8038 eV higher. Moving all their empty levels up by that puts their least direct gap at 2.398 + 0.804 = 3.20 eV.

These are the gaps within each spin, from the levels of those two runs.

| Spin | r²SCAN+U (eV) | HSE06 (eV) | Change |
| --- | --- | --- | --- |
| 1 | 2.370 | 3.175 | +0.805 |
| 2 | 2.701 | 3.338 | +0.637 |

For an error bar both were run again on a 2×1×1 mesh. First r²SCAN+U, then HSE06:

```
 spin component 1
 k-point     2 :       0.5000    0.0000    0.0000
  band No.  band energies     occupation
    183       0.3197      1.00000
    184       0.5183      1.00000
    185       3.0709      0.00000
    186       4.4950      0.00000
 spin component 2
 k-point     4 :       0.0000    0.0000    0.5000
  band No.  band energies     occupation
    173      -0.0697      1.00000
    174       0.0474      1.00000
    175       2.8173      0.00000
    176       3.7965      0.00000
```

```
 spin component 1
 k-point     2 :       0.5000    0.0000    0.0000
  band No.  band energies     occupation
    183      -0.1766      1.00000
    184       0.0325      1.00000
    185       3.4247      0.00000
    186       4.6345      0.00000
 spin component 2
 k-point     4 :       0.0000    0.0000    0.5000
  band No.  band energies     occupation
    173      -0.4298      1.00000
    174      -0.3003      1.00000
    175       3.1326      0.00000
    176       3.9383      0.00000
```

Here the gaps are 2.8173 − 0.5183 = 2.299 eV and 3.1326 − 0.0325 = 3.100 eV, so the hybrid's change is +0.801 eV. HSE06's gaps on the two meshes differ by |3.0969 − 3.1001| = 0.0032 eV.

Heavy atoms' orbitals make up part of the band edges, so r²SCAN+U was also run with spinors and spin–orbit coupling, self-consistently on a 2×2×1 mesh with the points where the band edges lay without a U added, and with the spins along z. Without the coupling it gave edges that are already printed above. These are the edges with it, where each level holds one electron.

```
 k-point     2 :       0.5000    0.0000    0.0000
  band No.  band energies     occupation
    355       0.1660      1.00000
    356       0.2397      1.00000
    357       0.3274      1.00000
    358       0.5251      1.00000
    359       3.0537      0.00000
    360       3.0615      0.00000
    361       3.7847      0.00000
    362       3.7877      0.00000
 k-point     6 :       0.0000    0.0000    0.5000
  band No.  band energies     occupation
    355       0.0900      1.00000
    356       0.2404      1.00000
    357       0.3915      1.00000
    358       0.4840      1.00000
    359       2.8080      0.00000
    360       2.8769      0.00000
    361       3.3758      0.00000
    362       3.3779      0.00000
```

The gap goes from 2.8158 − 0.5159 = 2.300 eV to 2.8080 − 0.5251 = 2.283 eV, a change of -0.017 eV. Added to HSE06's gap, that gives 3.08 eV. The spectrum below leaves the coupling out.

#### Which transitions are allowed

A transition's oscillator strength along an axis is f = ΔE |r|² / (ħ²/2m), with r the dipole between its two states, read from VASP's file WAVEDER. It is added up over degenerate levels, for one spin. ħ²/2m is 3.810 eV Å². Here and below, physical constants are CODATA's. V1 is the highest filled band and C1 the lowest empty one. Here a transition counts as allowed if f reaches 0.05 along some axis, as forbidden if it stays under 0.001, and as weak in between. These are the lowest at the points of the further run, among those from at most the 11 highest filled bands to at most the 7 lowest empty ones, with r²SCAN+rVV10+U's own energies.

At (0, 0, 0.5):

| ΔE (eV) | Spin | From | To | r² along x, y, z (Å²) | f along x | f along y | f along z | Kind |
| --- | --- | --- | --- | --- | --- | --- | --- | --- |
| 2.398 | 1 | V1 (Br p 60% and Mn d 37%) | C1 (Br p 44% and Hg s 41%) | 0.0000, 0.0031, 0.0006 | 0.0000 | 0.0019 | 0.0004 | weak |
| 2.493 | 1 | V2 (Br p 61% and Mn d 36%) | C1 (Br p 44% and Hg s 41%) | 0.0000, 0.0015, 0.0010 | 0.0000 | 0.0010 | 0.0006 | weak |
| 2.652 | 1 | V3 (Br p 60% and Mn d 37%) | C1 (Br p 44% and Hg s 41%) | 0.0373, 0.0018, 0.0023 | 0.0260 | 0.0013 | 0.0016 | weak |
| 2.753 | 2 | V1 (Br p 77% and Pb s 21%) | C1 (Br p 42% and Hg s 41%) | 0.0155, 0.0013, 0.0000 | 0.0112 | 0.0009 | 0.0000 | weak |
| 2.829 | 1 | V4 (Br p 77% and Pb s 19%) | C1 (Br p 44% and Hg s 41%) | 0.0050, 0.0003, 0.0005 | 0.0037 | 0.0002 | 0.0003 | weak |
| 2.872 | 2 | V2 (Br p 85% and Pb s 12%) | C1 (Br p 42% and Hg s 41%) | 0.0016, 0.0279, 0.1944 | 0.0012 | 0.0211 | 0.1466 | allowed |
| 2.877 | 1 | V5 (Br p 68% and Mn d 27%) | C1 (Br p 44% and Hg s 41%) | 0.0160, 0.0001, 0.0064 | 0.0121 | 0.0001 | 0.0048 | weak |
| 2.896 | 2 | V3 (Br p 89%) | C1 (Br p 42% and Hg s 41%) | 0.0003, 0.1805, 0.0930 | 0.0003 | 0.1372 | 0.0707 | allowed |
| 2.947 | 1 | V6 (Br p 83% and Pb s 11%) | C1 (Br p 44% and Hg s 41%) | 0.0018, 0.0467, 0.2054 | 0.0014 | 0.0361 | 0.1589 | allowed |
| 2.951 | 2 | V4 (Br p 94%) | C1 (Br p 42% and Hg s 41%) | 0.0010, 0.1120, 0.0029 | 0.0008 | 0.0868 | 0.0023 | allowed |
| 2.967 | 1 | V7 (Br p 88%) | C1 (Br p 44% and Hg s 41%) | 0.0006, 0.2193, 0.1029 | 0.0005 | 0.1708 | 0.0801 | allowed |
| 2.986 | 2 | V5 (Br p 77% and Pb s 18%) | C1 (Br p 42% and Hg s 41%) | 0.0089, 0.0292, 0.0137 | 0.0070 | 0.0229 | 0.0108 | weak |

At (0.333, 0, 0):

| ΔE (eV) | Spin | From | To | r² along x, y, z (Å²) | f along x | f along y | f along z | Kind |
| --- | --- | --- | --- | --- | --- | --- | --- | --- |
| 2.508 | 1 | V1 (Br p 60% and Mn d 38%) | C1 (Br p 46% and Hg s 42%) | 0.0377, 0.0030, 0.0009 | 0.0248 | 0.0020 | 0.0006 | weak |
| 2.682 | 1 | V2 (Br p 60% and Mn d 37%) | C1 (Br p 46% and Hg s 42%) | 0.0018, 0.0021, 0.0020 | 0.0012 | 0.0015 | 0.0014 | weak |
| 2.780 | 1 | V3 (Br p 64% and Mn d 33%) | C1 (Br p 46% and Hg s 42%) | 0.0007, 0.0013, 0.0000 | 0.0005 | 0.0009 | 0.0000 | forbidden |
| 2.893 | 2 | V1 (Br p 77% and Pb s 20%) | C1 (Br p 45% and Hg s 42%) | 0.0435, 0.0049, 0.0059 | 0.0330 | 0.0037 | 0.0045 | weak |
| 2.924 | 1 | V4 (Br p 76% and Pb s 20%) | C1 (Br p 46% and Hg s 42%) | 0.0338, 0.0076, 0.0055 | 0.0260 | 0.0058 | 0.0042 | weak |
| 3.021 | 2 | V2 (Br p 76% and Pb s 21%) | C1 (Br p 45% and Hg s 42%) | 0.0115, 0.0019, 0.0355 | 0.0091 | 0.0015 | 0.0281 | weak |
| 3.039 | 1 | V5 (Br p 73% and Mn d 13%) | C1 (Br p 46% and Hg s 42%) | 0.0171, 0.0108, 0.0193 | 0.0137 | 0.0086 | 0.0154 | weak |
| 3.061 | 1 | V6 (Br p 76% and Pb s 12%) | C1 (Br p 46% and Hg s 42%) | 0.0088, 0.0225, 0.0187 | 0.0071 | 0.0181 | 0.0150 | weak |
| 3.076 | 2 | V3 (Br p 94%) | C1 (Br p 45% and Hg s 42%) | 0.0244, 0.0238, 0.0009 | 0.0197 | 0.0192 | 0.0007 | weak |
| 3.121 | 2 | V4 (Br p 77% and Pb s 20%) | C1 (Br p 45% and Hg s 42%) | 0.0183, 0.0007, 0.0065 | 0.0150 | 0.0006 | 0.0053 | weak |
| 3.122 | 1 | V7 (Br p 87%) | C1 (Br p 46% and Hg s 42%) | 0.0058, 0.0114, 0.0018 | 0.0048 | 0.0094 | 0.0015 | weak |
| 3.125 | 2 | V5 (Br p 85%) | C1 (Br p 45% and Hg s 42%) | 0.0495, 0.0269, 0.0046 | 0.0406 | 0.0221 | 0.0038 | weak |

At Γ:

| ΔE (eV) | Spin | From | To | r² along x, y, z (Å²) | f along x | f along y | f along z | Kind |
| --- | --- | --- | --- | --- | --- | --- | --- | --- |
| 2.405 | 1 | V1 (Br p 60% and Mn d 37%) | C1 (Br p 44% and Hg s 41%) | 0.0002, 0.0026, 0.0018 | 0.0001 | 0.0017 | 0.0011 | weak |
| 2.490 | 1 | V2 (Br p 62% and Mn d 36%) | C1 (Br p 44% and Hg s 41%) | 0.0000, 0.0021, 0.0053 | 0.0000 | 0.0014 | 0.0034 | weak |
| 2.651 | 1 | V3 (Br p 61% and Mn d 35%) | C1 (Br p 44% and Hg s 41%) | 0.0321, 0.0018, 0.0037 | 0.0223 | 0.0013 | 0.0026 | weak |
| 2.768 | 2 | V1 (Br p 77% and Pb s 21%) | C1 (Br p 42% and Hg s 41%) | 0.0004, 0.0005, 0.0000 | 0.0003 | 0.0004 | 0.0000 | forbidden |
| 2.855 | 1 | V4 (Br p 73%, Pb s 14% and Mn d 10%) | C1 (Br p 44% and Hg s 41%) | 0.0134, 0.0000, 0.0057 | 0.0100 | 0.0000 | 0.0043 | weak |
| 2.885 | 1 | V5 (Br p 70% and Mn d 20%) | C1 (Br p 44% and Hg s 41%) | 0.0036, 0.0000, 0.0042 | 0.0027 | 0.0000 | 0.0032 | weak |
| 2.887 | 2 | V2 (Br p 92%) | C1 (Br p 42% and Hg s 41%) | 0.0008, 0.1404, 0.0104 | 0.0006 | 0.1064 | 0.0079 | allowed |
| 2.932 | 2 | V3 (Br p 81% and Pb s 14%) | C1 (Br p 42% and Hg s 41%) | 0.0000, 0.0329, 0.0162 | 0.0000 | 0.0253 | 0.0125 | weak |
| 2.959 | 1 | V6 (Br p 89%) | C1 (Br p 44% and Hg s 41%) | 0.0002, 0.1955, 0.0092 | 0.0001 | 0.1518 | 0.0071 | allowed |
| 2.959 | 2 | V4 (Br p 92%) | C1 (Br p 42% and Hg s 41%) | 0.0029, 0.1347, 0.0062 | 0.0023 | 0.1046 | 0.0048 | allowed |
| 3.004 | 1 | V7 (Br p 82%) | C1 (Br p 44% and Hg s 41%) | 0.0038, 0.0342, 0.0112 | 0.0030 | 0.0270 | 0.0089 | weak |
| 3.009 | 2 | V5 (Br p 86% and Pb s 10%) | C1 (Br p 42% and Hg s 41%) | 0.0710, 0.0246, 0.0204 | 0.0561 | 0.0194 | 0.0161 | allowed |

The lowest transition, at (0, 0, 0.5), goes from Br p 60% and Mn d 37% to Br p 44% and Hg s 41%. It is weak, with f = 0.002 along y. The lowest allowed one at the points listed lies 0.474 eV higher, at (0, 0, 0.5).

#### The spectrum

These are rows of VASP's imaginary part, every 0.1 eV and then every 0.5, on the 3×2×2 mesh, from just under the gap, before any shift.

```
  frequency dependent IMAGINARY DIELECTRIC FUNCTION (independent particle, no local field effects) density-density
     E(ev)      X         Y         Z
    2.100000    0.000000    0.000000    0.000000
    2.200000    0.000021    0.000059    0.000009
    2.300000    0.001029    0.001816    0.000253
    2.400000    0.012920    0.009759    0.001440
    2.500000    0.038096    0.016619    0.002650
    2.600000    0.039476    0.014523    0.003734
    2.700000    0.033886    0.016328    0.013856
    2.800000    0.043876    0.066160    0.073191
    2.900000    0.145059    0.205490    0.183505
    3.000000    0.294359    0.260269    0.175769
    3.100000    0.423315    0.232172    0.131141
    3.200000    0.311996    0.301841    0.194162
    3.300000    0.240211    0.515179    0.316990
    3.400000    0.289831    0.476677    0.320866
    3.500000    0.613072    0.426080    0.281690
    3.600000    0.986549    0.632805    0.307057
    3.700000    0.826100    0.410903    0.258276
    3.800000    0.531515    0.244896    0.247594
    3.900000    0.364186    0.295154    0.292691
    4.000000    0.314046    0.362360    0.335275
    4.100000    0.402230    0.390358    0.514057
    4.200000    0.560468    0.790617    0.711065
    4.300000    0.970469    1.123103    0.930017
    4.400000    1.841043    1.176804    1.444744
    4.500000    2.325785    0.986485    1.679013
    4.600000    2.599909    1.384576    1.693086
    4.700000    2.764646    1.610212    1.864111
    4.800000    3.866204    1.890447    1.963476
    4.900000    4.613006    2.408689    2.186888
    5.000000    3.726669    2.518735    2.579964
    5.100000    3.216478    3.547912    3.594557
    5.200000    4.039080    4.396435    5.246380
    5.300000    3.959294    4.034948    6.131453
    5.400000    3.562785    3.741688    6.006777
    5.500000    3.857606    3.616486    5.327482
    5.600000    3.570345    3.137102    4.351207
    5.700000    3.624489    2.800337    4.218669
    5.800000    3.798402    2.877155    4.074562
    5.900000    3.916269    3.162495    3.904207
    6.000000    3.872314    3.230149    3.774964
    6.100000    3.344993    3.432641    3.665510
    6.200000    2.952214    3.668354    3.652015
    6.300000    2.956467    3.458204    3.403384
    6.400000    2.962035    3.184471    3.316935
    6.500000    2.920464    2.886178    2.879783
    6.600000    2.873901    2.586963    2.616092
    6.700000    2.802081    2.630188    2.739274
    6.800000    2.726609    2.969010    2.966976
    6.900000    2.812957    3.091500    3.111930
    7.000000    3.000527    3.216318    3.138868
    7.100000    3.202080    3.391462    3.145096
    7.200000    3.324981    3.361319    3.189771
    7.300000    3.483019    3.477128    3.285638
    7.400000    3.686103    3.541119    3.387174
    7.500000    3.808032    3.489128    3.423854
    7.600000    3.852724    3.397450    3.433624
    7.700000    3.735451    3.360121    3.399179
    7.800000    3.537709    3.359691    3.375848
    7.900000    3.446235    3.409633    3.394718
    8.000000    3.362380    3.539095    3.527270
    8.100000    3.421295    3.747082    3.651849
    8.200000    3.586807    3.859668    3.756005
    8.300000    3.679122    3.776989    3.835811
    8.400000    3.560171    3.747556    3.894036
    8.500000    3.419970    3.779592    3.830255
    8.600000    3.404565    3.725398    3.698584
    8.700000    3.482055    3.709044    3.695937
    8.800000    3.499911    3.719905    3.695729
    8.900000    3.479170    3.684328    3.610823
    9.000000    3.450211    3.567692    3.631932
    9.100000    3.368623    3.546477    3.560987
    9.200000    3.210686    3.431434    3.455520
    9.300000    3.144077    3.342915    3.337569
    9.400000    2.984078    3.304542    3.210639
    9.500000    2.821087    3.217334    3.073571
    9.600000    2.755610    3.205508    2.950064
    9.700000    2.754804    3.136022    2.946834
    9.800000    2.704570    3.076639    2.941391
    9.900000    2.591282    2.976260    2.839559
   10.000000    2.427019    2.843239    2.749702
   10.100000    2.333796    2.760155    2.594976
   10.200000    2.294043    2.687106    2.492598
   10.300000    2.228689    2.605424    2.452376
   10.400000    2.142905    2.619699    2.416925
   10.500000    2.101157    2.651437    2.417399
   10.600000    2.094819    2.467276    2.379972
   10.700000    2.094692    2.386678    2.405472
   10.800000    2.102141    2.402545    2.446439
   10.900000    2.167098    2.467119    2.496866
   11.000000    2.192020    2.691725    2.547237
   11.100000    2.157900    2.663042    2.543590
   11.200000    2.210561    2.624220    2.505519
   11.300000    2.355005    2.676685    2.538042
   11.400000    2.531975    2.668176    2.545990
   11.500000    2.615425    2.519602    2.540126
   11.600000    2.620697    2.417302    2.491359
   11.700000    2.546649    2.312780    2.410471
   11.800000    2.604581    2.271784    2.386386
   11.900000    2.663193    2.255169    2.382290
   12.000000    2.599839    2.156852    2.294853
   12.100000    2.486670    2.056566    2.123379
   12.200000    2.412871    2.031537    1.992078
   12.300000    2.485231    1.946381    1.891030
   12.500000    2.856994    1.838761    1.903516
   13.000000    2.594094    1.706397    1.829709
   13.500000    2.417884    2.052630    1.895936
   14.000000    2.130827    2.420905    2.357269
   14.500000    1.875032    2.472820    2.488732
   15.000000    1.754219    2.412942    2.467166
   15.500000    1.855626    2.237623    2.070751
   16.000000    1.390299    1.477565    1.421711
   16.500000    1.081174    1.003437    1.045000
   17.000000    1.050722    0.904828    0.935934
   17.500000    0.894730    0.870951    0.889904
   18.000000    0.829359    0.775960    0.756546
   18.500000    0.848800    0.725586    0.669295
   19.000000    0.682956    0.626846    0.573897
   19.500000    0.563164    0.570327    0.564602
   20.000000    0.477569    0.508410    0.485329
   20.500000    0.605726    0.613215    0.592890
   21.000000    0.643220    0.621753    0.628160
   21.500000    0.397500    0.407295    0.384025
   22.000000    0.489162    0.703846    0.624254
   22.500000    0.471932    0.426086    0.428816
   23.000000    0.360978    0.348263    0.325759
```

Every transition under 30 eV was moved up by the 0.804 eV that brings the gap to HSE06's, with its dipole kept, and ε₁ was found again. That takes the mean static permittivity from 3.72 to 3.46, with principal values from 3.38 to 3.50.

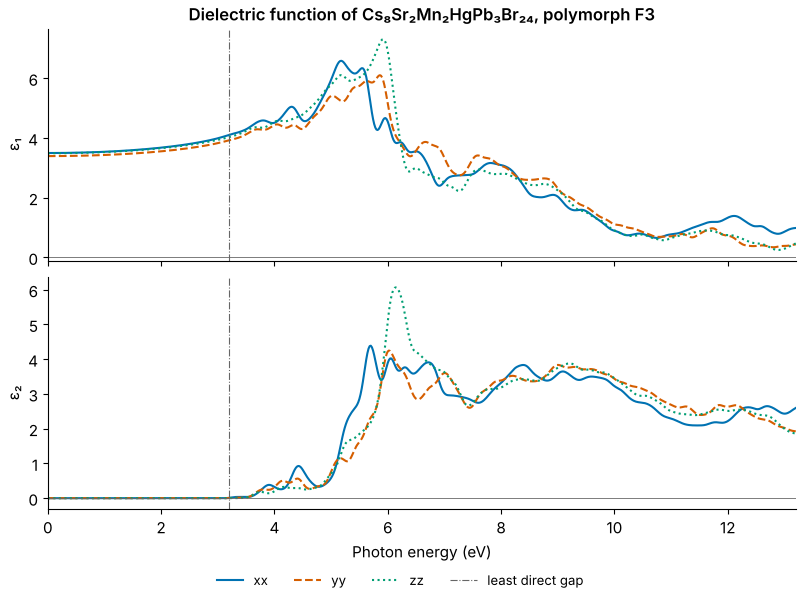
Ordering F3-105 (P1). The real (top) and imaginary (bottom) diagonal parts of the dielectric tensor from independent transitions in r²SCAN+rVV10+U, moved up by 0.80 eV to HSE06's gap, smoothed by 0.05 eV.

The table gives the tensor that results, in the axes above, each value as a mean over 0.02 eV. The complex index is n + ik = √ε, the absorption coefficient is α = 4πk/λ, and the reflectance face on is |(√ε − 1)/(√ε + 1)|². In the table n, k and α are those of the mean of the tensor's diagonal, and R is the mean over its three principal polarisations.

| Energy (eV) | ε₁ xx | ε₁ yy | ε₁ zz | ε₁ xy | ε₁ xz | ε₁ yz | ε₂ xx | ε₂ yy | ε₂ zz | ε₂ xy | ε₂ xz | ε₂ yz | n | k | α (1/µm) | R (%) |
| --- | --- | --- | --- | --- | --- | --- | --- | --- | --- | --- | --- | --- | --- | --- | --- | --- |
| 0.0 | 3.50 | 3.39 | 3.49 | 0.00 | 0.00 | 0.03 | 0.00 | 0.00 | 0.00 | 0.00 | 0.00 | 0.00 | 1.860 | 0.000 | 0.00 | 9.0 |
| 0.5 | 3.51 | 3.40 | 3.50 | 0.00 | 0.00 | 0.03 | 0.00 | 0.00 | 0.00 | 0.00 | 0.00 | 0.00 | 1.863 | 0.000 | 0.00 | 9.1 |
| 1.0 | 3.54 | 3.43 | 3.53 | 0.00 | 0.00 | 0.04 | 0.00 | 0.00 | 0.00 | 0.00 | 0.00 | 0.00 | 1.871 | 0.000 | 0.00 | 9.2 |
| 1.5 | 3.59 | 3.48 | 3.58 | 0.00 | 0.00 | 0.04 | 0.00 | 0.00 | 0.00 | 0.00 | 0.00 | 0.00 | 1.884 | 0.000 | 0.00 | 9.4 |
| 2.0 | 3.68 | 3.55 | 3.66 | 0.00 | 0.00 | 0.04 | 0.00 | 0.00 | 0.00 | 0.00 | 0.00 | 0.00 | 1.905 | 0.000 | 0.00 | 9.7 |
| 2.3 | 3.74 | 3.61 | 3.72 | 0.00 | 0.00 | 0.04 | 0.00 | 0.00 | 0.00 | 0.00 | 0.00 | 0.00 | 1.922 | 0.000 | 0.00 | 10.0 |
| 2.4 | 3.77 | 3.64 | 3.74 | 0.00 | -0.01 | 0.04 | 0.00 | 0.00 | 0.00 | 0.00 | 0.00 | 0.00 | 1.928 | 0.000 | 0.00 | 10.0 |
| 2.5 | 3.80 | 3.66 | 3.77 | 0.00 | -0.01 | 0.04 | 0.00 | 0.00 | 0.00 | 0.00 | 0.00 | 0.00 | 1.935 | 0.000 | 0.00 | 10.1 |
| 2.6 | 3.83 | 3.69 | 3.80 | 0.00 | -0.01 | 0.04 | 0.00 | 0.00 | 0.00 | 0.00 | 0.00 | 0.00 | 1.943 | 0.000 | 0.00 | 10.3 |
| 2.7 | 3.86 | 3.72 | 3.83 | 0.00 | -0.01 | 0.05 | 0.00 | 0.00 | 0.00 | 0.00 | 0.00 | 0.00 | 1.951 | 0.000 | 0.00 | 10.4 |
| 2.8 | 3.90 | 3.75 | 3.86 | 0.00 | -0.01 | 0.05 | 0.00 | 0.00 | 0.00 | 0.00 | 0.00 | 0.00 | 1.959 | 0.000 | 0.00 | 10.5 |
| 2.9 | 3.94 | 3.79 | 3.90 | 0.00 | -0.01 | 0.05 | 0.00 | 0.00 | 0.00 | 0.00 | 0.00 | 0.00 | 1.969 | 0.000 | 0.00 | 10.6 |
| 3.0 | 3.99 | 3.83 | 3.94 | 0.00 | -0.01 | 0.05 | 0.00 | 0.00 | 0.00 | 0.00 | 0.00 | 0.00 | 1.979 | 0.000 | 0.00 | 10.8 |
| 3.1 | 4.04 | 3.87 | 3.98 | 0.00 | -0.01 | 0.05 | 0.00 | 0.00 | 0.00 | 0.00 | 0.00 | 0.00 | 1.992 | 0.000 | 0.00 | 11.0 |
| 3.2 | 4.11 | 3.92 | 4.03 | 0.00 | -0.01 | 0.05 | 0.00 | 0.00 | 0.00 | 0.00 | 0.00 | 0.00 | 2.005 | 0.000 | 0.00 | 11.2 |
| 3.3 | 4.16 | 3.97 | 4.08 | -0.01 | -0.01 | 0.06 | 0.04 | 0.02 | 0.00 | 0.01 | 0.00 | 0.00 | 2.018 | 0.005 | 0.15 | 11.4 |
| 3.4 | 4.21 | 4.03 | 4.15 | -0.01 | -0.01 | 0.06 | 0.04 | 0.01 | 0.00 | 0.01 | -0.01 | 0.00 | 2.032 | 0.004 | 0.15 | 11.6 |
| 3.5 | 4.29 | 4.12 | 4.23 | -0.02 | -0.01 | 0.07 | 0.03 | 0.02 | 0.01 | 0.01 | -0.01 | 0.00 | 2.053 | 0.005 | 0.18 | 11.9 |
| 3.6 | 4.41 | 4.24 | 4.34 | -0.02 | 0.00 | 0.08 | 0.04 | 0.06 | 0.07 | 0.00 | 0.00 | 0.02 | 2.081 | 0.014 | 0.51 | 12.3 |
| 3.7 | 4.54 | 4.31 | 4.37 | -0.01 | -0.01 | 0.06 | 0.14 | 0.20 | 0.19 | 0.00 | 0.00 | 0.04 | 2.099 | 0.042 | 1.58 | 12.6 |
| 3.8 | 4.61 | 4.26 | 4.33 | -0.01 | -0.02 | 0.02 | 0.29 | 0.26 | 0.18 | 0.01 | 0.00 | 0.04 | 2.098 | 0.058 | 2.24 | 12.6 |
| 3.9 | 4.53 | 4.31 | 4.42 | -0.03 | -0.01 | 0.02 | 0.41 | 0.23 | 0.13 | 0.00 | -0.01 | 0.00 | 2.103 | 0.061 | 2.41 | 12.7 |
| 4.0 | 4.49 | 4.46 | 4.56 | -0.02 | -0.01 | 0.01 | 0.32 | 0.30 | 0.19 | -0.01 | -0.02 | -0.03 | 2.122 | 0.063 | 2.57 | 13.0 |
| 4.1 | 4.64 | 4.45 | 4.59 | -0.01 | 0.01 | 0.03 | 0.24 | 0.51 | 0.32 | -0.01 | -0.02 | -0.11 | 2.136 | 0.083 | 3.47 | 13.2 |
| 4.2 | 4.88 | 4.31 | 4.55 | -0.01 | 0.00 | 0.16 | 0.28 | 0.48 | 0.32 | 0.00 | -0.01 | -0.14 | 2.141 | 0.085 | 3.62 | 13.3 |
| 4.3 | 5.11 | 4.44 | 4.62 | -0.02 | 0.03 | 0.28 | 0.60 | 0.42 | 0.28 | 0.02 | -0.02 | -0.05 | 2.175 | 0.100 | 4.35 | 13.8 |
| 4.4 | 4.87 | 4.40 | 4.70 | -0.07 | 0.03 | 0.27 | 0.98 | 0.62 | 0.30 | 0.01 | 0.05 | 0.12 | 2.163 | 0.147 | 6.57 | 13.7 |
| 4.5 | 4.53 | 4.25 | 4.77 | -0.08 | -0.05 | 0.15 | 0.83 | 0.42 | 0.26 | -0.07 | 0.05 | 0.14 | 2.129 | 0.118 | 5.38 | 13.2 |
| 4.6 | 4.60 | 4.49 | 4.96 | 0.00 | -0.05 | 0.16 | 0.54 | 0.25 | 0.25 | -0.10 | -0.03 | 0.12 | 2.165 | 0.080 | 3.71 | 13.6 |
| 4.7 | 4.82 | 4.74 | 5.13 | 0.04 | 0.00 | 0.17 | 0.37 | 0.30 | 0.29 | -0.06 | -0.03 | 0.17 | 2.214 | 0.072 | 3.44 | 14.3 |
| 4.8 | 5.17 | 4.87 | 5.34 | 0.05 | 0.01 | 0.14 | 0.31 | 0.36 | 0.33 | -0.03 | -0.02 | 0.19 | 2.266 | 0.074 | 3.59 | 15.1 |
| 4.9 | 5.53 | 5.17 | 5.61 | 0.04 | 0.03 | 0.18 | 0.40 | 0.38 | 0.50 | 0.02 | 0.00 | 0.27 | 2.334 | 0.092 | 4.55 | 16.1 |
| 5.0 | 5.93 | 5.46 | 5.77 | -0.02 | 0.05 | 0.06 | 0.55 | 0.77 | 0.71 | 0.03 | 0.05 | 0.45 | 2.396 | 0.142 | 7.17 | 17.1 |
| 5.1 | 6.46 | 5.35 | 6.02 | -0.05 | 0.02 | -0.20 | 0.95 | 1.11 | 0.91 | -0.04 | 0.18 | 0.43 | 2.446 | 0.203 | 10.47 | 17.9 |
| 5.2 | 6.64 | 5.18 | 6.15 | 0.02 | -0.32 | -0.38 | 1.82 | 1.17 | 1.42 | -0.12 | 0.14 | 0.36 | 2.465 | 0.298 | 15.73 | 18.4 |
| 5.3 | 6.31 | 5.39 | 5.90 | 0.14 | -0.18 | -0.62 | 2.31 | 0.99 | 1.68 | -0.02 | -0.26 | 0.09 | 2.446 | 0.340 | 18.24 | 18.4 |
| 5.4 | 6.13 | 5.74 | 5.93 | 0.07 | 0.01 | -0.53 | 2.57 | 1.36 | 1.69 | 0.08 | -0.12 | -0.34 | 2.465 | 0.380 | 20.81 | 18.9 |
| 5.5 | 6.26 | 5.69 | 6.02 | 0.00 | -0.04 | -0.21 | 2.75 | 1.62 | 1.86 | 0.09 | -0.13 | -0.49 | 2.483 | 0.418 | 23.31 | 19.3 |
| 5.6 | 6.41 | 5.97 | 6.16 | -0.06 | 0.03 | -0.08 | 3.81 | 1.90 | 1.97 | 0.06 | -0.17 | -0.60 | 2.537 | 0.505 | 28.66 | 20.7 |
| 5.7 | 5.02 | 5.82 | 6.43 | -0.10 | 0.12 | 0.37 | 4.60 | 2.38 | 2.16 | 0.01 | -0.15 | -0.60 | 2.476 | 0.615 | 35.52 | 21.1 |
| 5.8 | 4.10 | 5.98 | 6.90 | -0.05 | 0.14 | 0.50 | 3.78 | 2.50 | 2.56 | -0.10 | -0.05 | -0.32 | 2.454 | 0.600 | 35.28 | 20.7 |
| 5.9 | 4.58 | 6.21 | 7.40 | -0.01 | 0.14 | 0.64 | 3.22 | 3.48 | 3.52 | -0.05 | 0.02 | -0.32 | 2.552 | 0.668 | 39.94 | 21.9 |
| 6.0 | 4.69 | 5.12 | 7.08 | -0.01 | 0.04 | 1.09 | 4.01 | 4.39 | 5.20 | -0.13 | 0.04 | 0.10 | 2.536 | 0.895 | 54.40 | 23.7 |
| 6.1 | 3.80 | 4.19 | 5.48 | 0.14 | 0.09 | 0.75 | 3.98 | 4.05 | 6.14 | -0.08 | -0.05 | 0.86 | 2.346 | 1.007 | 62.23 | 22.7 |
| 6.2 | 3.90 | 3.89 | 4.10 | 0.10 | 0.18 | 0.11 | 3.56 | 3.75 | 6.02 | 0.04 | 0.10 | 0.93 | 2.227 | 0.998 | 62.70 | 21.7 |
| 6.3 | 3.73 | 3.58 | 3.01 | 0.06 | -0.02 | -0.20 | 3.85 | 3.62 | 5.36 | 0.02 | 0.24 | 0.71 | 2.113 | 1.012 | 64.62 | 21.2 |
| 6.4 | 3.47 | 3.32 | 2.84 | 0.08 | -0.18 | -0.41 | 3.58 | 3.15 | 4.37 | 0.05 | 0.03 | 0.52 | 2.013 | 0.920 | 59.65 | 19.1 |
| 6.5 | 3.59 | 3.58 | 3.05 | 0.06 | -0.04 | -0.50 | 3.60 | 2.81 | 4.21 | 0.11 | -0.05 | 0.20 | 2.039 | 0.868 | 57.18 | 18.6 |
| 6.6 | 3.47 | 3.84 | 2.86 | -0.03 | -0.04 | -0.35 | 3.80 | 2.88 | 4.08 | 0.14 | -0.01 | -0.11 | 2.040 | 0.879 | 58.79 | 18.7 |
| 6.7 | 3.13 | 3.88 | 2.80 | -0.11 | 0.00 | -0.01 | 3.93 | 3.14 | 3.92 | 0.09 | -0.07 | -0.13 | 2.022 | 0.906 | 61.53 | 19.0 |
| 6.8 | 2.68 | 3.74 | 2.68 | -0.14 | 0.07 | 0.10 | 3.88 | 3.24 | 3.78 | -0.01 | 0.03 | 0.08 | 1.971 | 0.922 | 63.52 | 18.8 |
| 6.9 | 2.32 | 3.71 | 2.68 | -0.05 | -0.07 | 0.01 | 3.38 | 3.43 | 3.67 | -0.12 | 0.12 | 0.31 | 1.930 | 0.905 | 63.29 | 18.1 |
| 7.0 | 2.55 | 3.34 | 2.47 | 0.10 | -0.17 | -0.34 | 2.97 | 3.66 | 3.67 | -0.02 | -0.03 | 0.27 | 1.899 | 0.903 | 64.06 | 17.7 |
| 7.1 | 2.72 | 2.92 | 2.38 | -0.03 | -0.09 | -0.36 | 2.96 | 3.47 | 3.40 | 0.14 | -0.13 | -0.09 | 1.859 | 0.883 | 63.51 | 17.0 |
| 7.2 | 2.74 | 2.78 | 2.27 | -0.16 | -0.03 | -0.11 | 2.95 | 3.19 | 3.32 | -0.02 | -0.16 | -0.22 | 1.827 | 0.862 | 62.90 | 16.4 |
| 7.3 | 2.75 | 2.73 | 2.20 | -0.04 | 0.06 | 0.08 | 2.92 | 2.90 | 2.90 | -0.11 | -0.17 | -0.13 | 1.793 | 0.810 | 59.90 | 15.2 |
| 7.4 | 2.76 | 2.93 | 2.55 | 0.02 | 0.13 | 0.14 | 2.88 | 2.60 | 2.62 | -0.04 | -0.13 | 0.03 | 1.816 | 0.743 | 55.73 | 14.4 |
| 7.5 | 2.77 | 3.33 | 2.88 | -0.01 | 0.18 | 0.08 | 2.80 | 2.62 | 2.73 | -0.04 | -0.07 | 0.15 | 1.876 | 0.724 | 55.06 | 14.7 |
| 7.6 | 2.91 | 3.44 | 2.96 | 0.01 | 0.21 | -0.02 | 2.72 | 2.96 | 2.96 | -0.03 | 0.02 | 0.19 | 1.916 | 0.751 | 57.89 | 15.5 |
| 7.7 | 3.10 | 3.33 | 2.90 | -0.01 | 0.14 | -0.09 | 2.81 | 3.09 | 3.10 | -0.03 | 0.16 | 0.18 | 1.928 | 0.779 | 60.78 | 16.0 |
| 7.8 | 3.18 | 3.33 | 2.81 | 0.01 | -0.01 | -0.18 | 3.01 | 3.21 | 3.15 | -0.03 | 0.13 | 0.16 | 1.938 | 0.806 | 63.69 | 16.5 |
| 7.9 | 3.13 | 3.18 | 2.78 | 0.01 | -0.01 | -0.25 | 3.19 | 3.39 | 3.14 | -0.02 | 0.05 | 0.02 | 1.933 | 0.838 | 67.08 | 16.9 |
| 8.0 | 3.10 | 3.06 | 2.81 | -0.02 | 0.01 | -0.13 | 3.31 | 3.37 | 3.17 | -0.02 | 0.05 | -0.09 | 1.927 | 0.852 | 69.08 | 17.1 |
| 8.1 | 3.03 | 3.00 | 2.81 | -0.01 | -0.01 | -0.06 | 3.49 | 3.47 | 3.29 | -0.08 | 0.07 | -0.02 | 1.931 | 0.884 | 72.61 | 17.6 |
| 8.2 | 2.91 | 2.82 | 2.71 | 0.06 | -0.06 | -0.10 | 3.68 | 3.54 | 3.39 | -0.07 | 0.07 | -0.04 | 1.915 | 0.923 | 76.69 | 18.1 |
| 8.3 | 2.65 | 2.66 | 2.60 | 0.06 | -0.10 | -0.02 | 3.81 | 3.49 | 3.42 | -0.03 | -0.03 | -0.05 | 1.881 | 0.949 | 79.83 | 18.2 |
| 8.4 | 2.41 | 2.60 | 2.51 | 0.08 | -0.01 | -0.04 | 3.86 | 3.40 | 3.43 | -0.02 | -0.06 | 0.03 | 1.852 | 0.961 | 81.85 | 18.2 |
| 8.5 | 2.10 | 2.60 | 2.43 | 0.08 | -0.01 | -0.11 | 3.74 | 3.36 | 3.41 | 0.03 | -0.05 | -0.03 | 1.818 | 0.963 | 82.96 | 18.1 |
| 8.6 | 2.03 | 2.60 | 2.41 | 0.02 | 0.04 | -0.04 | 3.54 | 3.36 | 3.38 | 0.05 | -0.09 | -0.09 | 1.803 | 0.950 | 82.84 | 17.7 |
| 8.7 | 2.01 | 2.65 | 2.46 | 0.01 | 0.15 | 0.02 | 3.45 | 3.41 | 3.38 | 0.01 | -0.04 | -0.05 | 1.806 | 0.945 | 83.30 | 17.7 |
| 8.8 | 2.04 | 2.65 | 2.47 | 0.01 | 0.11 | 0.01 | 3.37 | 3.53 | 3.52 | 0.02 | 0.10 | -0.02 | 1.817 | 0.956 | 85.28 | 17.9 |
| 8.9 | 2.11 | 2.58 | 2.38 | 0.01 | 0.02 | 0.04 | 3.42 | 3.74 | 3.65 | 0.00 | 0.10 | -0.02 | 1.825 | 0.987 | 89.08 | 18.5 |
| 9.0 | 2.06 | 2.30 | 2.25 | 0.02 | -0.02 | 0.03 | 3.59 | 3.86 | 3.76 | 0.04 | 0.10 | 0.05 | 1.808 | 1.033 | 94.22 | 19.2 |
| 9.1 | 1.82 | 2.10 | 2.10 | -0.04 | -0.08 | -0.05 | 3.67 | 3.78 | 3.83 | 0.02 | 0.04 | 0.05 | 1.771 | 1.061 | 97.90 | 19.6 |
| 9.2 | 1.63 | 2.04 | 1.90 | -0.04 | -0.03 | -0.06 | 3.57 | 3.75 | 3.89 | -0.03 | -0.04 | -0.04 | 1.736 | 1.076 | 100.35 | 19.7 |
| 9.3 | 1.57 | 1.90 | 1.66 | 0.01 | 0.04 | 0.01 | 3.43 | 3.79 | 3.84 | -0.08 | -0.01 | -0.06 | 1.699 | 1.086 | 102.33 | 19.7 |
| 9.4 | 1.61 | 1.75 | 1.57 | 0.09 | -0.01 | 0.04 | 3.39 | 3.72 | 3.70 | -0.02 | 0.04 | -0.04 | 1.673 | 1.076 | 102.50 | 19.4 |
| 9.5 | 1.57 | 1.71 | 1.53 | 0.05 | -0.01 | 0.06 | 3.48 | 3.71 | 3.70 | 0.04 | -0.02 | -0.01 | 1.668 | 1.087 | 104.69 | 19.6 |
| 9.6 | 1.42 | 1.57 | 1.38 | -0.01 | 0.03 | 0.09 | 3.51 | 3.72 | 3.70 | 0.03 | 0.00 | 0.03 | 1.640 | 1.111 | 108.06 | 20.0 |
| 9.7 | 1.28 | 1.41 | 1.29 | -0.02 | 0.02 | 0.04 | 3.48 | 3.68 | 3.61 | -0.04 | 0.02 | 0.08 | 1.606 | 1.118 | 109.95 | 20.1 |
| 9.8 | 1.15 | 1.32 | 1.20 | 0.08 | 0.02 | 0.01 | 3.45 | 3.57 | 3.63 | -0.05 | 0.03 | 0.02 | 1.578 | 1.126 | 111.82 | 20.2 |
| 9.9 | 0.97 | 1.23 | 1.01 | 0.09 | 0.01 | 0.09 | 3.38 | 3.56 | 3.57 | 0.06 | 0.05 | 0.02 | 1.538 | 1.138 | 114.16 | 20.5 |
| 10.0 | 0.89 | 1.09 | 0.91 | 0.00 | -0.02 | 0.10 | 3.21 | 3.43 | 3.46 | 0.07 | 0.06 | 0.12 | 1.494 | 1.126 | 114.15 | 20.2 |
| 10.1 | 0.83 | 1.09 | 0.81 | 0.00 | -0.04 | 0.03 | 3.15 | 3.34 | 3.34 | 0.03 | 0.05 | 0.14 | 1.468 | 1.115 | 114.19 | 20.0 |
| 10.2 | 0.73 | 1.01 | 0.75 | -0.02 | -0.08 | 0.01 | 2.98 | 3.31 | 3.22 | 0.04 | 0.02 | 0.16 | 1.433 | 1.106 | 114.34 | 19.8 |
| 10.3 | 0.75 | 0.98 | 0.71 | -0.02 | -0.06 | -0.05 | 2.83 | 3.22 | 3.08 | 0.00 | -0.04 | 0.18 | 1.408 | 1.081 | 112.85 | 19.2 |
| 10.4 | 0.80 | 0.93 | 0.74 | 0.02 | 0.00 | -0.11 | 2.76 | 3.21 | 2.95 | -0.01 | -0.06 | 0.14 | 1.398 | 1.064 | 112.11 | 18.7 |
| 10.5 | 0.79 | 0.84 | 0.78 | 0.03 | 0.04 | -0.10 | 2.75 | 3.14 | 2.95 | 0.04 | -0.02 | 0.07 | 1.390 | 1.060 | 112.83 | 18.7 |
| 10.6 | 0.72 | 0.79 | 0.70 | -0.02 | 0.01 | -0.08 | 2.71 | 3.08 | 2.94 | 0.05 | 0.01 | 0.10 | 1.367 | 1.064 | 114.27 | 18.8 |
| 10.7 | 0.65 | 0.69 | 0.64 | -0.05 | 0.01 | -0.13 | 2.60 | 2.98 | 2.84 | 0.03 | 0.00 | 0.10 | 1.331 | 1.054 | 114.29 | 18.6 |
| 10.8 | 0.65 | 0.69 | 0.59 | -0.05 | 0.02 | -0.17 | 2.43 | 2.84 | 2.75 | -0.02 | 0.02 | 0.04 | 1.303 | 1.027 | 112.41 | 18.0 |
| 10.9 | 0.74 | 0.70 | 0.57 | 0.00 | -0.01 | -0.14 | 2.34 | 2.76 | 2.60 | -0.03 | 0.04 | -0.02 | 1.288 | 0.996 | 110.03 | 17.3 |
| 11.0 | 0.78 | 0.70 | 0.65 | -0.01 | -0.02 | -0.09 | 2.30 | 2.69 | 2.49 | 0.01 | 0.01 | -0.05 | 1.285 | 0.970 | 108.15 | 16.6 |
| 11.1 | 0.80 | 0.74 | 0.70 | -0.02 | 0.01 | -0.04 | 2.23 | 2.61 | 2.46 | -0.02 | 0.00 | -0.03 | 1.282 | 0.948 | 106.66 | 16.0 |
| 11.2 | 0.85 | 0.81 | 0.76 | -0.01 | 0.00 | -0.01 | 2.15 | 2.62 | 2.41 | -0.02 | 0.04 | 0.00 | 1.291 | 0.927 | 105.25 | 15.4 |
| 11.3 | 0.93 | 0.71 | 0.79 | 0.00 | -0.03 | -0.04 | 2.11 | 2.66 | 2.42 | -0.03 | 0.02 | 0.06 | 1.292 | 0.926 | 106.09 | 15.4 |
| 11.4 | 1.01 | 0.65 | 0.83 | 0.02 | -0.03 | -0.09 | 2.09 | 2.48 | 2.38 | -0.01 | -0.01 | 0.02 | 1.283 | 0.903 | 104.32 | 14.9 |
| 11.5 | 1.07 | 0.79 | 0.88 | 0.01 | 0.01 | -0.04 | 2.09 | 2.39 | 2.40 | -0.01 | -0.01 | 0.01 | 1.301 | 0.882 | 102.82 | 14.3 |
| 11.6 | 1.14 | 0.89 | 0.91 | 0.01 | 0.01 | -0.06 | 2.10 | 2.40 | 2.45 | 0.00 | 0.01 | 0.03 | 1.321 | 0.876 | 103.00 | 14.2 |
| 11.7 | 1.20 | 0.98 | 0.90 | 0.00 | 0.00 | -0.04 | 2.17 | 2.47 | 2.49 | -0.02 | 0.01 | 0.03 | 1.345 | 0.884 | 104.83 | 14.4 |
| 11.8 | 1.18 | 0.95 | 0.86 | 0.02 | -0.01 | -0.07 | 2.19 | 2.69 | 2.55 | -0.02 | 0.02 | 0.10 | 1.353 | 0.915 | 109.44 | 15.1 |
| 11.9 | 1.22 | 0.74 | 0.77 | 0.04 | 0.00 | -0.16 | 2.16 | 2.66 | 2.55 | -0.01 | 0.01 | 0.04 | 1.329 | 0.924 | 111.49 | 15.5 |
| 12.0 | 1.34 | 0.74 | 0.75 | 0.05 | 0.01 | -0.15 | 2.21 | 2.62 | 2.50 | 0.01 | 0.03 | 0.00 | 1.334 | 0.916 | 111.37 | 15.3 |
| 12.1 | 1.40 | 0.68 | 0.74 | 0.03 | -0.02 | -0.17 | 2.35 | 2.67 | 2.53 | 0.02 | 0.05 | -0.04 | 1.347 | 0.935 | 114.63 | 15.9 |
| 12.2 | 1.36 | 0.51 | 0.67 | 0.04 | -0.05 | -0.15 | 2.52 | 2.67 | 2.55 | 0.03 | 0.03 | -0.10 | 1.334 | 0.968 | 119.65 | 16.8 |
| 12.3 | 1.22 | 0.40 | 0.59 | 0.02 | -0.05 | -0.10 | 2.61 | 2.52 | 2.54 | 0.06 | 0.03 | -0.14 | 1.304 | 0.981 | 122.35 | 17.2 |
| 12.4 | 1.10 | 0.38 | 0.50 | -0.03 | -0.08 | -0.03 | 2.62 | 2.42 | 2.49 | 0.07 | 0.01 | -0.14 | 1.276 | 0.984 | 123.69 | 17.3 |
| 12.5 | 1.02 | 0.38 | 0.47 | -0.07 | -0.08 | 0.02 | 2.55 | 2.32 | 2.41 | 0.03 | -0.05 | -0.11 | 1.251 | 0.970 | 122.89 | 17.0 |
| 12.6 | 1.07 | 0.41 | 0.46 | -0.05 | -0.03 | 0.03 | 2.59 | 2.27 | 2.39 | -0.02 | -0.07 | -0.06 | 1.255 | 0.964 | 123.05 | 16.8 |
| 12.7 | 0.93 | 0.38 | 0.39 | -0.03 | 0.00 | -0.01 | 2.67 | 2.26 | 2.38 | -0.04 | -0.06 | -0.04 | 1.238 | 0.983 | 126.60 | 17.4 |
| 12.8 | 0.82 | 0.33 | 0.28 | 0.01 | 0.03 | 0.01 | 2.60 | 2.16 | 2.30 | -0.04 | -0.05 | -0.07 | 1.199 | 0.981 | 127.28 | 17.5 |
| 12.9 | 0.77 | 0.37 | 0.24 | 0.04 | 0.03 | 0.05 | 2.49 | 2.06 | 2.13 | -0.02 | -0.01 | -0.03 | 1.170 | 0.952 | 124.50 | 16.9 |
| 13.0 | 0.86 | 0.39 | 0.29 | 0.03 | 0.00 | 0.02 | 2.41 | 2.03 | 2.00 | 0.03 | 0.00 | 0.03 | 1.166 | 0.921 | 121.38 | 16.1 |
| 13.1 | 0.96 | 0.40 | 0.37 | -0.01 | 0.00 | -0.01 | 2.48 | 1.95 | 1.89 | 0.03 | -0.03 | 0.02 | 1.175 | 0.897 | 119.05 | 15.4 |
| 13.2 | 0.99 | 0.44 | 0.49 | -0.01 | 0.03 | -0.04 | 2.63 | 1.92 | 1.86 | 0.01 | -0.02 | 0.04 | 1.198 | 0.892 | 119.36 | 15.1 |
| 13.5 | 0.40 | 0.59 | 0.56 | -0.03 | -0.01 | 0.01 | 2.56 | 1.84 | 1.99 | -0.02 | 0.01 | -0.02 | 1.163 | 0.915 | 125.19 | 15.6 |
| 14.0 | 0.33 | 0.95 | 0.70 | -0.01 | 0.01 | -0.04 | 2.58 | 1.77 | 1.74 | 0.04 | -0.02 | -0.02 | 1.183 | 0.859 | 121.87 | 14.0 |
| 14.5 | 0.07 | 0.96 | 0.90 | 0.03 | 0.02 | 0.05 | 2.42 | 2.38 | 2.18 | -0.02 | 0.02 | -0.09 | 1.237 | 0.940 | 138.21 | 16.4 |
| 15.0 | -0.09 | 0.51 | 0.55 | -0.04 | 0.03 | 0.05 | 1.92 | 2.45 | 2.41 | -0.01 | 0.06 | 0.02 | 1.142 | 0.990 | 150.51 | 18.5 |
| 15.5 | -0.08 | 0.12 | 0.14 | 0.00 | -0.06 | 0.02 | 1.74 | 2.42 | 2.46 | 0.02 | 0.01 | 0.04 | 1.064 | 1.035 | 162.59 | 20.4 |
| 16.0 | 0.04 | -0.34 | -0.43 | -0.03 | -0.01 | -0.06 | 1.87 | 2.28 | 2.22 | 0.04 | -0.02 | 0.03 | 0.974 | 1.090 | 176.78 | 23.3 |
| 16.5 | -0.37 | -0.75 | -0.71 | -0.04 | 0.02 | 0.05 | 1.82 | 1.98 | 1.83 | 0.00 | -0.01 | -0.02 | 0.826 | 1.136 | 189.93 | 28.5 |
| 17.0 | -0.44 | -0.73 | -0.64 | -0.01 | 0.03 | -0.02 | 1.33 | 1.28 | 1.24 | -0.02 | 0.00 | -0.04 | 0.638 | 1.005 | 173.22 | 31.0 |
| 17.5 | -0.22 | -0.40 | -0.38 | 0.00 | 0.00 | 0.01 | 1.05 | 0.97 | 1.00 | -0.01 | 0.02 | -0.04 | 0.602 | 0.835 | 148.14 | 26.3 |
| 18.0 | -0.19 | -0.21 | -0.24 | 0.00 | -0.01 | 0.01 | 1.02 | 0.88 | 0.91 | 0.01 | 0.01 | 0.00 | 0.612 | 0.768 | 140.05 | 23.3 |
| 18.5 | -0.10 | -0.15 | -0.21 | 0.01 | 0.00 | 0.00 | 0.85 | 0.83 | 0.85 | 0.01 | -0.01 | 0.01 | 0.593 | 0.710 | 133.20 | 22.1 |
| 19.0 | 0.00 | -0.08 | -0.12 | 0.00 | 0.00 | 0.00 | 0.90 | 0.75 | 0.72 | 0.00 | 0.01 | 0.00 | 0.600 | 0.656 | 126.29 | 20.0 |
| 19.5 | -0.07 | -0.05 | -0.07 | -0.01 | 0.00 | -0.01 | 0.82 | 0.68 | 0.63 | 0.01 | 0.00 | -0.01 | 0.569 | 0.623 | 123.17 | 20.2 |
| 20.0 | -0.08 | 0.03 | 0.04 | 0.01 | 0.00 | 0.00 | 0.64 | 0.59 | 0.56 | 0.00 | 0.00 | -0.02 | 0.545 | 0.548 | 111.03 | 18.9 |
| 20.5 | 0.03 | 0.11 | 0.10 | 0.00 | 0.01 | 0.01 | 0.53 | 0.59 | 0.58 | 0.00 | 0.00 | 0.00 | 0.572 | 0.497 | 103.32 | 16.0 |
| 21.0 | 0.19 | 0.22 | 0.21 | 0.00 | 0.00 | 0.00 | 0.48 | 0.60 | 0.55 | 0.00 | 0.00 | 0.00 | 0.629 | 0.435 | 92.69 | 11.6 |
| 21.5 | 0.17 | 0.15 | 0.17 | 0.00 | 0.00 | -0.01 | 0.53 | 0.54 | 0.53 | 0.00 | -0.01 | -0.02 | 0.601 | 0.441 | 96.21 | 12.9 |
| 22.0 | 0.03 | 0.09 | 0.08 | -0.01 | -0.01 | 0.01 | 0.51 | 0.54 | 0.52 | -0.01 | 0.01 | -0.01 | 0.547 | 0.481 | 107.28 | 16.7 |
| 22.5 | 0.25 | 0.30 | 0.29 | 0.01 | -0.01 | 0.02 | 0.37 | 0.38 | 0.36 | 0.00 | 0.00 | 0.01 | 0.612 | 0.302 | 68.96 | 9.0 |
| 23.0 | 0.24 | 0.03 | 0.13 | -0.03 | 0.03 | 0.03 | 0.67 | 0.77 | 0.77 | 0.01 | 0.00 | -0.06 | 0.666 | 0.555 | 129.27 | 13.6 |
| 23.5 | 0.16 | 0.14 | 0.12 | 0.00 | 0.01 | -0.02 | 0.40 | 0.36 | 0.34 | 0.00 | 0.00 | 0.02 | 0.516 | 0.356 | 84.82 | 14.9 |

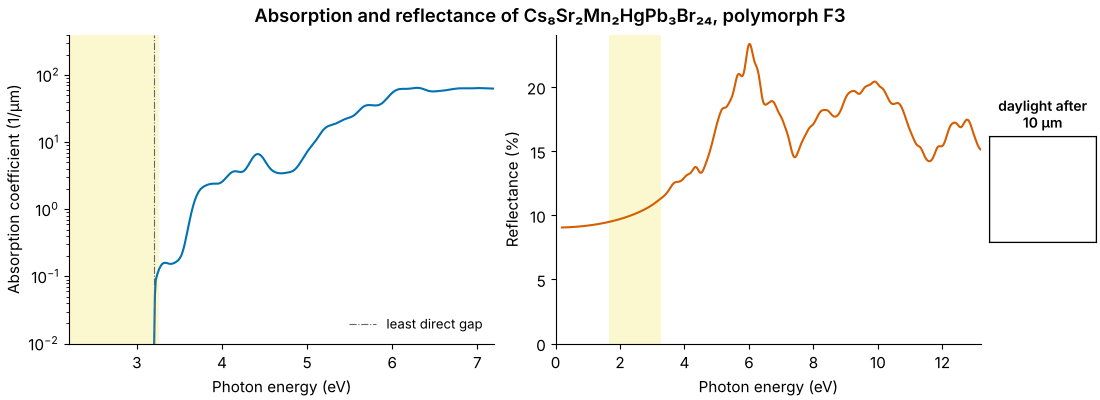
Ordering F3-105 (P1). The absorption coefficient of the mean permittivity (left), and the reflectance face on as a mean over polarisations, smoothed by 0.05 eV (middle), moved up by 0.80 eV to HSE06's gap. Yellow marks the visible range. The square is the colour of daylight after 10 µm of the crystal, with no loss to reflection.

Daylight that has passed 10 µm of the crystal has the CIELAB coordinates L* 100, a* 0, b* 0, which is colourless. With no shift it has L* 96, a* -12, b* 82, which is yellow. Daylight and the eye are the CIE's standards, D65 and the observer of 1931. Excitons, which are left out, absorb below the gap, and so could colour it.

These are the most prominent peaks of the mean ε₂ between bands below 13 eV, after smoothing by 0.1 eV. The shares are those of the transitions within 0.25 eV of each, by the shells on which they start and end.

| Energy (eV) | ε₂ | Largest shares |
| --- | --- | --- |
| 4.42 | 0.52 | Br p → Br p 41% and Br p → Hg s 37% |
| 6.12 | 4.51 | Br p → Pb p 36%, Br p → Br p 20% and Br p → Mn d 12% |
| 9.12 | 3.74 | Br p → Cs d 32%, Br p → Sr d 14% and Br p → Br p 12% |

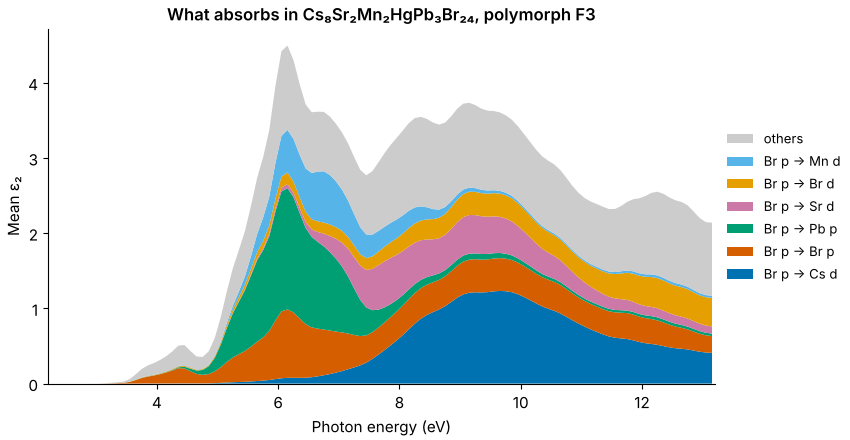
Ordering F3-105 (P1). The mean ε₂, moved up by 0.80 eV to HSE06's gap, smoothed by 0.1 eV and split by the shells on which its transitions start and end. The shares are those at the coarser mesh's points, by the states' weights in the atoms' spheres.

#### Energy loss and films

A fast electron loses energy in proportion to −Im(1/ε), which peaks at a plasmon, where ε₁ passes through zero. A peak at which ε₁ stays far from zero comes from transitions between bands, and the main plasmon can lie above the range shown. Local fields, which are left out, move such peaks, and transitions above 30 eV count here only by their static part. The curve is highest near the end of its range, and isn't reliable there, since local fields can damp such a rise strongly and the calculated bands are running out.

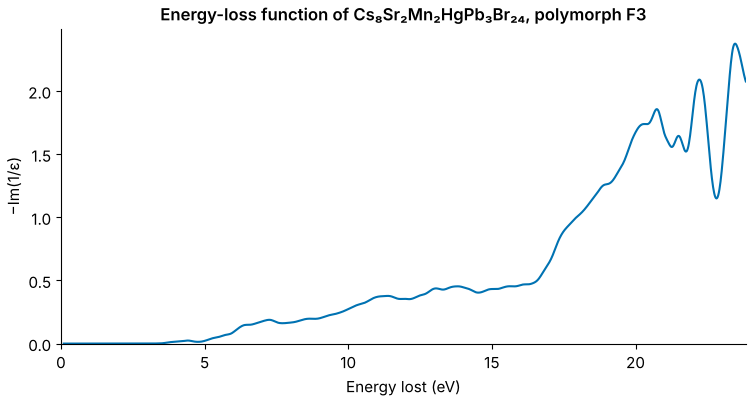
Ordering F3-105 (P1). The loss function of the mean permittivity, as fast electrons would see it at small angles, moved up by 0.80 eV to HSE06's gap, smoothed by 0.1 eV.

| Peak (eV) | −Im(1/ε) | ε₁ there | ε₂ there |
| --- | --- | --- | --- |
| 20.74 | 1.86 | 0.10 | 0.50 |
| 22.22 | 2.09 | 0.14 | 0.42 |
| 23.46 | 2.38 | 0.13 | 0.37 |

A free-standing film of thickness d passes the share |(1 − r²) e^(iδ) / (1 − r² e^(2iδ))|² of the light, with r = (√ε − 1)/(√ε + 1) and δ = 2π √ε d/λ. The table gives it in %, for the mean permittivity.

| Wavelength (nm) | 50 nm | 200 nm | 1000 nm |
| --- | --- | --- | --- |
| 193 | 4.3 | 0.0 | 0.0 |
| 248 | 62.2 | 17.5 | 0.1 |
| 355 | 63.1 | 68.2 | 54.3 |
| 405 | 64.5 | 99.2 | 85.3 |
| 486 | 68.6 | 68.4 | 99.8 |
| 589 | 74.1 | 76.3 | 67.6 |
| 656 | 77.3 | 90.3 | 85.2 |
| 1064 | 89.0 | 77.6 | 69.1 |
| 1550 | 94.3 | 69.4 | 71.1 |
| 2500 | 97.7 | 77.8 | 69.5 |

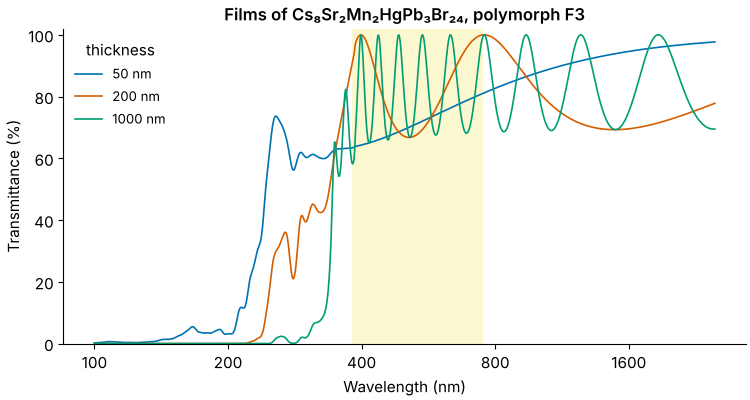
Ordering F3-105 (P1). The transmittance of free-standing films of fine grains, with their interference fringes, moved up by 0.80 eV to HSE06's gap. Yellow marks the visible range.

#### Refractive index

Under the gap the principal indices are the roots of the tensor's eigenvalues, and the birefringence is the greatest less the least. The lattice's part, which lowers the index in the infrared, is left out.

| Wavelength (nm) | Least | Middle | Greatest | Mean | Birefringence |
| --- | --- | --- | --- | --- | --- |
| 405 | 1.959 | 1.995 | 2.006 | 1.987 | 0.047 |
| 486 | 1.913 | 1.949 | 1.954 | 1.939 | 0.041 |
| 589 | 1.887 | 1.921 | 1.924 | 1.910 | 0.037 |
| 656 | 1.877 | 1.910 | 1.913 | 1.900 | 0.036 |
| 1064 | 1.853 | 1.884 | 1.886 | 1.874 | 0.034 |
| 1550 | 1.846 | 1.876 | 1.878 | 1.867 | 0.033 |
| 2500 | 1.842 | 1.872 | 1.874 | 1.863 | 0.033 |
| 5000 | 1.840 | 1.870 | 1.872 | 1.861 | 0.032 |

The Abbe number is (n₅₈₉ − 1)/(n₄₈₆ − n₆₅₆) = 0.9105/0.03896 = 23. Infrared phonons and excitons, which are missing, would both lower it.

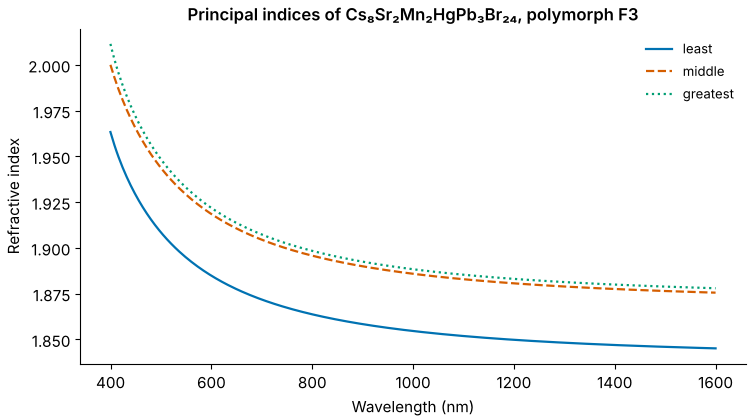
Ordering F3-105 (P1). The three principal refractive indices where the crystal doesn't absorb by direct transitions, moved up by 0.80 eV to HSE06's gap. The lattice's part is left out.

Up to 2.40 eV the mean permittivity fits Sellmeier's form n² = 2.0354 + 1.4245 λ²/(λ² − 0.04089), with λ in µm, and misses by 6.7e-05 as a root mean square. From it come the group index, n − λ dn/dλ, and the dispersion of the group velocity, λ³/(2πc²) d²n/dλ². The lattice's part, which turns the dispersion negative in the infrared, is left out.

| Wavelength (nm) | Index | Group index | Dispersion (fs²/mm) |
| --- | --- | --- | --- |
| 589 | 1.911 | 2.023 | 409 |
| 656 | 1.900 | 1.987 | 341 |
| 1064 | 1.874 | 1.904 | 174 |
| 1550 | 1.867 | 1.880 | 113 |
| 2500 | 1.863 | 1.868 | 68 |

#### As a solar absorber

A film of thickness d with a mirror behind it absorbs the share 1 − exp(−2αd) of each energy in the standard spectrum AM1.5G (ASTM G173, 1000 W/m²), which gives its short-circuit current J. Its dark current is taken as the emission of a perfect absorber with its gap of 3.0969 eV, without spin–orbit coupling, at 300 K: J₀ = 2πq (kT)³ (x² + 2x + 2) exp(−x)/(h³c²) = 3.76e-46 mA/cm², with q the electron's charge and x the gap over kT. So a weak edge lowers the current, and isn't allowed to raise the open-circuit voltage, V = kT ln(J/J₀ + 1)/q. The efficiency is the greatest power on the diode's curve, J × V × the fill factor, over the sunlight's. All the sunlight above the gap would give 1.4 mA/cm² and 3.5%, which is Shockley and Queisser's limit. Defects, reflection and transport are left out.

| Thickness (nm) | J (mA/cm²) | Share of the light above the gap (%) | V (V) | Fill factor | Efficiency (%) |
| --- | --- | --- | --- | --- | --- |
| 50 | 0.06 | 4 | 2.631 | 0.945 | 0.1 |
| 100 | 0.11 | 8 | 2.647 | 0.945 | 0.3 |
| 200 | 0.19 | 14 | 2.661 | 0.946 | 0.5 |
| 500 | 0.35 | 25 | 2.676 | 0.946 | 0.9 |
| 1000 | 0.49 | 36 | 2.685 | 0.946 | 1.2 |
| 2000 | 0.65 | 47 | 2.693 | 0.946 | 1.7 |
| 5000 | 0.88 | 65 | 2.701 | 0.946 | 2.3 |

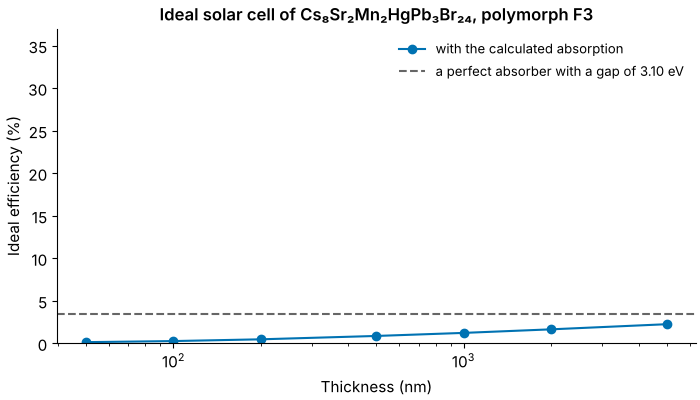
Ordering F3-105 (P1). An ideal solar cell's efficiency against the film's thickness, with two passes of the light and a perfect absorber's dark current.

#### Error bars

Each value was found again from the coarser mesh's spectrum, and with the gap raised by its own error bar. Its error bar is the root of the sum of the two changes' squares. That covers the sampling of the Brillouin zone alone. The last column has each value with r²SCAN+rVV10+U's own gap, and so shows how much it hangs on the functional. Neither covers excitons, local fields or the lattice's motion.

|  | Finer mesh | Coarser mesh | Gap raised by its error bar | ± | With no shift |
| --- | --- | --- | --- | --- | --- |
| Mean electronic permittivity after the shift | 3.460 | 3.469 | 3.459 | 0.010 | 3.717 |
| Least principal permittivity | 3.383 | 3.402 | 3.382 | 0.019 | 3.627 |
| Greatest principal permittivity | 3.503 | 3.510 | 3.502 | 0.007 | 3.768 |
| Mean index at 589 nm | 1.9105 | 1.9134 | 1.9101 | 0.0030 | 2.0057 |
| Birefringence at 589 nm without local fields | 0.0372 | 0.0348 | 0.0372 | 0.0024 | 0.0463 |
| Abbe number | 23.4 | 23.2 | 23.4 | 0.1 | – |
| Energy at which absorption first reaches 1 per µm (eV) | 3.650 | 3.644 | 3.653 | 0.006 | 2.872 |
| Absorption 0.5 eV above the least direct gap (1/µm) | 1.60 | 2.01 | 1.59 | 0.42 | 1.23 |
| Absorption 1 eV above the least direct gap (1/µm) | 3.62 | 3.44 | 3.63 | 0.18 | 2.89 |
| Ideal solar efficiency of a 500 nm film (%) | 0.87 | 0.89 | 0.87 | 0.02 | 5.48 |
| Ideal solar efficiency of a 2 µm film (%) | 1.65 | 1.60 | 1.64 | 0.05 | 8.74 |
| Solar limit of a perfect absorber with the same gap (%) | 3.51 | 3.51 | 3.47 | 0.04 | 16.64 |
| Reflectance at 589 nm (%) | 9.79 | 9.83 | 9.78 | 0.04 | 11.20 |

The error bar of HSE06's gaps is the 0.0032 eV between its two meshes, and covers the mesh alone.

### Ordering F3-21 (P1)

#### Set-up

The cell has 40 atoms, and these vectors in Å, which fix the axes x, y and z and all fractional coordinates: a₁ = (8.9206, 0.0159, -0.0111); a₂ = (4.4682, 9.6549, 0.0988); a₃ = (4.4299, 0.0506, 16.4587). The ground state is that of r²SCAN+rVV10 in VASP, at 600 eV on a 2×2×1 mesh, with 358 valence electrons. A Hubbard U − J of 1.7 eV on the d shell of Mn is added, as calculated in VASP for this composition, chosen within the range tried to match HSE06's moment, and the structure is kept as it was relaxed, without a U and with the relaxation's own spins. The spins are parallel, as in the relaxation, which need not be the lowest order.

```
       N       E                     dE             d eps       ncg     rms          rms(c)
DAV:   1     0.528551477010E+04    0.52855E+04   -0.15434E+05  3840   0.173E+03
DAV:   2     0.253674927682E+03   -0.50318E+04   -0.48461E+04  5880   0.680E+02
DAV:   3    -0.847362922621E+03   -0.11010E+04   -0.10625E+04  6810   0.340E+02
DAV:   4    -0.968276633108E+03   -0.12091E+03   -0.11894E+03  6900   0.111E+02
DAV:   5    -0.977084455899E+03   -0.88078E+01   -0.87095E+01  6555   0.324E+01
DAV:   6    -0.978019422921E+03   -0.93497E+00   -0.92703E+00  6225   0.109E+01    0.396E+01
DAV:   7    -0.878409604028E+03    0.99610E+02   -0.92972E+01  6060   0.573E+01    0.221E+01
DAV:   8    -0.877666292917E+03    0.74331E+00   -0.75772E+00  7110   0.182E+01    0.179E+01
DAV:   9    -0.875718268776E+03    0.19480E+01   -0.91545E+00  6285   0.236E+01    0.108E+01
DAV:  10    -0.876175714072E+03   -0.45745E+00   -0.50674E+00  6360   0.821E+00    0.754E+00
DAV:  11    -0.876268731235E+03   -0.93017E-01   -0.52048E-01  6585   0.413E+00    0.564E+00
DAV:  12    -0.876136923870E+03    0.13181E+00   -0.37046E-01  6300   0.598E+00    0.245E+00
DAV:  13    -0.876103605850E+03    0.33318E-01   -0.28879E-01  6390   0.261E+00    0.745E-01
DAV:  14    -0.876105104240E+03   -0.14984E-02   -0.28516E-02  6270   0.987E-01    0.354E-01
DAV:  15    -0.876103799047E+03    0.13052E-02   -0.62482E-03  6795   0.768E-01    0.257E-01
DAV:  16    -0.876103018339E+03    0.78071E-03   -0.51434E-03  6375   0.259E-01    0.155E-01
DAV:  17    -0.876101905373E+03    0.11130E-02   -0.13596E-03  6240   0.390E-01    0.106E-01
DAV:  18    -0.876100977180E+03    0.92819E-03   -0.23158E-03  5955   0.243E-01    0.612E-02
DAV:  19    -0.876100880045E+03    0.97135E-04   -0.15175E-03  6315   0.184E-01    0.509E-02
DAV:  20    -0.876100814943E+03    0.65102E-04   -0.18582E-04  5715   0.642E-02    0.384E-02
DAV:  21    -0.876100743700E+03    0.71243E-04   -0.17400E-04  5685   0.123E-01    0.241E-02
DAV:  22    -0.876100745567E+03   -0.18672E-05   -0.20641E-04  5115   0.380E-02    0.207E-02
DAV:  23    -0.876100742196E+03    0.33712E-05   -0.12139E-05  3030   0.337E-02
   1 F= -.87610074E+03 E0= -.87610074E+03  d E =-.116500E-75  mag=     9.9999
```

Its density was then held while many empty bands were found on other meshes. ε₂ is the sum of the squared dipoles of all the vertical transitions at each energy, broadened by Gaussians of 0.1 eV, since tetrahedra need too much memory in so large a cell. This treats electrons and holes as independent, so it has no excitons, no local fields and no transitions that need a phonon. These are the optical run's main settings.

```
ENCUT = 600
NBANDS = 572
ISMEAR = 0
SIGMA = 0.1
ISPIN = 2
LDAU = True
LDAUL = 2 -1 -1 -1 -1 -1
LDAUU = 1.7 0.0 0.0 0.0 0.0 0.0
METAGGA = R2SCAN
LUSE_VDW = True
BPARAM = 11.95
CPARAM = 0.0093
ICHARG = 11
LOPTICS = True
OMEGAMAX = 120
NEDOS = 12001
CSHIFT = 1e-06
```

#### Convergence

On the 2×1×1 mesh VASP's real part begins with the static tensor:

```
  frequency dependent      REAL DIELECTRIC FUNCTION (independent particle, no local field effects) density-density
     E(ev)        X           Y           Z
    0.000000    3.850110    3.670112    3.752520
```

On the 3×2×2 mesh VASP's real part begins with the static tensor:

```
  frequency dependent      REAL DIELECTRIC FUNCTION (independent particle, no local field effects) density-density
     E(ev)        X           Y           Z
    0.000000    3.822811    3.646856    3.748350
```

| Mesh | Distinct points | Bands | Complete to (eV) | Least direct gap (eV) | ε₁(0) along x | Along y | Along z | Mean |
| --- | --- | --- | --- | --- | --- | --- | --- | --- |
| 2×1×1 | 2 | 600 | 23.26 | 2.582 | 3.850 | 3.670 | 3.752 | 3.757 |
| 3×2×2 | 8 | 600 | 23.26 | 2.582 | 3.823 | 3.647 | 3.748 | 3.739 |

A run is complete up to its top band's lowest level, measured from the valence top. VASP rounds the number of bands up to suit its processors, so two meshes can have unlike numbers. The finer mesh is the one used from here on. As a check, the static limit was also summed directly from the dipoles at the mesh's points, as ε = 1 + (8π e²/V) Σ w r²/ΔE, where r² is the squared dipole as a mean over x, y and z, with e² = 14.400 eV Å, V = 1416.80 Å³ and w each point's weight with its spins. That gives 3.739, against 3.739 from VASP. Up to 21 eV, where both runs are complete, this sum is 3.689 on the coarser mesh and 3.671 on the finer. The table shows how this sum and the oscillator strengths build up with the transitions' energy.

| Up to (eV) | ε₁(0) so far | Electrons' worth of strength |
| --- | --- | --- |
| 3 | 1.006 | 0.05 |
| 4 | 1.078 | 1.03 |
| 5 | 1.371 | 7.51 |
| 6 | 1.794 | 20.60 |
| 7 | 2.055 | 31.95 |
| 8 | 2.374 | 50.46 |
| 9 | 2.646 | 70.63 |
| 10 | 2.852 | 89.60 |
| 12 | 3.143 | 125.54 |
| 14 | 3.355 | 162.40 |
| 16 | 3.533 | 203.15 |
| 18 | 3.609 | 225.49 |
| 20 | 3.654 | 241.78 |
| 22 | 3.685 | 256.08 |
| 24 | 3.709 | 268.62 |
| 26 | 3.721 | 276.57 |
| 28 | 3.727 | 280.58 |
| 30 | 3.730 | 283.37 |
| all | 3.739 | 298.20 |

A complete set of bands would give about the cell's 358 electrons, so 60 are missing, all in transitions above 23.26 eV. One electron's strength at the energy ΔE adds (4π e² ħ²/mV)/ΔE² = 0.97 eV²/ΔE² to the static permittivity. So the permittivity here is too low, by at most 60 × 0.97/23.26² = 0.11, and by less as far as those transitions lie higher.

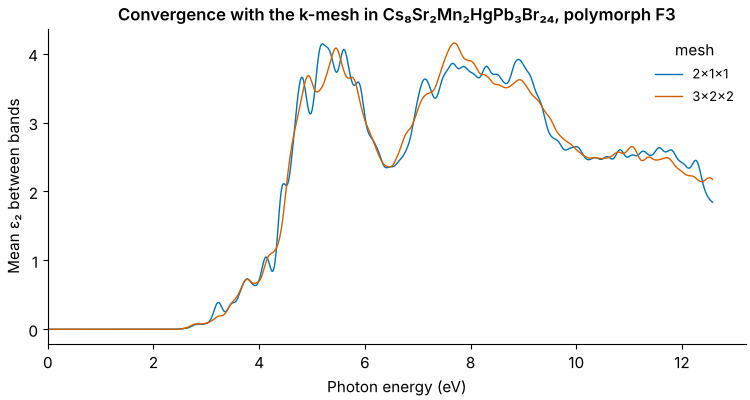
Ordering F3-21 (P1). The mean ε₂ of transitions between bands on each k-mesh, as calculated, with no shift and no further smoothing.

#### The gap

The band edges were sought on the finer mesh and in a further run at the held density, at Γ and at the points where the band edges lay without a U. These are VASP's levels in eV round the gap, where the edges and the least direct gap lie.

```
 spin component 1
 k-point     1 :       0.0000    0.0000    0.0000
  band No.  band energies     occupation
    183       0.2728      1.00000
    184       0.3740      1.00000
    185       2.9555      0.00000
    186       3.8597      0.00000
 spin component 2
 k-point     1 :       0.0000    0.0000    0.0000
  band No.  band energies     occupation
    173      -0.0474      1.00000
    174       0.2027      1.00000
    175       2.9362      0.00000
    176       3.8903      0.00000
```

So r²SCAN+rVV10+U has the valence top at Γ, spin 1 and the conduction bottom at Γ, spin 2, and its gap is 2.9362 − 0.3740 = 2.562 eV. The least direct gap is 2.582 eV, at Γ, spin 1.

A semilocal functional tends to make gaps too narrow, so the levels were calculated again in the hybrid HSE06, with no U. A gap needs fewer k-points than a spectrum does. It was run at 500 eV on a 2×2×1 mesh, with the points where the band edges lay without a U added at no weight where the mesh lacks them. r²SCAN+U was run first with the same settings and no rVV10, to give the starting orbitals and a gap to compare with.

```
 spin component 1
 k-point     1 :       0.0000    0.0000    0.0000
  band No.  band energies     occupation
    183       0.2838      1.00000
    184       0.3854      1.00000
    185       2.9805      0.00000
    186       3.9066      0.00000
 k-point     2 :       0.5000    0.0000    0.0000
  band No.  band energies     occupation
    183       0.2469      1.00000
    184       0.3539      1.00000
    185       3.0962      0.00000
    186       4.3720      0.00000
 k-point     3 :       0.0000    0.5000    0.0000
  band No.  band energies     occupation
    183       0.2587      1.00000
    184       0.3619      1.00000
    185       2.9951      0.00000
    186       3.8601      0.00000
 k-point     4 :       0.5000    0.5000    0.0000
  band No.  band energies     occupation
    183       0.3049      1.00000
    184       0.3566      1.00000
    185       3.0977      0.00000
    186       4.3791      0.00000
 spin component 2
 k-point     1 :       0.0000    0.0000    0.0000
  band No.  band energies     occupation
    173      -0.0341      1.00000
    174       0.2152      1.00000
    175       2.9612      0.00000
    176       3.9366      0.00000
 k-point     2 :       0.5000    0.0000    0.0000
  band No.  band energies     occupation
    173       0.1380      1.00000
    174       0.2266      1.00000
    175       3.0738      0.00000
    176       4.2180      0.00000
 k-point     3 :       0.0000    0.5000    0.0000
  band No.  band energies     occupation
    173      -0.1000      1.00000
    174       0.2051      1.00000
    175       2.9791      0.00000
    176       3.8932      0.00000
 k-point     4 :       0.5000    0.5000    0.0000
  band No.  band energies     occupation
    173       0.0652      1.00000
    174       0.2858      1.00000
    175       3.0747      0.00000
    176       4.2301      0.00000
```

Its gap is 2.9612 − 0.3854 = 2.576 eV, and its least direct gap among these few points 2.595 eV. The hybrid then took these settings and cycles.

```
ENCUT = 500
NBANDS = 210
ISPIN = 2
GGA = PE
LHFCALC = True
HFSCREEN = 0.20787
PRECFOCK = Fast
```

```
       N       E                     dE             d eps       ncg     rms          rms(c)
DAV:   1    -0.195081399764E+03   -0.19508E+03   -0.11754E+01  5100   0.235E+01    0.321E+01
DAV:   2    -0.195050787238E+03    0.30613E-01   -0.55295E-01  6255   0.447E+00    0.298E+01
DAV:   3    -0.194980167497E+03    0.70620E-01   -0.10601E-01  5640   0.200E+00    0.233E+01
DAV:   4    -0.194955929615E+03    0.24238E-01   -0.41688E-02  5340   0.122E+00    0.181E+01
DAV:   5    -0.194947748088E+03    0.81815E-02   -0.13086E-02  3690   0.694E-01    0.140E+01
DAV:   6    -0.194945004259E+03    0.27438E-02   -0.67629E-03  3960   0.449E-01    0.108E+01
DAV:   7    -0.194944073447E+03    0.93081E-03   -0.23393E-03  2760   0.317E-01    0.831E+00
DAV:   8    -0.194943758885E+03    0.31456E-03   -0.12304E-03  2535   0.260E-01
   1 F= -.19494376E+03 E0= -.19494376E+03  d E =-.917196-122  mag=    10.0000
```

These are its levels at every point that was run.

```
 spin component 1
 k-point     1 :       0.0000    0.0000    0.0000
  band No.  band energies     occupation
    183      -0.1279      1.00000
    184      -0.0387      1.00000
    185       3.2925      0.00000
    186       4.0857      0.00000
 k-point     2 :       0.5000    0.0000    0.0000
  band No.  band energies     occupation
    183      -0.1556      1.00000
    184      -0.0747      1.00000
    185       3.4297      0.00000
    186       4.5789      0.00000
 k-point     3 :       0.0000    0.5000    0.0000
  band No.  band energies     occupation
    183      -0.1550      1.00000
    184      -0.0722      1.00000
    185       3.3123      0.00000
    186       4.0370      0.00000
 k-point     4 :       0.5000    0.5000    0.0000
  band No.  band energies     occupation
    183      -0.1447      1.00000
    184      -0.0138      1.00000
    185       3.4317      0.00000
    186       4.5878      0.00000
 spin component 2
 k-point     1 :       0.0000    0.0000    0.0000
  band No.  band energies     occupation
    173      -0.3927      1.00000
    174      -0.1268      1.00000
    175       3.2703      0.00000
    176       4.1165      0.00000
 k-point     2 :       0.5000    0.0000    0.0000
  band No.  band energies     occupation
    173      -0.1950      1.00000
    174      -0.1013      1.00000
    175       3.4032      0.00000
    176       4.4277      0.00000
 k-point     3 :       0.0000    0.5000    0.0000
  band No.  band energies     occupation
    173      -0.4733      1.00000
    174      -0.1338      1.00000
    175       3.2942      0.00000
    176       4.0710      0.00000
 k-point     4 :       0.5000    0.5000    0.0000
  band No.  band energies     occupation
    173      -0.2766      1.00000
    174      -0.0361      1.00000
    175       3.4031      0.00000
    176       4.4425      0.00000
```

The valence top lies at (0.5, 0.5, 0) in spin 1 and the conduction bottom at Γ in spin 2, so the gap is 3.2703 − (-0.0138) = 3.284 eV. Among these points the least direct gap is 3.331 eV, at Γ. At the same settings the hybrid thus changes the gap by +0.708 eV. Those settings, with no rVV10, a lower cutoff and fewer points, take the gap from r²SCAN+rVV10+U's 2.562 to 2.576 eV, which no error bar here covers. Against the gap of the spectrum's own bands, HSE06's lies 3.2841 − 2.5622 = 0.7219 eV higher. Moving all their empty levels up by that puts their least direct gap at 2.582 + 0.722 = 3.30 eV.

These are the gaps within each spin, from the levels of those two runs.

| Spin | r²SCAN+U (eV) | HSE06 (eV) | Change |
| --- | --- | --- | --- |
| 1 | 2.595 | 3.306 | +0.711 |
| 2 | 2.676 | 3.306 | +0.630 |

For an error bar both were run again on a 2×1×1 mesh. First r²SCAN+U, then HSE06:

```
 spin component 1
 k-point     1 :       0.0000    0.0000    0.0000
  band No.  band energies     occupation
    183       0.2858      1.00000
    184       0.3885      1.00000
    185       2.9835      0.00000
    186       3.9070      0.00000
 spin component 2
 k-point     1 :       0.0000    0.0000    0.0000
  band No.  band energies     occupation
    173      -0.0320      1.00000
    174       0.2168      1.00000
    175       2.9644      0.00000
    176       3.9371      0.00000
```

```
 spin component 1
 k-point     1 :       0.0000    0.0000    0.0000
  band No.  band energies     occupation
    183      -0.1298      1.00000
    184      -0.0378      1.00000
    185       3.2969      0.00000
    186       4.0872      0.00000
 spin component 2
 k-point     1 :       0.0000    0.0000    0.0000
  band No.  band energies     occupation
    173      -0.3928      1.00000
    174      -0.1279      1.00000
    175       3.2748      0.00000
    176       4.1182      0.00000
```

Here the gaps are 2.9644 − 0.3885 = 2.576 eV and 3.2748 − (-0.0378) = 3.313 eV, so the hybrid's change is +0.737 eV. HSE06's gaps on the two meshes differ by |3.2841 − 3.3126| = 0.0285 eV.

Heavy atoms' orbitals make up part of the band edges, so r²SCAN+U was also run with spinors and spin–orbit coupling, self-consistently on a 2×2×1 mesh with the points where the band edges lay without a U added, and with the spins along z. Without the coupling it gave edges that are already printed above. These are the edges with it, where each level holds one electron.

```
 k-point     1 :       0.0000    0.0000    0.0000
  band No.  band energies     occupation
    355       0.2012      1.00000
    356       0.2619      1.00000
    357       0.3174      1.00000
    358       0.4109      1.00000
    359       2.9577      0.00000
    360       2.9767      0.00000
    361       3.4955      0.00000
    362       3.5194      0.00000
```

The gap goes from 2.9612 − 0.3854 = 2.576 eV to 2.9577 − 0.4109 = 2.547 eV, a change of -0.029 eV. Added to HSE06's gap, that gives 3.26 eV. The spectrum below leaves the coupling out.

#### Which transitions are allowed

A transition's oscillator strength along an axis is f = ΔE |r|² / (ħ²/2m), with r the dipole between its two states, read from VASP's file WAVEDER. It is added up over degenerate levels, for one spin. ħ²/2m is 3.810 eV Å². Here and below, physical constants are CODATA's. V1 is the highest filled band and C1 the lowest empty one. Here a transition counts as allowed if f reaches 0.05 along some axis, as forbidden if it stays under 0.001, and as weak in between. These are the lowest at the points of the further run, among those from at most the 11 highest filled bands to at most the 7 lowest empty ones, with r²SCAN+rVV10+U's own energies.

At Γ:

| ΔE (eV) | Spin | From | To | r² along x, y, z (Å²) | f along x | f along y | f along z | Kind |
| --- | --- | --- | --- | --- | --- | --- | --- | --- |
| 2.581 | 1 | V1 (Br p 64% and Mn d 30%) | C1 (Br p 44% and Hg s 44%) | 0.0193, 0.0003, 0.0039 | 0.0131 | 0.0002 | 0.0026 | weak |
| 2.683 | 1 | V2 (Br p 72%, Mn d 15% and Pb s 10%) | C1 (Br p 44% and Hg s 44%) | 0.0028, 0.0001, 0.0000 | 0.0020 | 0.0001 | 0.0000 | weak |
| 2.733 | 2 | V1 (Br p 77% and Pb s 19%) | C1 (Hg s 44% and Br p 43%) | 0.0008, 0.0001, 0.0000 | 0.0006 | 0.0001 | 0.0000 | forbidden |
| 2.789 | 1 | V3 (Br p 62% and Mn d 33%) | C1 (Br p 44% and Hg s 44%) | 0.0032, 0.0309, 0.0306 | 0.0024 | 0.0226 | 0.0224 | weak |
| 2.870 | 1 | V4 (Br p 63% and Mn d 36%) | C1 (Br p 44% and Hg s 44%) | 0.0001, 0.0000, 0.0001 | 0.0001 | 0.0000 | 0.0000 | forbidden |
| 2.966 | 1 | V5 (Br p 70%, Pb s 15% and Mn d 11%) | C1 (Br p 44% and Hg s 44%) | 0.0014, 0.0482, 0.0000 | 0.0011 | 0.0376 | 0.0000 | weak |
| 2.979 | 1 | V6 (Br p 65% and Mn d 24%) | C1 (Br p 44% and Hg s 44%) | 0.0150, 0.0018, 0.0003 | 0.0117 | 0.0014 | 0.0002 | weak |
| 2.984 | 2 | V2 (Br p 78% and Pb s 18%) | C1 (Hg s 44% and Br p 43%) | 0.0119, 0.0149, 0.0003 | 0.0093 | 0.0117 | 0.0002 | weak |
| 3.092 | 2 | V3 (Br p 85%) | C1 (Hg s 44% and Br p 43%) | 0.0194, 0.0262, 0.0027 | 0.0157 | 0.0213 | 0.0022 | weak |
| 3.112 | 1 | V7 (Br p 82%) | C1 (Br p 44% and Hg s 44%) | 0.0139, 0.0075, 0.0030 | 0.0114 | 0.0061 | 0.0024 | weak |
| 3.164 | 1 | V8 (Br p 84%) | C1 (Br p 44% and Hg s 44%) | 0.0474, 0.0009, 0.0040 | 0.0394 | 0.0007 | 0.0033 | weak |
| 3.177 | 2 | V4 (Br p 94%) | C1 (Hg s 44% and Br p 43%) | 0.0264, 0.1709, 0.0047 | 0.0221 | 0.1425 | 0.0039 | allowed |

The lowest transition, at Γ, goes from Br p 64% and Mn d 30% to Br p 44% and Hg s 44%. It is weak, with f = 0.013 along x. The lowest allowed one at the points listed lies 0.596 eV higher, at Γ.

#### The spectrum

These are rows of VASP's imaginary part, every 0.1 eV and then every 0.5, on the 3×2×2 mesh, from just under the gap, before any shift.

```
  frequency dependent IMAGINARY DIELECTRIC FUNCTION (independent particle, no local field effects) density-density
     E(ev)      X         Y         Z
    2.300000    0.000002    0.000000    0.000000
    2.400000    0.000248    0.000102    0.000047
    2.500000    0.004452    0.003835    0.000771
    2.600000    0.021167    0.025667    0.003815
    2.700000    0.075384    0.045985    0.021338
    2.800000    0.141642    0.048911    0.045657
    2.900000    0.115927    0.071224    0.035697
    3.000000    0.140429    0.098810    0.032793
    3.100000    0.161650    0.155296    0.055569
    3.200000    0.144717    0.328581    0.065101
    3.300000    0.199464    0.301471    0.095658
    3.400000    0.317745    0.291308    0.233099
    3.500000    0.356314    0.408221    0.432775
    3.600000    0.436885    0.507498    0.553536
    3.700000    0.820252    0.638423    0.546961
    3.800000    1.071240    0.594136    0.485241
    3.900000    0.821621    0.695124    0.497007
    4.000000    0.673677    0.886312    0.529251
    4.100000    0.721740    1.357900    0.636487
    4.200000    0.787055    1.683458    0.765564
    4.300000    1.038587    1.393245    0.979074
    4.400000    1.605753    1.251933    1.282370
    4.500000    3.312456    1.208435    1.323973
    4.600000    4.793205    1.409768    1.598982
    4.700000    4.667918    1.742404    2.532291
    4.800000    4.137598    2.218983    3.697386
    4.900000    4.724272    2.445991    3.832260
    5.000000    4.699217    2.408155    3.651329
    5.100000    4.270918    2.531762    3.497107
    5.200000    4.381836    2.730242    3.489543
    5.300000    4.211847    3.053880    4.024180
    5.400000    4.132303    3.297163    4.626690
    5.500000    3.935852    3.316457    4.808402
    5.600000    3.619700    3.368657    4.277935
    5.700000    3.582063    3.421381    3.966750
    5.800000    3.456295    3.461265    3.937646
    5.900000    2.952864    3.203853    3.806964
    6.000000    2.719701    2.838252    3.583562
    6.100000    2.517529    2.566032    3.440664
    6.200000    2.273964    2.440143    3.213451
    6.300000    2.230125    2.318145    2.849055
    6.400000    2.187141    2.335869    2.590218
    6.500000    2.105471    2.396366    2.596037
    6.600000    2.166309    2.579350    2.696738
    6.700000    2.222817    2.932150    2.906687
    6.800000    2.346209    3.186673    3.073550
    6.900000    2.751137    3.099732    3.067700
    7.000000    3.152881    3.260654    3.127863
    7.100000    3.417074    3.422037    3.230906
    7.200000    3.520120    3.428274    3.313461
    7.300000    3.543542    3.509219    3.360919
    7.400000    3.593087    3.790882    3.610825
    7.500000    3.789236    3.976134    3.899436
    7.600000    3.938339    4.161451    4.132752
    7.700000    4.000770    4.272294    4.202175
    7.800000    3.935360    4.130995    4.063221
    7.900000    3.776830    3.848128    4.141508
    8.000000    3.826609    3.732014    4.119703
    8.100000    3.803939    3.795505    3.810875
    8.200000    3.557865    3.874217    3.667347
    8.300000    3.542433    3.765184    3.738226
    8.400000    3.530983    3.524071    3.738184
    8.500000    3.499694    3.489487    3.656824
    8.600000    3.444819    3.536970    3.591852
    8.700000    3.359363    3.623094    3.560790
    8.800000    3.400358    3.790089    3.478119
    8.900000    3.484458    3.851966    3.509762
    9.000000    3.521435    3.697457    3.533716
    9.100000    3.433170    3.563807    3.434065
    9.200000    3.245343    3.522442    3.372280
    9.300000    3.058955    3.572567    3.274132
    9.400000    2.867765    3.520030    3.115895
    9.500000    2.692761    3.423066    3.089379
    9.600000    2.581190    3.171765    2.988560
    9.700000    2.553996    3.038681    2.822748
    9.800000    2.469658    2.966888    2.774970
    9.900000    2.428298    2.896342    2.731221
   10.000000    2.375897    2.819931    2.632672
   10.100000    2.307176    2.745246    2.576895
   10.200000    2.280439    2.683707    2.530219
   10.300000    2.319510    2.658905    2.482655
   10.400000    2.358223    2.637719    2.459542
   10.500000    2.354111    2.647191    2.422108
   10.600000    2.383496    2.656641    2.417178
   10.700000    2.367611    2.786783    2.435372
   10.800000    2.398107    2.885445    2.442921
   10.900000    2.419395    2.760059    2.476572
   11.000000    2.416399    2.948256    2.517852
   11.100000    2.379742    3.010843    2.492690
   11.200000    2.338920    2.625275    2.463676
   11.300000    2.401287    2.442576    2.549295
   11.400000    2.503329    2.389640    2.600101
   11.500000    2.485295    2.324734    2.565827
   11.600000    2.560782    2.311761    2.530660
   11.700000    2.596823    2.322536    2.543509
   11.800000    2.512553    2.309696    2.522519
   11.900000    2.527752    2.156445    2.362773
   12.000000    2.623894    2.033155    2.205024
   12.100000    2.579019    2.014179    2.108413
   12.200000    2.623959    2.008073    2.048956
   12.300000    2.575543    1.949630    1.977420
   12.400000    2.601065    1.909084    1.926823
   12.500000    2.797098    1.864009    1.926257
   13.000000    2.634363    1.717542    1.802951
   13.500000    2.466354    2.096944    2.038384
   14.000000    1.938513    2.422873    2.384364
   14.500000    1.851701    2.558406    2.629448
   15.000000    1.783280    2.412977    2.263842
   15.500000    1.853011    2.081815    2.025159
   16.000000    1.511974    1.550160    1.445112
   16.500000    1.085183    1.009396    1.077569
   17.000000    1.040408    0.900546    0.938464
   17.500000    0.897698    0.851235    0.876493
   18.000000    0.829164    0.835586    0.770153
   18.500000    0.886909    0.725036    0.681946
   19.000000    0.765506    0.626184    0.587279
   19.500000    0.535092    0.546447    0.550599
   20.000000    0.528194    0.581979    0.565450
   20.500000    0.512995    0.535665    0.532644
   21.000000    0.570561    0.521744    0.533675
   21.500000    0.453346    0.411474    0.390292
   22.000000    0.528386    0.490822    0.572145
   22.500000    0.461098    0.493427    0.484056
   23.000000    0.360604    0.356779    0.376068
```

Every transition under 30 eV was moved up by the 0.722 eV that brings the gap to HSE06's, with its dipole kept, and ε₁ was found again. That takes the mean static permittivity from 3.74 to 3.50, with principal values from 3.41 to 3.57.

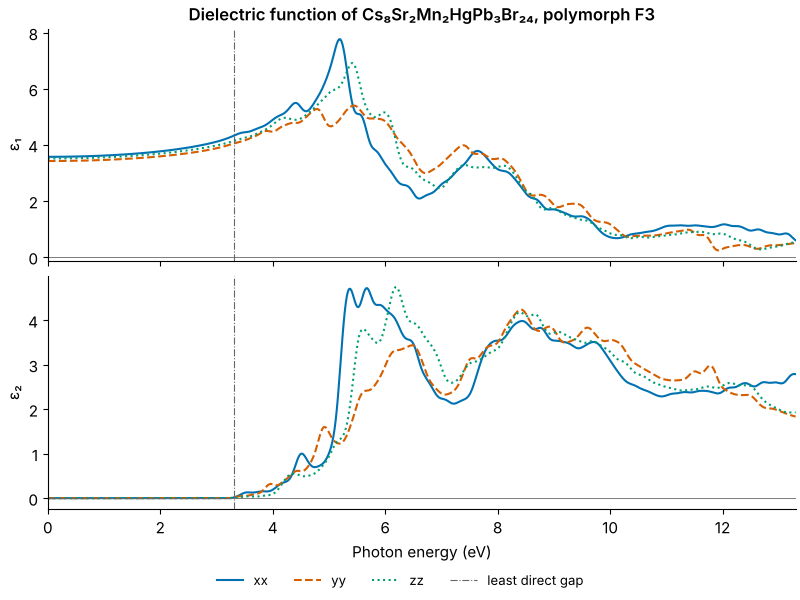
Ordering F3-21 (P1). The real (top) and imaginary (bottom) diagonal parts of the dielectric tensor from independent transitions in r²SCAN+rVV10+U, moved up by 0.72 eV to HSE06's gap, smoothed by 0.05 eV.

The table gives the tensor that results, in the axes above, each value as a mean over 0.02 eV. The complex index is n + ik = √ε, the absorption coefficient is α = 4πk/λ, and the reflectance face on is |(√ε − 1)/(√ε + 1)|². In the table n, k and α are those of the mean of the tensor's diagonal, and R is the mean over its three principal polarisations.

| Energy (eV) | ε₁ xx | ε₁ yy | ε₁ zz | ε₁ xy | ε₁ xz | ε₁ yz | ε₂ xx | ε₂ yy | ε₂ zz | ε₂ xy | ε₂ xz | ε₂ yz | n | k | α (1/µm) | R (%) |
| --- | --- | --- | --- | --- | --- | --- | --- | --- | --- | --- | --- | --- | --- | --- | --- | --- |
| 0.0 | 3.57 | 3.42 | 3.51 | 0.00 | 0.00 | -0.04 | 0.00 | 0.00 | 0.00 | 0.00 | 0.00 | 0.00 | 1.871 | 0.000 | 0.00 | 9.2 |
| 0.5 | 3.58 | 3.43 | 3.52 | 0.00 | 0.00 | -0.04 | 0.00 | 0.00 | 0.00 | 0.00 | 0.00 | 0.00 | 1.874 | 0.000 | 0.00 | 9.2 |
| 1.0 | 3.62 | 3.46 | 3.55 | 0.00 | 0.00 | -0.04 | 0.00 | 0.00 | 0.00 | 0.00 | 0.00 | 0.00 | 1.882 | 0.000 | 0.00 | 9.4 |
| 1.5 | 3.68 | 3.51 | 3.61 | 0.00 | 0.00 | -0.04 | 0.00 | 0.00 | 0.00 | 0.00 | 0.00 | 0.00 | 1.897 | 0.000 | 0.00 | 9.6 |
| 2.0 | 3.77 | 3.59 | 3.69 | 0.00 | -0.01 | -0.05 | 0.00 | 0.00 | 0.00 | 0.00 | 0.00 | 0.00 | 1.919 | 0.000 | 0.00 | 9.9 |
| 2.4 | 3.87 | 3.68 | 3.78 | 0.00 | -0.01 | -0.05 | 0.00 | 0.00 | 0.00 | 0.00 | 0.00 | 0.00 | 1.943 | 0.000 | 0.00 | 10.3 |
| 2.5 | 3.90 | 3.70 | 3.81 | -0.01 | -0.01 | -0.05 | 0.00 | 0.00 | 0.00 | 0.00 | 0.00 | 0.00 | 1.950 | 0.000 | 0.00 | 10.4 |
| 2.6 | 3.94 | 3.73 | 3.83 | -0.01 | -0.01 | -0.05 | 0.00 | 0.00 | 0.00 | 0.00 | 0.00 | 0.00 | 1.958 | 0.000 | 0.00 | 10.5 |
| 2.7 | 3.97 | 3.76 | 3.87 | -0.01 | -0.01 | -0.05 | 0.00 | 0.00 | 0.00 | 0.00 | 0.00 | 0.00 | 1.967 | 0.000 | 0.00 | 10.6 |
| 2.8 | 4.02 | 3.80 | 3.90 | -0.01 | -0.01 | -0.05 | 0.00 | 0.00 | 0.00 | 0.00 | 0.00 | 0.00 | 1.976 | 0.000 | 0.00 | 10.8 |
| 2.9 | 4.06 | 3.84 | 3.94 | -0.01 | -0.01 | -0.05 | 0.00 | 0.00 | 0.00 | 0.00 | 0.00 | 0.00 | 1.986 | 0.000 | 0.00 | 10.9 |
| 3.0 | 4.11 | 3.88 | 3.98 | -0.01 | -0.01 | -0.06 | 0.00 | 0.00 | 0.00 | 0.00 | 0.00 | 0.00 | 1.997 | 0.000 | 0.00 | 11.1 |
| 3.1 | 4.17 | 3.93 | 4.02 | -0.01 | 0.00 | -0.06 | 0.00 | 0.00 | 0.00 | 0.00 | 0.00 | 0.00 | 2.010 | 0.000 | 0.00 | 11.3 |
| 3.2 | 4.24 | 3.98 | 4.07 | 0.00 | 0.00 | -0.06 | 0.00 | 0.00 | 0.00 | 0.00 | 0.00 | 0.00 | 2.024 | 0.000 | 0.00 | 11.5 |
| 3.3 | 4.32 | 4.05 | 4.13 | 0.00 | 0.00 | -0.05 | 0.00 | 0.00 | 0.00 | 0.00 | 0.00 | 0.00 | 2.041 | 0.000 | 0.00 | 11.7 |
| 3.4 | 4.41 | 4.10 | 4.20 | -0.01 | 0.00 | -0.05 | 0.06 | 0.04 | 0.02 | 0.02 | 0.01 | 0.01 | 2.058 | 0.010 | 0.33 | 12.0 |
| 3.5 | 4.45 | 4.15 | 4.25 | -0.03 | -0.02 | -0.06 | 0.13 | 0.05 | 0.04 | 0.02 | 0.01 | 0.03 | 2.070 | 0.018 | 0.64 | 12.1 |
| 3.6 | 4.47 | 4.24 | 4.30 | -0.05 | -0.02 | -0.09 | 0.12 | 0.06 | 0.04 | 0.00 | 0.00 | 0.04 | 2.082 | 0.018 | 0.66 | 12.3 |
| 3.7 | 4.57 | 4.31 | 4.38 | -0.04 | -0.01 | -0.11 | 0.13 | 0.09 | 0.03 | -0.02 | -0.01 | 0.03 | 2.102 | 0.020 | 0.76 | 12.6 |
| 3.8 | 4.63 | 4.44 | 4.48 | -0.01 | 0.01 | -0.13 | 0.16 | 0.13 | 0.05 | -0.03 | -0.01 | 0.00 | 2.125 | 0.027 | 1.02 | 13.0 |
| 3.9 | 4.73 | 4.52 | 4.57 | -0.02 | 0.01 | -0.13 | 0.14 | 0.29 | 0.06 | 0.00 | 0.02 | -0.04 | 2.147 | 0.039 | 1.54 | 13.3 |
| 4.0 | 4.90 | 4.44 | 4.72 | -0.05 | -0.01 | -0.08 | 0.18 | 0.33 | 0.08 | -0.02 | 0.02 | -0.07 | 2.165 | 0.045 | 1.83 | 13.6 |
| 4.1 | 5.03 | 4.57 | 4.89 | -0.02 | -0.01 | -0.05 | 0.29 | 0.27 | 0.19 | -0.04 | 0.03 | -0.02 | 2.199 | 0.057 | 2.39 | 14.1 |
| 4.2 | 5.10 | 4.69 | 4.98 | -0.03 | -0.02 | -0.09 | 0.36 | 0.39 | 0.39 | -0.03 | 0.03 | -0.01 | 2.221 | 0.086 | 3.65 | 14.4 |
| 4.3 | 5.32 | 4.77 | 4.93 | -0.04 | -0.04 | -0.07 | 0.40 | 0.48 | 0.54 | -0.08 | 0.05 | -0.01 | 2.240 | 0.106 | 4.62 | 14.7 |
| 4.4 | 5.56 | 4.78 | 4.88 | 0.04 | -0.09 | -0.09 | 0.71 | 0.63 | 0.56 | -0.11 | 0.02 | 0.05 | 2.257 | 0.140 | 6.22 | 15.0 |
| 4.5 | 5.34 | 4.80 | 4.93 | 0.09 | -0.08 | -0.18 | 1.08 | 0.60 | 0.50 | -0.01 | -0.02 | 0.01 | 2.247 | 0.161 | 7.35 | 15.0 |
| 4.6 | 5.15 | 5.01 | 5.07 | 0.02 | -0.06 | -0.10 | 0.88 | 0.65 | 0.49 | 0.03 | -0.01 | -0.10 | 2.258 | 0.149 | 6.94 | 15.1 |
| 4.7 | 5.37 | 5.18 | 5.23 | -0.02 | -0.11 | 0.02 | 0.69 | 0.85 | 0.52 | 0.00 | -0.02 | 0.03 | 2.298 | 0.149 | 7.10 | 15.7 |
| 4.8 | 5.70 | 5.35 | 5.44 | -0.01 | -0.11 | -0.10 | 0.71 | 1.22 | 0.60 | -0.05 | -0.08 | 0.19 | 2.351 | 0.179 | 8.71 | 16.5 |
| 4.9 | 6.07 | 4.99 | 5.63 | 0.03 | -0.11 | -0.29 | 0.77 | 1.68 | 0.74 | -0.06 | -0.11 | 0.16 | 2.369 | 0.224 | 11.14 | 17.0 |
| 5.0 | 6.59 | 4.61 | 5.86 | 0.06 | -0.08 | -0.28 | 0.98 | 1.48 | 0.92 | -0.05 | -0.24 | 0.07 | 2.396 | 0.235 | 11.92 | 17.3 |
| 5.1 | 7.32 | 4.72 | 5.98 | 0.15 | 0.15 | -0.43 | 1.42 | 1.26 | 1.22 | -0.03 | -0.27 | 0.23 | 2.465 | 0.264 | 13.64 | 18.2 |
| 5.2 | 7.99 | 4.91 | 6.06 | 0.15 | 0.20 | -0.78 | 2.91 | 1.20 | 1.32 | 0.19 | -0.08 | -0.04 | 2.539 | 0.356 | 18.77 | 19.4 |
| 5.3 | 6.99 | 5.22 | 6.51 | -0.09 | 0.20 | -0.68 | 4.59 | 1.34 | 1.49 | 0.22 | -0.06 | -0.36 | 2.545 | 0.486 | 26.11 | 20.5 |
| 5.4 | 5.49 | 5.40 | 7.02 | -0.15 | 0.27 | -0.72 | 4.77 | 1.67 | 2.27 | 0.11 | 0.04 | -0.48 | 2.510 | 0.579 | 31.68 | 21.0 |
| 5.5 | 5.04 | 5.40 | 6.67 | -0.27 | 0.26 | -0.62 | 4.16 | 2.12 | 3.52 | 0.05 | 0.20 | -0.98 | 2.477 | 0.659 | 36.75 | 21.0 |
| 5.6 | 5.10 | 5.11 | 5.67 | -0.34 | 0.16 | 0.03 | 4.56 | 2.42 | 3.86 | -0.21 | 0.46 | -1.13 | 2.418 | 0.747 | 42.41 | 21.2 |
| 5.7 | 4.17 | 4.92 | 5.16 | -0.06 | -0.31 | 0.31 | 4.79 | 2.41 | 3.69 | -0.48 | 0.55 | -0.71 | 2.316 | 0.783 | 45.25 | 20.7 |
| 5.8 | 3.83 | 4.95 | 4.96 | 0.32 | -0.57 | 0.21 | 4.31 | 2.50 | 3.53 | -0.32 | 0.17 | -0.56 | 2.271 | 0.759 | 44.62 | 20.0 |
| 5.9 | 3.67 | 4.92 | 5.06 | 0.34 | -0.60 | 0.21 | 4.38 | 2.69 | 3.44 | -0.03 | -0.12 | -0.58 | 2.268 | 0.772 | 46.18 | 20.1 |
| 6.0 | 3.29 | 4.87 | 5.21 | 0.21 | -0.48 | 0.33 | 4.25 | 2.98 | 3.87 | 0.09 | -0.45 | -0.62 | 2.264 | 0.817 | 49.70 | 20.4 |
| 6.1 | 3.07 | 4.60 | 4.91 | 0.15 | -0.18 | 0.46 | 4.15 | 3.26 | 4.48 | 0.08 | -0.66 | -0.51 | 2.232 | 0.888 | 54.90 | 20.8 |
| 6.2 | 2.74 | 4.25 | 4.03 | 0.15 | 0.27 | 0.54 | 4.00 | 3.33 | 4.86 | 0.12 | -0.62 | -0.40 | 2.139 | 0.950 | 59.68 | 20.8 |
| 6.3 | 2.56 | 4.07 | 3.31 | 0.07 | 0.48 | 0.54 | 3.68 | 3.35 | 4.41 | 0.20 | -0.24 | -0.26 | 2.044 | 0.932 | 59.50 | 19.7 |
| 6.4 | 2.57 | 3.84 | 3.21 | -0.03 | 0.33 | 0.53 | 3.55 | 3.40 | 3.99 | 0.15 | 0.11 | -0.21 | 2.008 | 0.908 | 58.92 | 18.9 |
| 6.5 | 2.28 | 3.54 | 3.16 | 0.00 | -0.03 | 0.57 | 3.54 | 3.47 | 3.94 | 0.10 | 0.11 | -0.15 | 1.964 | 0.929 | 61.23 | 18.9 |
| 6.6 | 2.03 | 3.14 | 2.88 | -0.02 | -0.08 | 0.62 | 3.07 | 3.28 | 3.86 | 0.18 | -0.21 | 0.00 | 1.874 | 0.909 | 60.79 | 17.7 |
| 6.7 | 2.18 | 2.96 | 2.73 | -0.15 | 0.18 | 0.53 | 2.74 | 2.92 | 3.61 | 0.14 | -0.32 | 0.17 | 1.827 | 0.845 | 57.39 | 16.1 |
| 6.8 | 2.25 | 3.05 | 2.65 | -0.16 | 0.36 | 0.41 | 2.57 | 2.61 | 3.48 | 0.03 | -0.17 | 0.23 | 1.812 | 0.796 | 54.88 | 15.2 |
| 6.9 | 2.37 | 3.17 | 2.50 | -0.11 | 0.38 | 0.31 | 2.32 | 2.47 | 3.28 | 0.00 | 0.01 | 0.27 | 1.799 | 0.747 | 52.28 | 14.3 |
| 7.0 | 2.61 | 3.32 | 2.42 | -0.13 | 0.32 | 0.16 | 2.23 | 2.34 | 2.94 | -0.02 | 0.15 | 0.24 | 1.806 | 0.692 | 49.12 | 13.6 |
| 7.1 | 2.71 | 3.53 | 2.67 | -0.11 | 0.20 | 0.11 | 2.21 | 2.33 | 2.61 | -0.08 | 0.24 | 0.10 | 1.841 | 0.647 | 46.55 | 13.3 |
| 7.2 | 2.90 | 3.70 | 2.96 | -0.07 | 0.05 | 0.21 | 2.10 | 2.38 | 2.59 | -0.12 | 0.23 | 0.05 | 1.890 | 0.623 | 45.48 | 13.6 |
| 7.3 | 3.13 | 3.91 | 3.18 | 0.01 | -0.02 | 0.25 | 2.16 | 2.53 | 2.67 | -0.13 | 0.10 | 0.13 | 1.950 | 0.628 | 46.49 | 14.3 |
| 7.4 | 3.28 | 4.02 | 3.30 | 0.06 | 0.08 | 0.19 | 2.21 | 2.84 | 2.87 | -0.07 | 0.06 | 0.15 | 1.993 | 0.662 | 49.65 | 15.2 |
| 7.5 | 3.55 | 3.82 | 3.23 | 0.04 | 0.10 | 0.21 | 2.29 | 3.17 | 3.05 | -0.02 | 0.12 | 0.14 | 2.008 | 0.707 | 53.71 | 15.9 |
| 7.6 | 3.80 | 3.64 | 3.18 | 0.00 | 0.06 | 0.20 | 2.64 | 3.12 | 3.06 | 0.00 | 0.18 | 0.21 | 2.018 | 0.729 | 56.12 | 16.3 |
| 7.7 | 3.77 | 3.72 | 3.21 | -0.05 | -0.04 | 0.13 | 3.07 | 3.21 | 3.12 | -0.04 | 0.17 | 0.19 | 2.038 | 0.769 | 60.01 | 17.0 |
| 7.8 | 3.55 | 3.61 | 3.21 | 0.01 | -0.04 | 0.18 | 3.38 | 3.40 | 3.21 | -0.13 | 0.11 | 0.17 | 2.032 | 0.820 | 64.82 | 17.6 |
| 7.9 | 3.31 | 3.48 | 3.17 | 0.11 | -0.06 | 0.19 | 3.52 | 3.43 | 3.30 | -0.11 | 0.10 | 0.30 | 2.011 | 0.850 | 68.02 | 17.8 |
| 8.0 | 3.11 | 3.51 | 3.20 | 0.17 | -0.06 | 0.02 | 3.54 | 3.47 | 3.34 | -0.03 | 0.07 | 0.36 | 2.004 | 0.861 | 69.82 | 17.9 |
| 8.1 | 3.07 | 3.52 | 3.28 | 0.16 | -0.05 | -0.07 | 3.56 | 3.73 | 3.54 | 0.10 | 0.06 | 0.22 | 2.022 | 0.892 | 73.25 | 18.5 |
| 8.2 | 3.02 | 3.32 | 3.20 | 0.03 | -0.06 | 0.00 | 3.74 | 3.95 | 3.84 | 0.14 | 0.06 | 0.19 | 2.021 | 0.951 | 79.02 | 19.4 |
| 8.3 | 2.79 | 3.11 | 2.97 | -0.01 | -0.08 | -0.02 | 3.91 | 4.12 | 4.09 | 0.07 | 0.03 | 0.20 | 1.996 | 1.013 | 85.21 | 20.2 |
| 8.4 | 2.55 | 2.77 | 2.60 | -0.02 | -0.05 | -0.03 | 3.98 | 4.26 | 4.21 | 0.08 | 0.00 | 0.22 | 1.944 | 1.068 | 90.93 | 20.7 |
| 8.5 | 2.26 | 2.36 | 2.33 | -0.05 | -0.04 | -0.10 | 3.97 | 4.18 | 4.08 | 0.07 | 0.02 | 0.21 | 1.871 | 1.090 | 93.87 | 20.6 |
| 8.6 | 2.09 | 2.17 | 2.25 | -0.09 | -0.06 | -0.11 | 3.80 | 3.89 | 4.10 | 0.06 | 0.02 | 0.16 | 1.826 | 1.077 | 93.88 | 20.1 |
| 8.7 | 2.08 | 2.21 | 1.93 | -0.13 | -0.06 | -0.11 | 3.80 | 3.74 | 4.16 | -0.02 | -0.03 | 0.16 | 1.801 | 1.083 | 95.48 | 20.1 |
| 8.8 | 1.82 | 2.23 | 1.67 | -0.05 | -0.01 | -0.15 | 3.85 | 3.78 | 3.89 | -0.10 | -0.01 | 0.15 | 1.759 | 1.091 | 97.31 | 20.1 |
| 8.9 | 1.67 | 2.09 | 1.72 | 0.02 | -0.05 | -0.17 | 3.60 | 3.87 | 3.68 | -0.06 | 0.01 | 0.08 | 1.728 | 1.075 | 96.96 | 19.6 |
| 9.0 | 1.71 | 1.83 | 1.76 | 0.02 | -0.05 | -0.12 | 3.54 | 3.82 | 3.72 | -0.02 | -0.06 | 0.06 | 1.712 | 1.078 | 98.30 | 19.6 |
| 9.1 | 1.64 | 1.76 | 1.62 | 0.00 | 0.02 | -0.12 | 3.54 | 3.56 | 3.75 | -0.03 | -0.05 | 0.11 | 1.682 | 1.075 | 99.11 | 19.4 |
| 9.2 | 1.57 | 1.88 | 1.51 | 0.03 | 0.00 | -0.19 | 3.51 | 3.48 | 3.67 | -0.05 | -0.02 | 0.12 | 1.669 | 1.065 | 99.29 | 19.2 |
| 9.3 | 1.47 | 1.89 | 1.44 | 0.06 | 0.01 | -0.26 | 3.46 | 3.53 | 3.60 | 0.00 | -0.03 | 0.06 | 1.655 | 1.067 | 100.59 | 19.3 |
| 9.4 | 1.43 | 1.91 | 1.38 | 0.04 | 0.04 | -0.28 | 3.36 | 3.59 | 3.57 | 0.03 | -0.02 | -0.03 | 1.646 | 1.065 | 101.48 | 19.2 |
| 9.5 | 1.47 | 1.84 | 1.31 | -0.01 | 0.05 | -0.26 | 3.38 | 3.76 | 3.50 | 0.03 | 0.02 | -0.13 | 1.644 | 1.079 | 103.85 | 19.4 |
| 9.6 | 1.38 | 1.58 | 1.32 | -0.01 | 0.01 | -0.17 | 3.47 | 3.86 | 3.49 | -0.01 | 0.05 | -0.23 | 1.629 | 1.107 | 107.71 | 19.9 |
| 9.7 | 1.21 | 1.33 | 1.17 | 0.01 | -0.03 | -0.03 | 3.52 | 3.74 | 3.55 | 0.01 | 0.02 | -0.20 | 1.589 | 1.134 | 111.53 | 20.4 |
| 9.8 | 0.96 | 1.25 | 1.03 | -0.01 | -0.01 | 0.00 | 3.47 | 3.58 | 3.46 | 0.00 | 0.00 | -0.10 | 1.540 | 1.137 | 112.93 | 20.5 |
| 9.9 | 0.79 | 1.24 | 0.95 | 0.00 | 0.00 | -0.06 | 3.29 | 3.51 | 3.38 | 0.00 | 0.01 | -0.09 | 1.505 | 1.127 | 113.10 | 20.3 |
| 10.0 | 0.70 | 1.18 | 0.84 | -0.01 | -0.01 | -0.04 | 3.10 | 3.56 | 3.30 | -0.01 | 0.01 | -0.14 | 1.474 | 1.126 | 114.12 | 20.3 |
| 10.1 | 0.67 | 1.01 | 0.78 | 0.03 | 0.00 | 0.01 | 2.91 | 3.54 | 3.14 | -0.03 | 0.01 | -0.12 | 1.435 | 1.113 | 113.98 | 20.0 |
| 10.2 | 0.68 | 0.83 | 0.80 | 0.05 | -0.01 | 0.00 | 2.73 | 3.46 | 3.09 | 0.03 | 0.02 | -0.08 | 1.407 | 1.099 | 113.63 | 19.6 |
| 10.3 | 0.76 | 0.69 | 0.69 | 0.01 | -0.02 | -0.03 | 2.60 | 3.23 | 3.03 | 0.05 | -0.01 | -0.07 | 1.370 | 1.078 | 112.51 | 19.1 |
| 10.4 | 0.83 | 0.74 | 0.66 | -0.03 | 0.01 | -0.05 | 2.56 | 3.06 | 2.85 | 0.05 | -0.01 | -0.12 | 1.353 | 1.043 | 109.91 | 18.3 |
| 10.5 | 0.83 | 0.76 | 0.73 | -0.05 | 0.00 | -0.02 | 2.49 | 2.98 | 2.78 | -0.01 | 0.01 | -0.16 | 1.347 | 1.021 | 108.64 | 17.7 |
| 10.6 | 0.89 | 0.76 | 0.70 | -0.01 | -0.01 | 0.02 | 2.44 | 2.91 | 2.75 | -0.04 | -0.02 | -0.18 | 1.340 | 1.006 | 108.09 | 17.3 |
| 10.7 | 0.90 | 0.76 | 0.69 | 0.04 | 0.04 | 0.09 | 2.39 | 2.84 | 2.65 | -0.02 | -0.02 | -0.15 | 1.328 | 0.989 | 107.21 | 16.9 |
| 10.8 | 0.95 | 0.77 | 0.73 | 0.02 | 0.05 | 0.08 | 2.32 | 2.76 | 2.58 | 0.04 | 0.03 | -0.12 | 1.322 | 0.967 | 105.81 | 16.4 |
| 10.9 | 1.03 | 0.80 | 0.74 | -0.03 | 0.01 | 0.10 | 2.28 | 2.69 | 2.54 | 0.01 | 0.05 | -0.13 | 1.323 | 0.946 | 104.50 | 15.9 |
| 11.0 | 1.11 | 0.85 | 0.77 | -0.01 | -0.01 | 0.13 | 2.30 | 2.66 | 2.49 | -0.02 | 0.05 | -0.11 | 1.334 | 0.931 | 103.85 | 15.5 |
| 11.1 | 1.12 | 0.88 | 0.79 | 0.02 | -0.03 | 0.16 | 2.36 | 2.64 | 2.47 | -0.02 | 0.04 | -0.09 | 1.339 | 0.929 | 104.54 | 15.5 |
| 11.2 | 1.13 | 0.91 | 0.81 | 0.03 | -0.03 | 0.17 | 2.35 | 2.65 | 2.43 | 0.02 | 0.02 | -0.03 | 1.343 | 0.923 | 104.74 | 15.3 |
| 11.3 | 1.13 | 0.94 | 0.86 | 0.01 | -0.03 | 0.15 | 2.39 | 2.66 | 2.41 | 0.03 | 0.02 | -0.02 | 1.351 | 0.921 | 105.43 | 15.3 |
| 11.4 | 1.10 | 1.00 | 0.88 | 0.00 | -0.05 | 0.16 | 2.38 | 2.74 | 2.44 | 0.04 | 0.01 | 0.00 | 1.361 | 0.925 | 106.92 | 15.4 |
| 11.5 | 1.14 | 0.86 | 0.89 | -0.04 | -0.03 | 0.17 | 2.38 | 2.89 | 2.44 | 0.02 | -0.03 | 0.05 | 1.361 | 0.944 | 110.03 | 15.8 |
| 11.6 | 1.11 | 0.76 | 0.91 | -0.01 | 0.01 | 0.10 | 2.42 | 2.78 | 2.47 | -0.01 | 0.00 | 0.08 | 1.350 | 0.946 | 111.27 | 15.9 |
| 11.7 | 1.09 | 0.81 | 0.88 | -0.03 | -0.03 | 0.10 | 2.41 | 2.89 | 2.51 | 0.01 | 0.02 | 0.04 | 1.358 | 0.959 | 113.77 | 16.2 |
| 11.8 | 1.06 | 0.49 | 0.81 | -0.02 | -0.03 | 0.11 | 2.39 | 3.03 | 2.51 | -0.04 | -0.02 | 0.07 | 1.332 | 0.993 | 118.71 | 17.1 |
| 11.9 | 1.09 | 0.19 | 0.82 | 0.02 | 0.00 | 0.11 | 2.34 | 2.72 | 2.46 | -0.03 | -0.03 | 0.09 | 1.285 | 0.976 | 117.67 | 17.0 |
| 12.0 | 1.18 | 0.30 | 0.85 | 0.03 | 0.01 | 0.09 | 2.38 | 2.45 | 2.53 | 0.00 | -0.01 | 0.14 | 1.294 | 0.948 | 115.32 | 16.3 |
| 12.1 | 1.14 | 0.35 | 0.76 | 0.02 | 0.02 | 0.00 | 2.50 | 2.41 | 2.60 | 0.02 | 0.01 | 0.15 | 1.296 | 0.964 | 118.23 | 16.7 |
| 12.2 | 1.09 | 0.40 | 0.65 | 0.00 | 0.00 | -0.02 | 2.48 | 2.33 | 2.58 | 0.02 | 0.04 | 0.09 | 1.280 | 0.961 | 118.86 | 16.6 |
| 12.3 | 1.11 | 0.43 | 0.60 | 0.00 | -0.04 | -0.02 | 2.54 | 2.32 | 2.53 | 0.02 | 0.04 | 0.08 | 1.280 | 0.962 | 119.98 | 16.6 |
| 12.4 | 1.01 | 0.44 | 0.55 | -0.02 | -0.06 | -0.03 | 2.60 | 2.32 | 2.54 | 0.03 | 0.00 | 0.07 | 1.273 | 0.977 | 122.74 | 17.0 |
| 12.5 | 0.92 | 0.36 | 0.42 | -0.05 | -0.05 | -0.04 | 2.53 | 2.32 | 2.54 | 0.01 | -0.03 | 0.05 | 1.244 | 0.991 | 125.54 | 17.5 |
| 12.6 | 0.99 | 0.28 | 0.28 | -0.04 | -0.01 | -0.03 | 2.50 | 2.19 | 2.41 | -0.03 | -0.02 | 0.04 | 1.212 | 0.976 | 124.64 | 17.4 |
| 12.7 | 0.96 | 0.32 | 0.27 | 0.01 | -0.05 | -0.06 | 2.62 | 2.05 | 2.23 | -0.06 | 0.02 | 0.04 | 1.199 | 0.960 | 123.54 | 17.1 |
| 12.8 | 0.86 | 0.41 | 0.31 | 0.05 | -0.10 | -0.09 | 2.59 | 2.01 | 2.12 | -0.02 | -0.05 | -0.02 | 1.190 | 0.942 | 122.23 | 16.5 |
| 12.9 | 0.86 | 0.42 | 0.35 | 0.03 | -0.02 | -0.03 | 2.60 | 2.02 | 2.06 | 0.03 | -0.12 | -0.08 | 1.191 | 0.935 | 122.25 | 16.3 |
| 13.0 | 0.78 | 0.42 | 0.38 | -0.02 | 0.05 | 0.04 | 2.59 | 1.96 | 1.99 | 0.02 | -0.07 | -0.05 | 1.178 | 0.927 | 122.12 | 16.0 |
| 13.1 | 0.85 | 0.44 | 0.44 | -0.01 | 0.05 | 0.04 | 2.58 | 1.92 | 1.93 | -0.01 | -0.04 | -0.01 | 1.182 | 0.906 | 120.29 | 15.5 |
| 13.2 | 0.81 | 0.47 | 0.50 | 0.00 | 0.05 | 0.03 | 2.77 | 1.87 | 1.92 | -0.01 | -0.02 | 0.00 | 1.196 | 0.915 | 122.40 | 15.5 |
| 13.3 | 0.55 | 0.51 | 0.52 | 0.01 | 0.05 | 0.03 | 2.78 | 1.83 | 1.93 | -0.01 | 0.01 | 0.01 | 1.176 | 0.925 | 124.76 | 15.8 |
| 13.5 | 0.47 | 0.60 | 0.52 | 0.00 | -0.01 | 0.03 | 2.52 | 1.79 | 1.90 | 0.01 | 0.04 | -0.01 | 1.155 | 0.896 | 122.66 | 15.1 |
| 14.0 | 0.12 | 0.97 | 0.82 | -0.02 | -0.05 | -0.01 | 2.56 | 1.89 | 1.86 | 0.04 | -0.03 | 0.03 | 1.191 | 0.884 | 125.47 | 14.8 |
| 14.5 | -0.16 | 0.87 | 0.80 | 0.03 | 0.02 | -0.03 | 2.25 | 2.34 | 2.25 | 0.00 | 0.00 | 0.00 | 1.191 | 0.956 | 140.48 | 17.4 |
| 15.0 | -0.01 | 0.50 | 0.55 | 0.01 | 0.00 | 0.07 | 1.93 | 2.55 | 2.50 | -0.06 | 0.03 | 0.02 | 1.162 | 1.001 | 152.19 | 18.5 |
| 15.5 | 0.00 | 0.08 | -0.07 | -0.01 | -0.01 | 0.03 | 1.70 | 2.49 | 2.53 | -0.01 | -0.04 | 0.06 | 1.059 | 1.057 | 166.02 | 20.9 |
| 16.0 | -0.07 | -0.43 | -0.40 | -0.01 | 0.00 | -0.08 | 1.86 | 2.11 | 2.14 | 0.03 | 0.02 | 0.06 | 0.937 | 1.087 | 176.22 | 23.9 |
| 16.5 | -0.38 | -0.61 | -0.65 | -0.03 | -0.02 | -0.04 | 1.62 | 1.76 | 1.66 | -0.01 | -0.01 | -0.06 | 0.781 | 1.076 | 179.88 | 27.8 |
| 17.0 | -0.49 | -0.72 | -0.59 | -0.01 | 0.00 | -0.01 | 1.31 | 1.23 | 1.23 | -0.01 | -0.01 | 0.01 | 0.629 | 0.999 | 172.06 | 31.1 |
| 17.5 | -0.22 | -0.37 | -0.38 | 0.02 | 0.01 | 0.02 | 1.09 | 0.94 | 1.04 | 0.00 | 0.00 | -0.02 | 0.611 | 0.835 | 148.06 | 25.9 |
| 18.0 | -0.18 | -0.20 | -0.25 | 0.01 | 0.00 | -0.01 | 0.93 | 0.85 | 0.90 | 0.00 | 0.02 | -0.01 | 0.594 | 0.751 | 136.94 | 23.5 |
| 18.5 | -0.07 | -0.12 | -0.18 | 0.01 | 0.01 | 0.03 | 0.83 | 0.87 | 0.80 | 0.01 | -0.01 | 0.00 | 0.600 | 0.695 | 130.38 | 21.2 |
| 19.0 | 0.01 | -0.12 | -0.11 | -0.01 | 0.01 | 0.00 | 0.99 | 0.81 | 0.74 | 0.01 | -0.01 | 0.01 | 0.622 | 0.679 | 130.82 | 19.9 |
| 19.5 | -0.05 | -0.05 | -0.06 | 0.00 | 0.00 | 0.00 | 0.76 | 0.64 | 0.62 | -0.01 | 0.00 | 0.00 | 0.558 | 0.602 | 119.08 | 20.1 |
| 20.0 | -0.08 | 0.02 | 0.05 | -0.01 | 0.00 | 0.00 | 0.57 | 0.59 | 0.58 | 0.01 | 0.00 | 0.01 | 0.537 | 0.540 | 109.39 | 19.1 |
| 20.5 | 0.09 | 0.15 | 0.16 | -0.01 | 0.00 | 0.00 | 0.50 | 0.55 | 0.53 | 0.00 | 0.00 | 0.01 | 0.582 | 0.452 | 93.89 | 14.1 |
| 21.0 | 0.15 | 0.10 | 0.11 | 0.01 | 0.01 | -0.01 | 0.53 | 0.65 | 0.60 | 0.00 | 0.00 | 0.01 | 0.601 | 0.494 | 105.16 | 14.4 |
| 21.5 | 0.22 | 0.18 | 0.21 | 0.01 | -0.01 | -0.01 | 0.58 | 0.55 | 0.54 | -0.01 | 0.00 | -0.01 | 0.631 | 0.441 | 96.08 | 11.6 |
| 22.0 | 0.07 | 0.17 | 0.14 | 0.00 | 0.00 | -0.02 | 0.52 | 0.54 | 0.50 | 0.01 | -0.01 | -0.04 | 0.576 | 0.453 | 100.95 | 14.5 |
| 22.5 | 0.21 | 0.20 | 0.31 | 0.00 | 0.00 | 0.08 | 0.38 | 0.49 | 0.47 | 0.00 | 0.00 | -0.03 | 0.613 | 0.364 | 83.10 | 10.6 |
| 23.0 | 0.24 | 0.25 | 0.21 | 0.01 | -0.02 | 0.01 | 0.40 | 0.51 | 0.52 | -0.01 | 0.00 | 0.06 | 0.618 | 0.386 | 89.89 | 10.7 |
| 23.5 | 0.19 | 0.12 | 0.12 | 0.00 | 0.00 | -0.02 | 0.56 | 0.42 | 0.42 | 0.00 | 0.00 | 0.02 | 0.560 | 0.416 | 99.03 | 14.3 |

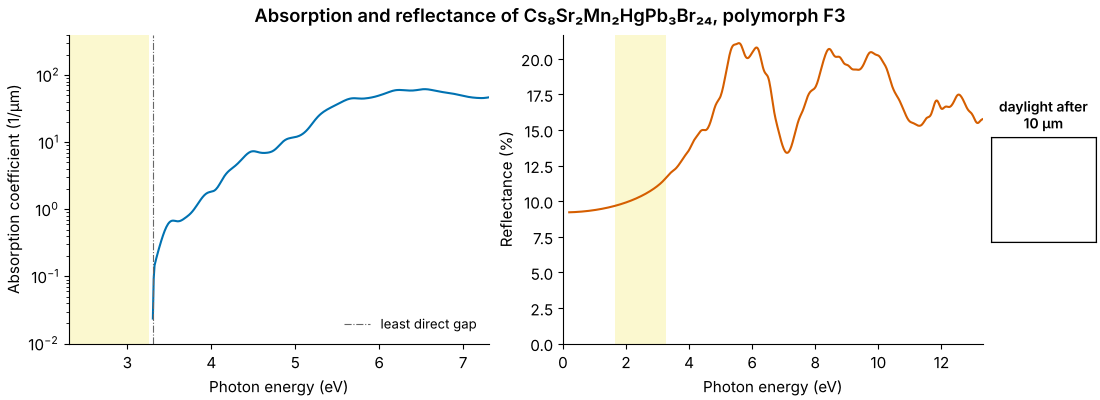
Ordering F3-21 (P1). The absorption coefficient of the mean permittivity (left), and the reflectance face on as a mean over polarisations, smoothed by 0.05 eV (middle), moved up by 0.72 eV to HSE06's gap. Yellow marks the visible range. The square is the colour of daylight after 10 µm of the crystal, with no loss to reflection.

Daylight that has passed 10 µm of the crystal has the CIELAB coordinates L* 100, a* 0, b* 0, which is colourless. With no shift it has L* 99, a* -26, b* 82, which is yellow. Daylight and the eye are the CIE's standards, D65 and the observer of 1931. Excitons, which are left out, absorb below the gap, and so could colour it.

These are the most prominent peaks of the mean ε₂ between bands below 13 eV, after smoothing by 0.1 eV. The shares are those of the transitions within 0.25 eV of each, by the shells on which they start and end.

| Energy (eV) | ε₂ | Largest shares |
| --- | --- | --- |
| 6.18 | 3.94 | Br p → Pb p 32%, Br p → Mn d 21% and Br p → Br p 18% |
| 8.42 | 4.08 | Br p → Cs d 26%, Br p → Sr d 14% and Br p → Br p 11% |

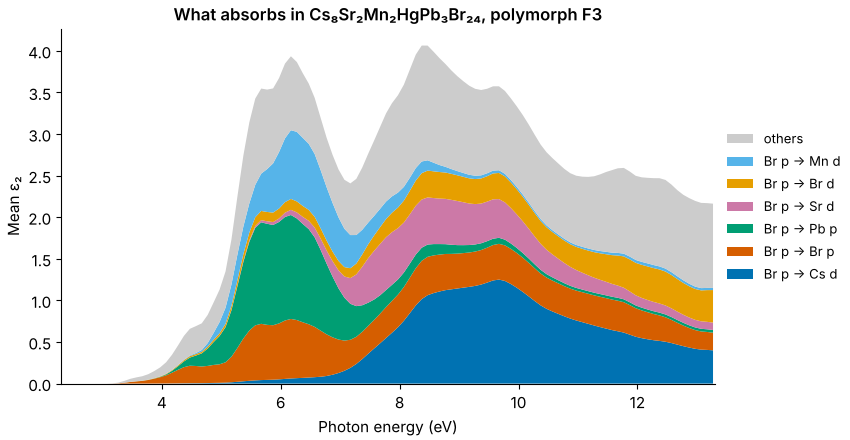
Ordering F3-21 (P1). The mean ε₂, moved up by 0.72 eV to HSE06's gap, smoothed by 0.1 eV and split by the shells on which its transitions start and end. The shares are those at the coarser mesh's points, by the states' weights in the atoms' spheres.

#### Energy loss and films

A fast electron loses energy in proportion to −Im(1/ε), which peaks at a plasmon, where ε₁ passes through zero. A peak at which ε₁ stays far from zero comes from transitions between bands, and the main plasmon can lie above the range shown. Local fields, which are left out, move such peaks, and transitions above 30 eV count here only by their static part. The curve is highest near the end of its range, and isn't reliable there, since local fields can damp such a rise strongly and the calculated bands are running out.

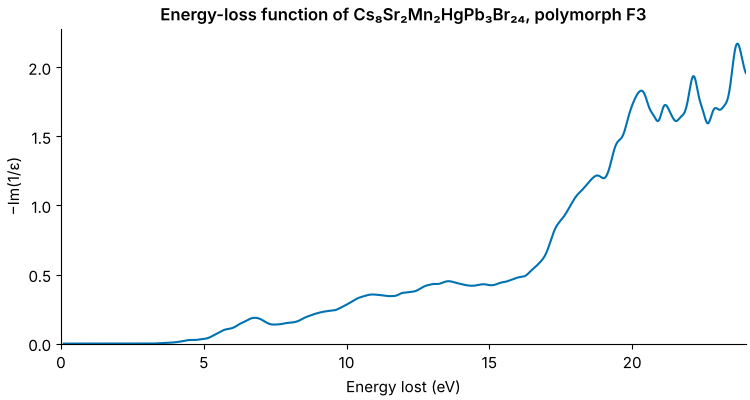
Ordering F3-21 (P1). The loss function of the mean permittivity, as fast electrons would see it at small angles, moved up by 0.72 eV to HSE06's gap, smoothed by 0.1 eV.

| Peak (eV) | −Im(1/ε) | ε₁ there | ε₂ there |
| --- | --- | --- | --- |
| 20.32 | 1.83 | 0.07 | 0.53 |
| 22.14 | 1.94 | 0.14 | 0.44 |

A free-standing film of thickness d passes the share |(1 − r²) e^(iδ) / (1 − r² e^(2iδ))|² of the light, with r = (√ε − 1)/(√ε + 1) and δ = 2π √ε d/λ. The table gives it in %, for the mean permittivity.

| Wavelength (nm) | 50 nm | 200 nm | 1000 nm |
| --- | --- | --- | --- |
| 193 | 4.2 | 0.0 | 0.0 |
| 248 | 46.5 | 6.5 | 0.0 |
| 355 | 61.6 | 60.8 | 38.5 |
| 405 | 63.8 | 99.8 | 94.8 |
| 486 | 67.9 | 68.4 | 99.1 |
| 589 | 73.5 | 75.0 | 67.2 |
| 656 | 76.7 | 89.2 | 89.2 |
| 1064 | 88.6 | 77.6 | 68.9 |
| 1550 | 94.1 | 68.9 | 70.1 |
| 2500 | 97.6 | 77.3 | 69.0 |

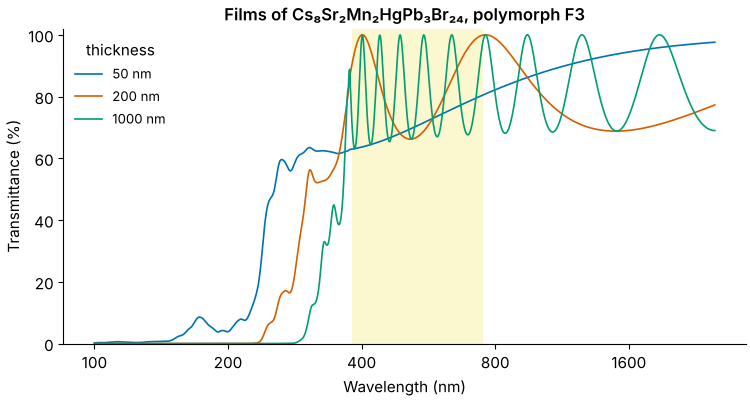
Ordering F3-21 (P1). The transmittance of free-standing films of fine grains, with their interference fringes, moved up by 0.72 eV to HSE06's gap. Yellow marks the visible range.

#### Refractive index

Under the gap the principal indices are the roots of the tensor's eigenvalues, and the birefringence is the greatest less the least. The lattice's part, which lowers the index in the infrared, is left out.

| Wavelength (nm) | Least | Middle | Greatest | Mean | Birefringence |
| --- | --- | --- | --- | --- | --- |
| 405 | 1.970 | 2.007 | 2.036 | 2.004 | 0.066 |
| 486 | 1.923 | 1.960 | 1.980 | 1.954 | 0.057 |
| 589 | 1.895 | 1.931 | 1.948 | 1.924 | 0.052 |
| 656 | 1.885 | 1.919 | 1.935 | 1.913 | 0.050 |
| 1064 | 1.860 | 1.893 | 1.906 | 1.886 | 0.046 |
| 1550 | 1.853 | 1.885 | 1.898 | 1.878 | 0.045 |
| 2500 | 1.849 | 1.881 | 1.893 | 1.874 | 0.044 |
| 5000 | 1.847 | 1.879 | 1.891 | 1.872 | 0.044 |

The Abbe number is (n₅₈₉ − 1)/(n₄₈₆ − n₆₅₆) = 0.9244/0.04109 = 22. Infrared phonons and excitons, which are missing, would both lower it.

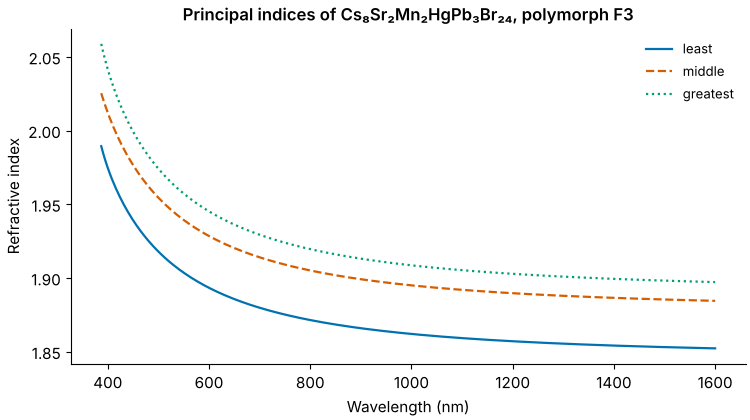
Ordering F3-21 (P1). The three principal refractive indices where the crystal doesn't absorb by direct transitions, moved up by 0.72 eV to HSE06's gap. The lattice's part is left out.

Up to 2.48 eV the mean permittivity fits Sellmeier's form n² = 2.0506 + 1.4519 λ²/(λ² − 0.04228), with λ in µm, and misses by 8.6e-05 as a root mean square. From it come the group index, n − λ dn/dλ, and the dispersion of the group velocity, λ³/(2πc²) d²n/dλ². The lattice's part, which turns the dispersion negative in the infrared, is left out.

| Wavelength (nm) | Index | Group index | Dispersion (fs²/mm) |
| --- | --- | --- | --- |
| 589 | 1.925 | 2.044 | 434 |
| 656 | 1.913 | 2.005 | 361 |
| 1064 | 1.887 | 1.918 | 183 |
| 1550 | 1.878 | 1.893 | 119 |
| 2500 | 1.874 | 1.879 | 71 |

#### As a solar absorber

A film of thickness d with a mirror behind it absorbs the share 1 − exp(−2αd) of each energy in the standard spectrum AM1.5G (ASTM G173, 1000 W/m²), which gives its short-circuit current J. Its dark current is taken as the emission of a perfect absorber with its gap of 3.2841 eV, without spin–orbit coupling, at 300 K: J₀ = 2πq (kT)³ (x² + 2x + 2) exp(−x)/(h³c²) = 3.03e-49 mA/cm², with q the electron's charge and x the gap over kT. So a weak edge lowers the current, and isn't allowed to raise the open-circuit voltage, V = kT ln(J/J₀ + 1)/q. The efficiency is the greatest power on the diode's curve, J × V × the fill factor, over the sunlight's. All the sunlight above the gap would give 0.9 mA/cm² and 2.4%, which is Shockley and Queisser's limit. Defects, reflection and transport are left out.

| Thickness (nm) | J (mA/cm²) | Share of the light above the gap (%) | V (V) | Fill factor | Efficiency (%) |
| --- | --- | --- | --- | --- | --- |
| 50 | 0.05 | 6 | 2.810 | 0.948 | 0.1 |
| 100 | 0.09 | 11 | 2.826 | 0.948 | 0.2 |
| 200 | 0.17 | 20 | 2.842 | 0.949 | 0.5 |
| 500 | 0.35 | 40 | 2.861 | 0.949 | 0.9 |
| 1000 | 0.52 | 60 | 2.871 | 0.949 | 1.4 |
| 2000 | 0.67 | 78 | 2.878 | 0.949 | 1.8 |
| 5000 | 0.77 | 90 | 2.882 | 0.949 | 2.1 |

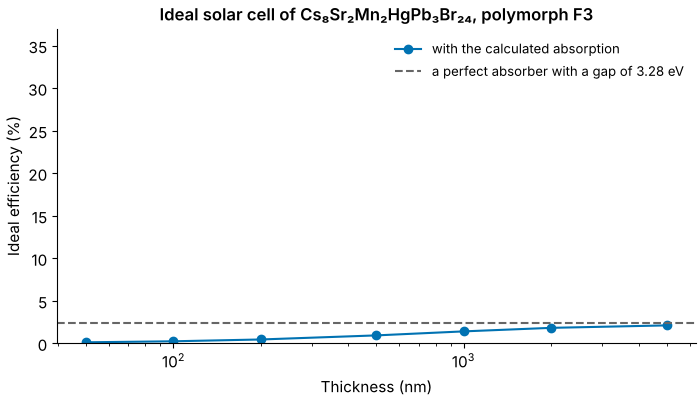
Ordering F3-21 (P1). An ideal solar cell's efficiency against the film's thickness, with two passes of the light and a perfect absorber's dark current.

#### Error bars

Each value was found again from the coarser mesh's spectrum, and with the gap raised by its own error bar. Its error bar is the root of the sum of the two changes' squares. That covers the sampling of the Brillouin zone alone. The last column has each value with r²SCAN+rVV10+U's own gap, and so shows how much it hangs on the functional. Neither covers excitons, local fields or the lattice's motion.

|  | Finer mesh | Coarser mesh | Gap raised by its error bar | ± | With no shift |
| --- | --- | --- | --- | --- | --- |
| Mean electronic permittivity after the shift | 3.502 | 3.518 | 3.494 | 0.017 | 3.739 |
| Least principal permittivity | 3.408 | 3.427 | 3.400 | 0.021 | 3.629 |
| Greatest principal permittivity | 3.573 | 3.596 | 3.564 | 0.025 | 3.823 |
| Mean index at 589 nm | 1.9244 | 1.9294 | 1.9215 | 0.0057 | 2.0115 |
| Birefringence at 589 nm without local fields | 0.0522 | 0.0539 | 0.0519 | 0.0017 | 0.0635 |
| Abbe number | 22.5 | 22.2 | 22.8 | 0.4 | – |
| Energy at which absorption first reaches 1 per µm (eV) | 3.794 | 3.775 | 3.820 | 0.033 | 3.125 |
| Absorption 0.5 eV above the least direct gap (1/µm) | 1.04 | 1.29 | 1.05 | 0.25 | 0.83 |
| Absorption 1 eV above the least direct gap (1/µm) | 4.67 | 4.21 | 4.70 | 0.46 | 3.84 |
| Ideal solar efficiency of a 500 nm film (%) | 0.94 | 0.89 | 0.87 | 0.09 | 5.04 |
| Ideal solar efficiency of a 2 µm film (%) | 1.83 | 1.71 | 1.70 | 0.17 | 8.85 |
| Solar limit of a perfect absorber with the same gap (%) | 2.35 | 2.35 | 2.20 | 0.16 | 11.40 |
| Reflectance at 589 nm (%) | 9.99 | 10.07 | 9.95 | 0.08 | 11.28 |

The error bar of HSE06's gaps is the 0.0285 eV between its two meshes, and covers the mesh alone.

### Means over the orderings

The weights are scaled to add to one: 0.614, 0.238 and 0.148. The spread is the weighted standard deviation, and the error bar is the weighted mean of the orderings' own.

|  | F3-199 (P1) | F3-105 (P1) | F3-21 (P1) | Weighted mean | Spread |
| --- | --- | --- | --- | --- | --- |
| Gap in r²SCAN+rVV10+U (eV) | 2.49 | 2.29 | 2.56 | 2.46 | 0.09 |
| Least direct gap in r²SCAN+rVV10+U (eV) | 2.51 | 2.40 | 2.58 | 2.50 | 0.06 |
| Gap in HSE06 (eV) | 3.26 | 3.10 | 3.28 | 3.22 ± 0.01 | 0.07 |
| Least direct gap after the shift (eV) | 3.27 | 3.20 | 3.30 | 3.26 ± 0.01 | 0.03 |
| Change of the gap by spin–orbit coupling (eV) | -0.02 | -0.02 | -0.03 | -0.02 | 0.00 |
| Gap in HSE06 with r²SCAN+U's spin–orbit change (eV) | 3.23 | 3.08 | 3.26 | 3.20 ± 0.01 | 0.07 |
| Mean electronic permittivity after the shift | 3.49 | 3.46 | 3.50 | 3.49 ± 0.01 | 0.02 |
| Most that the missing bands could add to it, by the sum rule | 0.11 | 0.11 | 0.11 | 0.11 | 0.00 |
| Least principal permittivity | 3.42 | 3.38 | 3.41 | 3.41 ± 0.02 | 0.01 |
| Greatest principal permittivity | 3.56 | 3.50 | 3.57 | 3.55 ± 0.02 | 0.03 |
| Mean permittivity with no shift | 3.74 | 3.72 | 3.74 | 3.74 | 0.01 |
| Mean index at 589 nm | 1.921 | 1.910 | 1.924 | 1.919 ± 0.005 | 0.005 |
| Birefringence at 589 nm without local fields | 0.046 | 0.037 | 0.052 | 0.045 ± 0.002 | 0.005 |
| Abbe number | 23 | 23 | 22 | 23 ± 1 | 0 |
| Energy at which absorption first reaches 1 per µm (eV) | 3.64 | 3.65 | 3.79 | 3.67 ± 0.04 | 0.05 |
| Absorption 0.5 eV above the least direct gap (1/µm) | 1.4 | 1.6 | 1.0 | 1.4 ± 0.6 | 0.2 |
| Absorption 1 eV above the least direct gap (1/µm) | 4.1 | 3.6 | 4.7 | 4.1 ± 0.3 | 0.3 |
| Ideal solar efficiency of a 500 nm film (%) | 0.9 | 0.9 | 0.9 | 0.9 ± 0.1 | 0.0 |
| Ideal solar efficiency of a 2 µm film (%) | 1.7 | 1.7 | 1.8 | 1.7 ± 0.2 | 0.1 |
| Solar limit of a perfect absorber with the same gap (%) | 2.5 | 3.5 | 2.4 | 2.7 ± 0.1 | 0.4 |
| Reflectance at 589 nm (%) | 9.9 | 9.8 | 10.0 | 9.9 ± 0.1 | 0.1 |

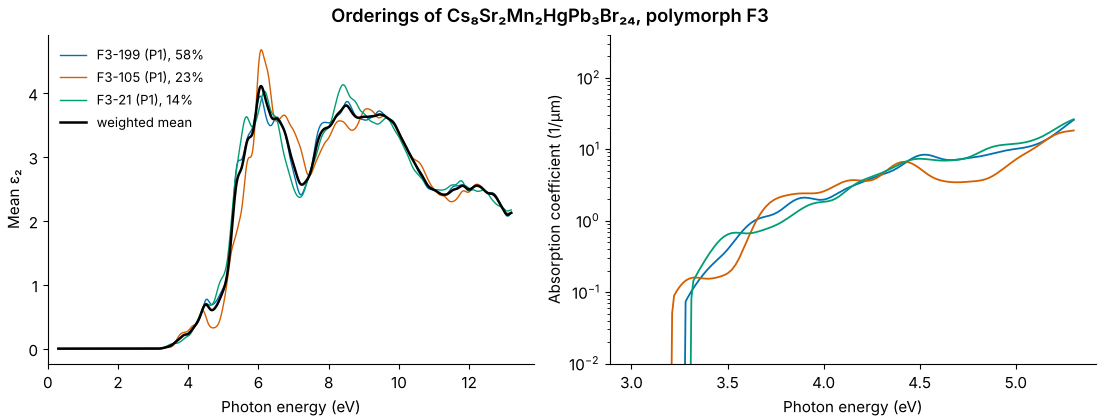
The mean ε₂ of each ordering, with the weight that it stands for at 300 K, and their weighted mean, smoothed by 0.05 eV (left), and each one's absorption near its edge (right). Any shift is each ordering's own.

### Limits

The shift rests on HSE06. Another hybrid can give another gap, which the error bars don't cover.

Local fields differ between the axes, so they can change the birefringence by far more than its error bar here. A self-consistent response to a field includes them, and this spectrum doesn't.

Gaussians at a few k-points give the absorption just above the edge as separate bumps, and what they spill under the least direct gap is cut from ε₂ but kept in ε₁. So the onset and any thin film's efficiency are rough.

Transitions within an open shell (d–d or f–f), which are weak but can set a crystal's colour, aren't described by independent electrons. Nor are the multiplets and the pull of a hole left in such a shell, so an edge that starts on one is rough.



Further known sources of error: the limited number of empty bands.

## Carrier masses

The bands are VASP's, in r²SCAN, with a Hubbard U where the polymorph has one.

### Carrier masses of Cs8Sr2Mn2HgPb3Br24 (F3)

The values are means over the orderings F3-199 (58%), F3-105 (23%) and F1-1 (0%), by the shares that they stand for at 300 K. The other 19% of the polymorph is left out, and may differ. Each is treated as a perfect crystal, so the scattering by disorder among them is left out.

### Ordering F3-199

#### The bands

The cell, in Å, is the one relaxed in r²SCAN+rVV10, with 40 atoms. Tensors below are in its Cartesian frame, directions in square brackets are the nearest short multiples of its vectors, within 8°, and k-points are fractions of its reciprocal vectors.

```
    8.8985    -0.0143    -0.0015
    4.4252     9.6419    -0.0086
    4.4368    -0.1575    16.4958
```

The density was found in r²SCAN+U without spin–orbit coupling, in VASP, with plane waves to 500 eV on a 4×3×2 mesh. rVV10, which serves the forces, is left out. U − J is 1.7 eV on Mn d, as fixed by matching HSE06's moment in this compound. The moments were started parallel, as in the lowest of the calculated orders that fit this cell, though those were compared in another arrangement of the atoms, and the cell ended with 10.0 μB. That state is kept at every temperature. That parts the two spins' edges by 174 meV for holes and 19 meV for electrons. Once heat disorders the moments both spins would count alike, which can double a band's effective density of states and add up to (k/e) ln 2 to the size of its Seebeck coefficient.

VASP printed these iterations, with the energy, its change and the residuals:

```
       N       E                     dE             d eps       ncg     rms          rms(c)
DAV:   1     0.484983089470E+04    0.48498E+04   -0.14113E+05 13455   0.150E+03
DAV:   2     0.119729739943E+03   -0.47301E+04   -0.45444E+04 19875   0.625E+02
DAV:   3    -0.884347842022E+03   -0.10041E+04   -0.97133E+03 24150   0.326E+02
DAV:   4    -0.981517354923E+03   -0.97170E+02   -0.95669E+02 23175   0.975E+01
DAV:   5    -0.989186014996E+03   -0.76687E+01   -0.75970E+01 22815   0.321E+01
DAV:   6    -0.989898589138E+03   -0.71257E+00   -0.70692E+00 20160   0.951E+00    0.384E+01
DAV:   7    -0.889661252207E+03    0.10024E+03   -0.70913E+01 21195   0.556E+01    0.211E+01
DAV:   8    -0.889044132903E+03    0.61712E+00   -0.64381E+00 24840   0.145E+01    0.174E+01
DAV:   9    -0.887243651794E+03    0.18005E+01   -0.84400E+00 22185   0.138E+01    0.109E+01
DAV:  10    -0.887728866077E+03   -0.48521E+00   -0.45667E+00 20985   0.600E+00    0.690E+00
DAV:  11    -0.887801073034E+03   -0.72207E-01   -0.54933E-01 22695   0.355E+00    0.498E+00
DAV:  12    -0.887708100599E+03    0.92972E-01   -0.38572E-01 22470   0.280E+00    0.187E+00
DAV:  13    -0.887703045191E+03    0.50554E-02   -0.11648E-01 21930   0.100E+00    0.767E-01
DAV:  14    -0.887705312617E+03   -0.22674E-02   -0.11734E-02 23865   0.558E-01    0.338E-01
DAV:  15    -0.887706152563E+03   -0.83995E-03   -0.36915E-03 21435   0.372E-01    0.249E-01
DAV:  16    -0.887706191980E+03   -0.39416E-04   -0.25645E-03 18900   0.169E-01    0.137E-01
DAV:  17    -0.887706386826E+03   -0.19485E-03   -0.46253E-04 15060   0.147E-01    0.856E-02
DAV:  18    -0.887706399126E+03   -0.12300E-04   -0.37033E-04 14115   0.894E-02    0.288E-02
DAV:  19    -0.887706392964E+03    0.61628E-05   -0.79683E-05  9720   0.958E-02
   1 F= -.88770639E+03 E0= -.88770639E+03  d E =-.322182E-11  mag=    10.0004
```

Transport needs the bands' slopes within a few kT of each edge, which a uniform mesh smooths over where a valley is narrow. So the levels were found on a 6×4×4 mesh. No band bends sharply enough near an edge to need a finer spacing there. The mesh has 52 distinct k-points. 58 valence and 6 conduction levels come within 1.2 eV of the edges, and BoltzTraP2 fitted each by a Fourier series that reaches 122 Å in real space. The density, the levels and the fit took 7755 s on 60 CPUs (Intel Xeon).

These are the levels in eV that VASP returned at those k-points, beginning with the nearest to either edge. V1 is the highest valence level and C1 the lowest conduction level.

| k | V3 | V2 | V1 | C1 | C2 | C3 |
| --- | --- | --- | --- | --- | --- | --- |
| (0, 0, 0) | 0.1563 | 0.2231 | 0.3750 | 2.8837 | 2.9026 | 3.9517 |
| (0, 0, 0.25) | 0.1568 | 0.2258 | 0.3685 | 2.8839 | 2.9027 | 3.9545 |
| (0, 0, 0.5) | 0.1574 | 0.2283 | 0.3618 | 2.8840 | 2.9029 | 3.9576 |
| (0.167, 0, 0) | 0.1612 | 0.2281 | 0.3678 | 2.9286 | 2.9490 | 4.0526 |
| (0.167, 0, 0.25) | 0.1674 | 0.2273 | 0.3651 | 2.9277 | 2.9483 | 4.0523 |
| (0, 0.25, 0.25) | 0.1345 | 0.2171 | 0.3458 | 2.8981 | 2.9156 | 3.9215 |
| (0, 0.25, 0) | 0.1302 | 0.2168 | 0.3528 | 2.8996 | 2.9174 | 3.9201 |
| (0, 0.25, 0.5) | 0.1365 | 0.2182 | 0.3458 | 2.9004 | 2.9180 | 3.9204 |
| (0.333, 0, 0) | 0.1695 | 0.2348 | 0.3581 | 3.0160 | 3.0392 | 4.1894 |
| (0.167, 0, −0.25) | 0.1640 | 0.2341 | 0.3575 | 2.9291 | 2.9492 | 4.0560 |
| (0, 0.25, −0.25) | 0.1325 | 0.2179 | 0.3527 | 2.9019 | 2.9198 | 3.9189 |
| (0.333, 0, 0.25) | 0.1795 | 0.2309 | 0.3568 | 3.0128 | 3.0364 | 4.1840 |
| (0.167, 0.25, 0) | 0.1461 | 0.2276 | 0.3565 | 2.9335 | 2.9532 | 4.0512 |
| (0.167, 0, 0.5) | 0.1702 | 0.2331 | 0.3548 | 2.9282 | 2.9485 | 4.0558 |
| (0.5, 0, 0) | 0.2011 | 0.2253 | 0.3543 | 3.0586 | 3.0833 | 4.2586 |
| (0.167, 0.25, −0.25) | 0.1447 | 0.2287 | 0.3531 | 2.9347 | 2.9544 | 4.0523 |
| (0.167, −0.25, 0.25) | 0.1369 | 0.2173 | 0.3517 | 2.9445 | 2.9645 | 4.0139 |
| (0.167, 0.25, 0.25) | 0.1572 | 0.2207 | 0.3515 | 2.9307 | 2.9504 | 4.0511 |
| (0.167, −0.25, 0) | 0.1342 | 0.2212 | 0.3491 | 2.9440 | 2.9637 | 4.0158 |
| (0.333, 0.25, 0) | 0.1604 | 0.2310 | 0.3491 | 3.0139 | 3.0369 | 4.2037 |
| (0.333, −0.25, 0.25) | 0.1426 | 0.2221 | 0.3485 | 3.0203 | 3.0439 | 4.1700 |
| (0.333, −0.25, 0) | 0.1497 | 0.2257 | 0.3480 | 3.0220 | 3.0451 | 4.1722 |
| (0.167, 0.25, 0.5) | 0.1571 | 0.2221 | 0.3478 | 2.9319 | 2.9516 | 4.0524 |
| (0.5, 0.25, 0) | 0.1793 | 0.2200 | 0.3468 | 3.0578 | 3.0827 | 4.2640 |
| (0.5, 0, 0.25) | 0.1967 | 0.2326 | 0.3460 | 3.0554 | 3.0804 | 4.2533 |
| (0.167, −0.25, 0.5) | 0.1434 | 0.2189 | 0.3455 | 2.9445 | 2.9642 | 4.0131 |
| (0.333, 0, −0.25) | 0.1790 | 0.2448 | 0.3454 | 3.0154 | 3.0385 | 4.1911 |
| (0, 0.5, 0) | 0.1102 | 0.2038 | 0.3413 | 2.9142 | 2.9308 | 3.8891 |
| (0.333, 0, 0.5) | 0.1880 | 0.2404 | 0.3442 | 3.0122 | 3.0357 | 4.1856 |
| (0.333, 0.25, 0.25) | 0.1809 | 0.2281 | 0.3441 | 3.0112 | 3.0344 | 4.2015 |
| (0, 0.5, 0.25) | 0.1117 | 0.2028 | 0.3406 | 2.9147 | 2.9312 | 3.8866 |
| (0.333, 0.25, −0.25) | 0.1697 | 0.2338 | 0.3440 | 3.0138 | 3.0368 | 4.2083 |
| (0.5, 0.25, −0.25) | 0.1816 | 0.2276 | 0.3438 | 3.0567 | 3.0818 | 4.2653 |
| (0, 0.5, 0.5) | 0.1137 | 0.2017 | 0.3401 | 2.9153 | 2.9316 | 3.8842 |
| (0.333, 0.5, 0) | 0.1419 | 0.2292 | 0.3428 | 3.0200 | 3.0431 | 4.1859 |
| (0.333, −0.25, 0.5) | 0.1532 | 0.2211 | 0.3428 | 3.0191 | 3.0425 | 4.1658 |
| (0.167, −0.25, −0.25) | 0.1408 | 0.2238 | 0.3425 | 2.9441 | 2.9634 | 4.0149 |
| (0.167, 0.5, 0) | 0.1214 | 0.2157 | 0.3422 | 2.9487 | 2.9677 | 4.0133 |
| (0.167, 0.5, −0.25) | 0.1251 | 0.2134 | 0.3421 | 2.9494 | 2.9681 | 4.0095 |
| (0.333, −0.25, −0.25) | 0.1562 | 0.2252 | 0.3421 | 3.0207 | 3.0438 | 4.1681 |
| (0.333, 0.5, −0.25) | 0.1409 | 0.2213 | 0.3411 | 3.0192 | 3.0424 | 4.1825 |
| (0.333, 0.5, 0.25) | 0.1373 | 0.2267 | 0.3407 | 3.0186 | 3.0421 | 4.1887 |
| (0.5, 0.25, 0.25) | 0.1783 | 0.2186 | 0.3402 | 3.0551 | 3.0801 | 4.2569 |
| (0.5, 0.5, 0) | 0.1673 | 0.2212 | 0.3400 | 3.0570 | 3.0819 | 4.2673 |
| (0.167, 0.5, 0.25) | 0.1120 | 0.2112 | 0.3398 | 2.9474 | 2.9665 | 4.0127 |
| (0.167, 0.5, 0.5) | 0.1178 | 0.2089 | 0.3397 | 2.9480 | 2.9669 | 4.0089 |
| (0.333, 0.5, 0.5) | 0.1301 | 0.2186 | 0.3388 | 3.0178 | 3.0413 | 4.1853 |
| (0.333, 0.25, 0.5) | 0.1867 | 0.2320 | 0.3386 | 3.0111 | 3.0343 | 4.2059 |
| (0.5, 0.5, 0.25) | 0.1632 | 0.2233 | 0.3378 | 3.0560 | 3.0813 | 4.2699 |
| (0.5, 0.25, 0.5) | 0.1789 | 0.2271 | 0.3369 | 3.0540 | 3.0792 | 4.2584 |
| (0.5, 0, 0.5) | 0.1916 | 0.2409 | 0.3365 | 3.0522 | 3.0775 | 4.2480 |
| (0.5, 0.5, 0.5) | 0.1601 | 0.2251 | 0.3356 | 3.0551 | 3.0807 | 4.2726 |

BoltzTraP2 returned 0.3750 eV for the valence band's top and 2.8837 eV for the conduction band's bottom. Their difference is a gap of 2.509 eV, against 2.260 eV in the run that relaxed the cell, which had rVV10 and other settings, and no Hubbard term. The gap is left as it is, with no hybrid's correction.

A series can swing between its points, so 28 further k-points beside the edges were calculated and kept out of the fit:

| k | V1 calculated | V1 fitted | C1 calculated | C1 fitted |
| --- | --- | --- | --- | --- |
| (0.012, −0.007, 0.011) | 0.3749 | 0.3749 | 2.8840 | 2.8840 |
| (0.009, 0.039, −0.028) | 0.3742 | 0.3742 | 2.8843 | 2.8843 |
| (−0.032, 0.024, 0.071) | 0.3731 | 0.3729 | 2.8859 | 2.8859 |
| (−0.059, 0.102, −0.057) | 0.3678 | 0.3677 | 2.8949 | 2.8949 |
| (0.012, −0.007, 0.261) | 0.3683 | 0.3684 | 2.8842 | 2.8842 |
| (0.009, 0.039, 0.222) | 0.3687 | 0.3685 | 2.8838 | 2.8840 |
| (−0.032, 0.024, 0.321) | 0.3638 | 0.3637 | 2.8860 | 2.8861 |
| (−0.059, 0.102, 0.193) | 0.3610 | 0.3606 | 2.8939 | 2.8942 |
| (0.012, −0.007, −0.489) | 0.3617 | 0.3617 | 2.8843 | 2.8843 |
| (0.009, 0.039, 0.472) | 0.3613 | 0.3613 | 2.8844 | 2.8845 |
| (−0.032, 0.024, −0.429) | 0.3621 | 0.3622 | 2.8864 | 2.8864 |
| (−0.059, 0.102, 0.443) | 0.3550 | 0.3552 | 2.8949 | 2.8951 |
| (0.012, 0.243, 0.011) | 0.3538 | 0.3538 | 2.8985 | 2.8985 |
| (0.009, 0.289, −0.028) | 0.3498 | 0.3498 | 2.9034 | 2.9033 |
| (−0.032, 0.274, 0.071) | 0.3475 | 0.3476 | 2.9041 | 2.9041 |
| (−0.059, 0.352, −0.057) | 0.3449 | 0.3450 | 2.9154 | 2.9155 |
| (0.012, 0.243, 0.261) | 0.3468 | 0.3468 | 2.8970 | 2.8970 |
| (0.009, 0.289, 0.222) | 0.3434 | 0.3436 | 2.9016 | 2.9015 |
| (−0.032, 0.274, 0.321) | 0.3419 | 0.3421 | 2.9041 | 2.9041 |
| (−0.059, 0.352, 0.193) | 0.3401 | 0.3405 | 2.9148 | 2.9148 |
| (0.178, −0.007, 0.011) | 0.3670 | 0.3671 | 2.9347 | 2.9346 |
| (0.175, 0.039, −0.028) | 0.3672 | 0.3671 | 2.9319 | 2.9319 |
| (0.135, 0.024, 0.071) | 0.3709 | 0.3708 | 2.9132 | 2.9132 |
| (0.108, 0.102, −0.057) | 0.3694 | 0.3691 | 2.9042 | 2.9042 |
| (0.178, −0.007, 0.261) | 0.3641 | 0.3640 | 2.9337 | 2.9337 |
| (0.175, 0.039, 0.222) | 0.3655 | 0.3655 | 2.9304 | 2.9305 |
| (0.135, 0.024, 0.321) | 0.3635 | 0.3635 | 2.9126 | 2.9127 |
| (0.108, 0.102, 0.193) | 0.3668 | 0.3665 | 2.9022 | 2.9025 |

Over all the bands, weighted by how near each level is to its edge, the root mean square miss is 0.9 meV. The series doesn't overshoot the calculated edges.

#### Valleys and band edges

A valley is a minimum of a band's distance from the gap. Minima with a barrier of under 15 meV between them count as one valley, which is placed at a point of symmetry if it holds one, and its depth is that of its lowest point. These lie within 0.3 eV of their edge. Copies are those that symmetry makes, less any that are joined in that way, and more copies or bands hold more carriers at the same energy. Each band here holds one electron to a cell, since the two spins are counted apart.

| Carriers | k | Depth (eV) | Copies | Bands |
| --- | --- | --- | --- | --- |
| holes | (0, 0, 0) | 0.000 | 1 | 1 |
| holes | (0.5, 0, 0.5) | 0.130 | 1 | 1 |
| holes | (0.5, 0, 0) | 0.174 | 1 | 1 |
| holes | (0.5, 0, 0.5) | 0.179 | 1 | 1 |
| holes | (0.5, 0, 0) | 0.206 | 1 | 1 |
| holes | (0.5, 0, 0.5) | 0.242 | 1 | 1 |
| electrons | (0, 0, 0) | 0.000 | 1 | 1 |
| electrons | (0, 0, 0) | 0.019 | 1 | 1 |

The highest valence band is 0.04 eV wide among the calculated points, and the lowest conduction band 0.17 eV.

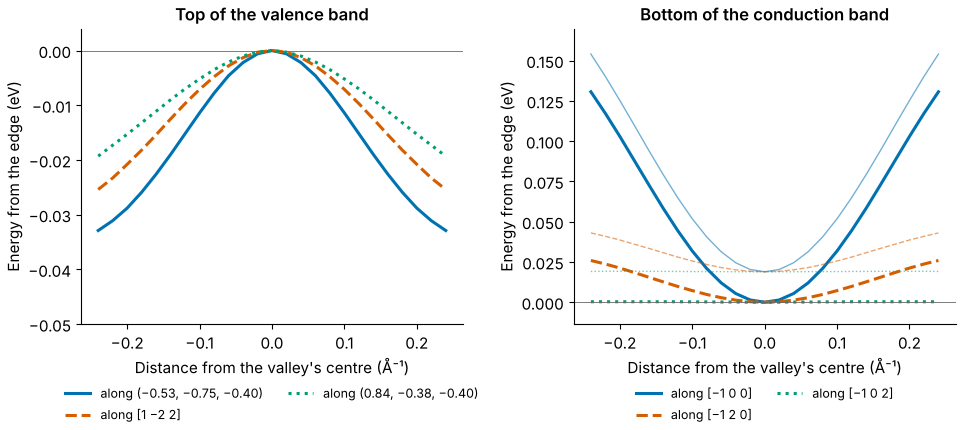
The interpolated bands of ordering F3-199 of Cs8Sr2Mn2HgPb3Br24 (F3) near each edge, in r²SCAN+U, along the three principal axes of that side's conductivity. Thick lines are the band at the edge, and thin ones any of the next three that come into view. The two panels have their own scales.

The band at the holes' edge, in eV from that edge, through k = (0, 0, 0):

| Distance (Å⁻¹) | Along (−0.53, −0.75, −0.40) | Along [1 −2 2] | Along (0.84, −0.38, −0.40) |
| --- | --- | --- | --- |
| −0.24 | −0.0329 | −0.0254 | −0.0193 |
| −0.22 | −0.0311 | −0.0233 | −0.0173 |
| −0.20 | −0.0288 | −0.0208 | −0.0153 |
| −0.18 | −0.0259 | −0.0182 | −0.0132 |
| −0.16 | −0.0226 | −0.0154 | −0.0111 |
| −0.14 | −0.0190 | −0.0125 | −0.0090 |
| −0.12 | −0.0152 | −0.0097 | −0.0070 |
| −0.10 | −0.0114 | −0.0071 | −0.0052 |
| −0.08 | −0.0078 | −0.0048 | −0.0035 |
| −0.06 | −0.0046 | −0.0028 | −0.0021 |
| −0.04 | −0.0022 | −0.0013 | −0.0010 |
| −0.02 | −0.0006 | −0.0003 | −0.0003 |
| 0.00 | 0.0000 | 0.0000 | 0.0000 |
| 0.02 | −0.0006 | −0.0003 | −0.0003 |
| 0.04 | −0.0022 | −0.0013 | −0.0010 |
| 0.06 | −0.0046 | −0.0028 | −0.0021 |
| 0.08 | −0.0078 | −0.0048 | −0.0035 |
| 0.10 | −0.0114 | −0.0071 | −0.0052 |
| 0.12 | −0.0152 | −0.0097 | −0.0070 |
| 0.14 | −0.0190 | −0.0125 | −0.0090 |
| 0.16 | −0.0226 | −0.0154 | −0.0111 |
| 0.18 | −0.0259 | −0.0182 | −0.0132 |
| 0.20 | −0.0288 | −0.0208 | −0.0153 |
| 0.22 | −0.0311 | −0.0233 | −0.0173 |
| 0.24 | −0.0329 | −0.0254 | −0.0193 |

Its rise is its mean move away from the gap at ±0.04 Å⁻¹, and a parabola has m/mₑ = 3.81 eV Å² × k² over that rise. These masses are the fitted series' at this one point, and the next section's average over all the warm carriers.

| Along | Rise (meV) | Mass (mₑ) |
| --- | --- | --- |
| (−0.53, −0.75, −0.40) | 2.20 | 2.8 |
| [1 −2 2] | 1.30 | 4.7 |
| (0.84, −0.38, −0.40) | 1.00 | 6.1 |

The band at the electrons' edge, in eV from that edge, through k = (0, 0, 0):

| Distance (Å⁻¹) | Along [−1 0 0] | Along [−1 2 0] | Along [−1 0 2] |
| --- | --- | --- | --- |
| −0.24 | 0.1306 | 0.0259 | 0.0003 |
| −0.22 | 0.1172 | 0.0237 | 0.0003 |
| −0.20 | 0.1029 | 0.0212 | 0.0003 |
| −0.18 | 0.0879 | 0.0184 | 0.0003 |
| −0.16 | 0.0729 | 0.0155 | 0.0003 |
| −0.14 | 0.0582 | 0.0126 | 0.0003 |
| −0.12 | 0.0444 | 0.0098 | 0.0003 |
| −0.10 | 0.0318 | 0.0072 | 0.0002 |
| −0.08 | 0.0209 | 0.0048 | 0.0002 |
| −0.06 | 0.0120 | 0.0028 | 0.0001 |
| −0.04 | 0.0054 | 0.0013 | 0.0001 |
| −0.02 | 0.0014 | 0.0003 | 0.0000 |
| 0.00 | 0.0000 | 0.0000 | 0.0000 |
| 0.02 | 0.0014 | 0.0003 | 0.0000 |
| 0.04 | 0.0054 | 0.0013 | 0.0001 |
| 0.06 | 0.0120 | 0.0028 | 0.0001 |
| 0.08 | 0.0209 | 0.0048 | 0.0002 |
| 0.10 | 0.0318 | 0.0072 | 0.0002 |
| 0.12 | 0.0444 | 0.0098 | 0.0003 |
| 0.14 | 0.0582 | 0.0126 | 0.0003 |
| 0.16 | 0.0729 | 0.0155 | 0.0003 |
| 0.18 | 0.0879 | 0.0184 | 0.0003 |
| 0.20 | 0.1029 | 0.0212 | 0.0003 |
| 0.22 | 0.1172 | 0.0237 | 0.0003 |
| 0.24 | 0.1306 | 0.0259 | 0.0003 |

Its rises and masses are found in the same way.

| Along | Rise (meV) | Mass (mₑ) |
| --- | --- | --- |
| [−1 0 0] | 5.40 | 1.1 |
| [−1 2 0] | 1.30 | 4.7 |
| [−1 0 2] | 0.10 | flat |

#### Effective masses

The mass that counts for conduction averages over every valley and band that the carriers occupy. With one time τ between collisions, σ = ne²τ/m, so the calculated σ/τ and n give the tensor 1/m without any knowledge of τ.

For holes at 300 K, BoltzTraP2 returned these densities and conductivities, with σ/τ in 10¹⁶ S/(m s):

| Fermi level into the band (eV) | Holes per cm³ | xx | xy | xz | yy | yz | zz |
| --- | --- | --- | --- | --- | --- | --- | --- |
| −0.260 | 1.12×10¹⁶ | 0.0006 | 0.0003 | 0.0002 | 0.0009 | 0.0001 | 0.0007 |
| −0.240 | 2.42×10¹⁶ | 0.0012 | 0.0006 | 0.0004 | 0.0019 | 0.0002 | 0.0014 |
| −0.220 | 5.24×10¹⁶ | 0.0026 | 0.0014 | 0.0010 | 0.0041 | 0.0005 | 0.0031 |
| −0.200 | 1.14×10¹⁷ | 0.0057 | 0.0030 | 0.0021 | 0.0088 | 0.0011 | 0.0067 |
| −0.180 | 2.46×10¹⁷ | 0.0124 | 0.0066 | 0.0045 | 0.0191 | 0.0024 | 0.0145 |
| −0.160 | 5.34×10¹⁷ | 0.0268 | 0.0142 | 0.0098 | 0.0413 | 0.0052 | 0.0313 |
| −0.140 | 1.16×10¹⁸ | 0.0579 | 0.0308 | 0.0213 | 0.0894 | 0.0113 | 0.0677 |
| −0.120 | 2.50×10¹⁸ | 0.1250 | 0.0664 | 0.0459 | 0.1929 | 0.0244 | 0.1461 |
| −0.100 | 5.39×10¹⁸ | 0.2684 | 0.1424 | 0.0986 | 0.4136 | 0.0522 | 0.3134 |
| −0.080 | 1.16×10¹⁹ | 0.5697 | 0.3019 | 0.2098 | 0.8762 | 0.1104 | 0.6647 |
| −0.060 | 2.46×10¹⁹ | 1.1811 | 0.6246 | 0.4367 | 1.8089 | 0.2273 | 1.3757 |
| −0.040 | 5.10×10¹⁹ | 2.3353 | 1.2291 | 0.8698 | 3.5454 | 0.4424 | 2.7101 |

Between those rows, the 1.0×10¹⁷ holes per cm³ of a net doping of 10¹⁷ have this σ/τ, in the same unit:

```
    0.005014     0.002666     0.001843
    0.002666     0.007752     0.000980
    0.001843     0.000980     0.005869
```

Dividing by ne²/mₑ = 0.2818, also in that unit, gives 1/m in 1/mₑ:

```
    0.01779     0.00946     0.00654
    0.00946     0.02751     0.00348
    0.00654     0.00348     0.02083
```

Its principal masses are 28 along (0.53, 0.75, 0.40), over 30 along [1 −2 2] and over 30 along (0.84, −0.38, −0.40). The conductivity mass of grains side by side is their harmonic mean, 45.4 mₑ, which says only that the band is flat and its carriers are localised. The Fermi level lies 0.203 eV from the edge, inside the gap, where one parabolic band of free electrons would hold 9.64×10¹⁵ per cm³. The density-of-states mass is therefore (1.00×10¹⁷/9.64×10¹⁵)^(2/3) = 4.76 mₑ.

With four different tenths of the k-points left out of the fit, though never the two at the edges, the conductivity mass is 45.24, 45.84, 45.59 and 46.08. Its largest change, 0.71 mₑ, is taken as the error from the sampling.

For electrons at 300 K, BoltzTraP2 returned these densities and conductivities, with σ/τ in 10¹⁶ S/(m s):

| Fermi level into the band (eV) | Electrons per cm³ | xx | xy | xz | yy | yz | zz |
| --- | --- | --- | --- | --- | --- | --- | --- |
| −0.239 | 1.45×10¹⁶ | 0.0280 | −0.0001 | 0.0000 | 0.0018 | 0.0000 | 0.0000 |
| −0.219 | 3.13×10¹⁶ | 0.0607 | −0.0001 | 0.0000 | 0.0039 | 0.0000 | 0.0001 |
| −0.199 | 6.79×10¹⁶ | 0.1316 | −0.0003 | 0.0000 | 0.0085 | 0.0000 | 0.0002 |
| −0.179 | 1.47×10¹⁷ | 0.2851 | −0.0007 | −0.0001 | 0.0184 | 0.0000 | 0.0005 |
| −0.159 | 3.19×10¹⁷ | 0.6177 | −0.0015 | −0.0002 | 0.0398 | 0.0000 | 0.0011 |
| −0.139 | 6.90×10¹⁷ | 1.3374 | −0.0032 | −0.0003 | 0.0861 | 0.0000 | 0.0023 |
| −0.119 | 1.49×10¹⁸ | 2.8921 | −0.0070 | −0.0007 | 0.1858 | −0.0001 | 0.0049 |
| −0.099 | 3.22×10¹⁸ | 6.2366 | −0.0150 | −0.0015 | 0.3991 | −0.0001 | 0.0106 |
| −0.079 | 6.92×10¹⁸ | 13.3696 | −0.0321 | −0.0033 | 0.8482 | −0.0003 | 0.0225 |
| −0.059 | 1.47×10¹⁹ | 28.3109 | −0.0677 | −0.0069 | 1.7633 | −0.0005 | 0.0470 |
| −0.039 | 3.05×10¹⁹ | 58.4985 | −0.1386 | −0.0140 | 3.5092 | −0.0008 | 0.0945 |
| −0.019 | 6.10×10¹⁹ | 115.5290 | −0.2692 | −0.0271 | 6.4452 | −0.0008 | 0.1771 |

Between those rows, the 1.0×10¹⁷ electrons per cm³ of a net doping of 10¹⁷ have this σ/τ, in the same unit:

```
    0.193741    -0.000466    -0.000048
   -0.000466     0.012490    -0.000004
   -0.000048    -0.000004     0.000330
```

Dividing by ne²/mₑ = 0.2818, also in that unit, gives 1/m in 1/mₑ:

```
    0.68753    -0.00166    -0.00017
   -0.00166     0.04432    -0.00001
   -0.00017    -0.00001     0.00117
```

Its principal masses are 1.5 along [1 0 0], 23 along [−1 2 0] and over 30 along [−1 0 2]. The conductivity mass of grains side by side is their harmonic mean, 4.09 mₑ. The Fermi level lies 0.189 eV from the edge, inside the gap, where one parabolic band of free electrons would hold 1.70×10¹⁶ per cm³. The density-of-states mass is therefore (1.00×10¹⁷/1.70×10¹⁶)^(2/3) = 3.26 mₑ.

With four different tenths of the k-points left out of the fit, though never the two at the edges, the conductivity mass is 4.091, 4.090, 4.092 and 4.098. Its largest change, 0.0049 mₑ, is taken as the error from the sampling. BoltzTraP2's four fits and sums, for both carriers, took 23 s on 4 CPUs (Intel Xeon).

Hotter carriers reach further from the edge, where a band is no longer a parabola and other valleys begin:

| Carriers | T (K) | Lightest | Middle | Heaviest | Conductivity mass | Density-of-states mass |
| --- | --- | --- | --- | --- | --- | --- |
| holes | 300 | 27.7 | over 30 | over 30 | over 30 | 4.76 |
| holes | 600 | over 30 | over 30 | over 30 | over 30 | 3.58 |
| holes | 900 | over 30 | over 30 | over 30 | over 30 | 3.11 |
| electrons | 300 | 1.45 | 22.6 | over 30 | 4.09 | 3.26 |
| electrons | 600 | 1.97 | over 30 | over 30 | 5.69 | 2.76 |
| electrons | 900 | 2.62 | over 30 | over 30 | 7.64 | 2.37 |

#### The undoped crystal

A band holds carriers as N = 2(m kT/2πħ²)^(3/2) levels at its edge would, with m the density-of-states mass above. Heat then excites nᵢ = √(N_c N_v) exp(−E_g/2kT) of each kind. The gap is 2.509 eV, as these bands have it, and is kept at its value for atoms at rest.

| T (K) | N_c (per cm³) | N_v (per cm³) | E_g/2kT | nᵢ (per cm³) | Fermi level above the valence top (eV) |
| --- | --- | --- | --- | --- | --- |
| 300 | 1.48×10²⁰ | 2.60×10²⁰ | 48.52 | 0.166 | 1.262 |
| 600 | 3.26×10²⁰ | 4.81×10²⁰ | 24.26 | 1.15×10¹⁰ | 1.264 |
| 900 | 4.77×10²⁰ | 7.14×10²⁰ | 16.17 | 5.52×10¹³ | 1.270 |

### Ordering F3-105

#### The bands

The cell, in Å, is the one relaxed in r²SCAN+rVV10, with 40 atoms. Tensors below are in its Cartesian frame, directions in square brackets are the nearest short multiples of its vectors, within 8°, and k-points are fractions of its reciprocal vectors.

```
    8.9441    -0.0024     0.0017
    4.4643     9.6824     0.0043
    4.4611    -0.3388    16.4276
```

The density was found in r²SCAN+U without spin–orbit coupling, in VASP, with plane waves to 500 eV on a 4×3×2 mesh. rVV10, which serves the forces, is left out. U − J is 1.7 eV on Mn d, as fixed by matching HSE06's moment in this compound. The moments were started parallel, as in the lowest of the calculated orders that fit this cell, though those were compared in another arrangement of the atoms, and the cell ended with 10.0 μB. That state is kept at every temperature. That parts the two spins' edges by 403 meV for holes and 70 meV for electrons. Once heat disorders the moments both spins would count alike, which can double a band's effective density of states and add up to (k/e) ln 2 to the size of its Seebeck coefficient.

VASP printed these iterations, with the energy, its change and the residuals:

```
       N       E                     dE             d eps       ncg     rms          rms(c)
DAV:   1     0.482462158146E+04    0.48246E+04   -0.14120E+05 13545   0.150E+03
DAV:   2     0.114794333162E+03   -0.47098E+04   -0.45217E+04 19860   0.624E+02
DAV:   3    -0.884326678070E+03   -0.99912E+03   -0.96805E+03 24000   0.324E+02
DAV:   4    -0.981304737974E+03   -0.96978E+02   -0.95452E+02 23355   0.984E+01
DAV:   5    -0.988814505522E+03   -0.75098E+01   -0.74365E+01 22740   0.315E+01
DAV:   6    -0.989549845071E+03   -0.73534E+00   -0.72954E+00 20385   0.956E+00    0.384E+01
DAV:   7    -0.889967394655E+03    0.99582E+02   -0.76224E+01 21270   0.533E+01    0.214E+01
DAV:   8    -0.889196017668E+03    0.77138E+00   -0.64383E+00 24420   0.144E+01    0.177E+01
DAV:   9    -0.887296755087E+03    0.18993E+01   -0.86801E+00 21960   0.170E+01    0.109E+01
DAV:  10    -0.887779290805E+03   -0.48254E+00   -0.46454E+00 21450   0.660E+00    0.711E+00
DAV:  11    -0.887863848032E+03   -0.84557E-01   -0.50659E-01 23100   0.364E+00    0.533E+00
DAV:  12    -0.887746021010E+03    0.11783E+00   -0.46380E-01 22470   0.477E+00    0.191E+00
DAV:  13    -0.887740456244E+03    0.55648E-02   -0.15231E-01 21975   0.109E+00    0.701E-01
DAV:  14    -0.887741272202E+03   -0.81596E-03   -0.12187E-02 23700   0.776E-01    0.340E-01
DAV:  15    -0.887741491803E+03   -0.21960E-03   -0.37578E-03 21765   0.517E-01    0.238E-01
DAV:  16    -0.887741285182E+03    0.20662E-03   -0.45333E-03 21960   0.290E-01    0.194E-01
DAV:  17    -0.887741157339E+03    0.12784E-03   -0.11619E-03 19695   0.253E-01    0.107E-01
DAV:  18    -0.887741022186E+03    0.13515E-03   -0.60660E-04 17190   0.156E-01    0.556E-02
DAV:  19    -0.887740896463E+03    0.12572E-03   -0.10254E-04 10830   0.132E-01    0.320E-02
DAV:  20    -0.887740797057E+03    0.99405E-04   -0.26829E-04 12405   0.101E-01    0.208E-02
DAV:  21    -0.887740791374E+03    0.56831E-05   -0.15659E-04 10830   0.837E-02    0.140E-02
DAV:  22    -0.887740774541E+03    0.16833E-04   -0.88788E-05  9480   0.850E-02    0.122E-02
DAV:  23    -0.887740772639E+03    0.19025E-05   -0.12161E-04  9840   0.805E-02    0.116E-02
DAV:  24    -0.887740776474E+03   -0.38358E-05   -0.62234E-05  8940   0.725E-02
   1 F= -.88774078E+03 E0= -.88774078E+03  d E =-.196461E-49  mag=    10.0000
```

Transport needs the bands' slopes within a few kT of each edge, which a uniform mesh smooths over where a valley is narrow. So the levels were found on a 6×4×4 mesh. No band bends sharply enough near an edge to need a finer spacing there. The mesh has 52 distinct k-points. 40 valence and 4 conduction levels come within 1.2 eV of the edges, and BoltzTraP2 fitted each by a Fourier series that reaches 121 Å in real space. The density, the levels and the fit took 9369 s on 60 CPUs (Intel Xeon).

These are the levels in eV that VASP returned at those k-points, beginning with the nearest to either edge. V1 is the highest valence level and C1 the lowest conduction level.

| k | V3 | V2 | V1 | C1 | C2 | C3 |
| --- | --- | --- | --- | --- | --- | --- |
| (0, 0, 0.5) | 0.2217 | 0.3802 | 0.4751 | 2.8169 | 2.8870 | 3.7925 |
| (0.5, 0, 0) | 0.2270 | 0.3182 | 0.5167 | 3.0619 | 3.0707 | 4.4818 |
| (0.5, 0, 0.25) | 0.2324 | 0.3190 | 0.5164 | 3.0616 | 3.0701 | 4.4867 |
| (0.5, 0, 0.5) | 0.2376 | 0.3197 | 0.5161 | 3.0613 | 3.0695 | 4.4915 |
| (0, 0, 0.25) | 0.2263 | 0.3854 | 0.4757 | 2.8207 | 2.8909 | 3.7970 |
| (0, 0, 0) | 0.2302 | 0.3907 | 0.4763 | 2.8245 | 2.8947 | 3.8007 |
| (0.5, 0.25, 0) | 0.2377 | 0.3387 | 0.5089 | 3.0592 | 3.0681 | 4.5015 |
| (0.333, 0, 0) | 0.2377 | 0.3355 | 0.5087 | 3.0004 | 3.0271 | 4.2514 |
| (0.333, 0, −0.25) | 0.2422 | 0.3336 | 0.5087 | 2.9997 | 3.0262 | 4.2513 |
| (0.5, 0.25, 0.25) | 0.2363 | 0.3357 | 0.5087 | 3.0587 | 3.0674 | 4.5000 |
| (0.5, 0.25, −0.25) | 0.2431 | 0.3393 | 0.5081 | 3.0612 | 3.0701 | 4.5064 |
| (0.5, 0.25, 0.5) | 0.2419 | 0.3364 | 0.5079 | 3.0606 | 3.0694 | 4.5050 |
| (0.333, 0, 0.25) | 0.2455 | 0.3374 | 0.5078 | 3.0012 | 3.0278 | 4.2538 |
| (0.333, 0, 0.5) | 0.2498 | 0.3354 | 0.5078 | 3.0005 | 3.0269 | 4.2537 |
| (0.333, −0.25, −0.25) | 0.2243 | 0.3182 | 0.5045 | 3.0036 | 3.0302 | 4.2364 |
| (0.333, −0.25, 0) | 0.2266 | 0.3229 | 0.5036 | 3.0048 | 3.0317 | 4.2358 |
| (0.333, −0.25, 0.5) | 0.2297 | 0.3191 | 0.5035 | 3.0047 | 3.0312 | 4.2378 |
| (0.333, −0.25, 0.25) | 0.2317 | 0.3240 | 0.5025 | 3.0059 | 3.0328 | 4.2371 |
| (0.5, 0.5, 0) | 0.2333 | 0.3552 | 0.5015 | 3.0564 | 3.0654 | 4.5167 |
| (0.5, 0.5, 0.25) | 0.2357 | 0.3530 | 0.5011 | 3.0582 | 3.0674 | 4.5167 |
| (0.5, 0.5, 0.5) | 0.2379 | 0.3509 | 0.5006 | 3.0600 | 3.0694 | 4.5166 |
| (0.333, 0.25, 0.5) | 0.2425 | 0.3604 | 0.5004 | 2.9978 | 3.0242 | 4.2455 |
| (0.333, 0.25, −0.25) | 0.2379 | 0.3627 | 0.5003 | 2.9966 | 3.0231 | 4.2449 |
| (0.333, 0.25, 0.25) | 0.2412 | 0.3636 | 0.5002 | 2.9981 | 3.0247 | 4.2465 |
| (0.333, 0.25, 0) | 0.2369 | 0.3658 | 0.5001 | 2.9969 | 3.0236 | 4.2465 |
| (0, 0.25, 0.25) | 0.2363 | 0.3544 | 0.4817 | 2.8341 | 2.9039 | 3.7482 |
| (0, 0.25, 0.5) | 0.2369 | 0.3524 | 0.4813 | 2.8349 | 2.9049 | 3.7505 |
| (0.333, 0.5, 0) | 0.2244 | 0.3518 | 0.4975 | 3.0016 | 3.0284 | 4.2334 |
| (0.333, 0.5, −0.25) | 0.2224 | 0.3468 | 0.4975 | 3.0006 | 3.0271 | 4.2331 |
| (0.333, 0.5, 0.25) | 0.2297 | 0.3484 | 0.4967 | 3.0030 | 3.0298 | 4.2319 |
| (0.333, 0.5, 0.5) | 0.2280 | 0.3433 | 0.4967 | 3.0019 | 3.0286 | 4.2315 |
| (0, 0.25, 0) | 0.2404 | 0.3611 | 0.4801 | 2.8380 | 2.9079 | 3.7520 |
| (0, 0.25, −0.25) | 0.2411 | 0.3590 | 0.4797 | 2.8387 | 2.9090 | 3.7544 |
| (0.167, −0.25, −0.25) | 0.2423 | 0.3274 | 0.4916 | 2.8935 | 2.9507 | 3.8751 |
| (0.167, −0.25, 0.5) | 0.2475 | 0.3269 | 0.4908 | 2.8955 | 2.9528 | 3.8782 |
| (0.167, −0.25, 0) | 0.2455 | 0.3328 | 0.4903 | 2.8951 | 2.9523 | 3.8753 |
| (0.167, −0.25, 0.25) | 0.2503 | 0.3327 | 0.4894 | 2.8970 | 2.9543 | 3.8784 |
| (0.167, 0, 0) | 0.2420 | 0.3713 | 0.4878 | 2.8820 | 2.9392 | 3.9246 |
| (0.167, 0.5, 0.5) | 0.2304 | 0.3306 | 0.4878 | 2.8978 | 2.9546 | 3.8615 |
| (0.167, 0, −0.25) | 0.2383 | 0.3657 | 0.4877 | 2.8781 | 2.9352 | 3.9201 |
| (0.167, 0.5, −0.25) | 0.2274 | 0.3367 | 0.4877 | 2.8985 | 2.9555 | 3.8625 |
| (0.167, 0.25, 0.25) | 0.2240 | 0.3730 | 0.4874 | 2.8838 | 2.9406 | 3.9051 |
| (0.167, 0.25, 0.5) | 0.2199 | 0.3678 | 0.4873 | 2.8814 | 2.9381 | 3.9031 |
| (0.167, 0, 0.25) | 0.2471 | 0.3708 | 0.4872 | 2.8826 | 2.9397 | 3.9256 |
| (0.167, 0, 0.5) | 0.2439 | 0.3651 | 0.4872 | 2.8787 | 2.9357 | 3.9211 |
| (0.167, 0.5, 0.25) | 0.2311 | 0.3355 | 0.4871 | 2.8979 | 2.9545 | 3.8596 |
| (0.167, 0.5, 0) | 0.2282 | 0.3415 | 0.4869 | 2.8985 | 2.9554 | 3.8606 |
| (0.167, 0.25, 0) | 0.2233 | 0.3784 | 0.4864 | 2.8859 | 2.9430 | 3.9084 |
| (0.167, 0.25, −0.25) | 0.2191 | 0.3732 | 0.4864 | 2.8834 | 2.9405 | 3.9068 |
| (0, 0.5, 0) | 0.2539 | 0.3338 | 0.4822 | 2.8498 | 2.9194 | 3.7041 |
| (0, 0.5, 0.25) | 0.2542 | 0.3298 | 0.4826 | 2.8505 | 2.9202 | 3.7057 |
| (0, 0.5, 0.5) | 0.2545 | 0.3258 | 0.4830 | 2.8511 | 2.9211 | 3.7072 |

BoltzTraP2 returned 0.5167 eV for the valence band's top and 2.8169 eV for the conduction band's bottom. Their difference is a gap of 2.300 eV, against 2.019 eV in the run that relaxed the cell, which had rVV10 and other settings, and no Hubbard term. The gap is left as it is, with no hybrid's correction.

A series can swing between its points, so 40 further k-points beside the edges were calculated and kept out of the fit:

| k | V1 calculated | V1 fitted | C1 calculated | C1 fitted |
| --- | --- | --- | --- | --- |
| (0.007, −0.007, 0.011) | 0.4763 | 0.4763 | 2.8247 | 2.8246 |
| (0.035, 0.039, −0.028) | 0.4768 | 0.4768 | 2.8272 | 2.8272 |
| (−0.016, 0.024, 0.071) | 0.4765 | 0.4765 | 2.8247 | 2.8247 |
| (0.009, 0.102, −0.057) | 0.4770 | 0.4771 | 2.8275 | 2.8274 |
| (0.007, −0.007, 0.261) | 0.4757 | 0.4757 | 2.8209 | 2.8208 |
| (0.035, 0.039, 0.222) | 0.4767 | 0.4766 | 2.8244 | 2.8245 |
| (−0.016, 0.024, 0.321) | 0.4759 | 0.4759 | 2.8194 | 2.8195 |
| (0.009, 0.102, 0.193) | 0.4776 | 0.4776 | 2.8240 | 2.8241 |
| (0.007, −0.007, −0.489) | 0.4752 | 0.4752 | 2.8171 | 2.8171 |
| (0.035, 0.039, 0.472) | 0.4759 | 0.4759 | 2.8200 | 2.8200 |
| (−0.016, 0.024, −0.429) | 0.4754 | 0.4754 | 2.8186 | 2.8186 |
| (0.009, 0.102, 0.443) | 0.4769 | 0.4770 | 2.8203 | 2.8205 |
| (0.007, 0.243, 0.261) | 0.4815 | 0.4815 | 2.8332 | 2.8331 |
| (0.035, 0.289, 0.222) | 0.4821 | 0.4820 | 2.8391 | 2.8390 |
| (−0.016, 0.274, 0.321) | 0.4826 | 0.4826 | 2.8374 | 2.8373 |
| (0.009, 0.352, 0.193) | 0.4827 | 0.4825 | 2.8432 | 2.8433 |
| (0.007, 0.243, −0.489) | 0.4810 | 0.4810 | 2.8339 | 2.8340 |
| (0.035, 0.289, 0.472) | 0.4821 | 0.4821 | 2.8390 | 2.8389 |
| (−0.016, 0.274, −0.429) | 0.4816 | 0.4816 | 2.8400 | 2.8399 |
| (0.009, 0.352, 0.443) | 0.4830 | 0.4828 | 2.8439 | 2.8437 |
| (0.34, −0.007, 0.011) | 0.5094 | 0.5094 | 3.0052 | 3.0052 |
| (0.368, 0.039, −0.028) | 0.5112 | 0.5112 | 3.0210 | 3.0209 |
| (0.318, 0.024, 0.071) | 0.5064 | 0.5063 | 2.9895 | 2.9896 |
| (0.343, 0.102, −0.057) | 0.5069 | 0.5068 | 3.0040 | 3.0039 |
| (0.34, −0.007, −0.239) | 0.5094 | 0.5095 | 3.0045 | 3.0045 |
| (0.368, 0.039, −0.278) | 0.5109 | 0.5109 | 3.0209 | 3.0207 |
| (0.318, 0.024, −0.179) | 0.5068 | 0.5067 | 2.9884 | 2.9884 |
| (0.343, 0.102, −0.307) | 0.5069 | 0.5065 | 3.0041 | 3.0039 |
| (−0.493, −0.007, 0.011) | 0.5167 | 0.5167 | 3.0618 | 3.0618 |
| (−0.465, 0.039, −0.028) | 0.5162 | 0.5161 | 3.0591 | 3.0591 |
| (0.484, 0.024, 0.071) | 0.5165 | 0.5165 | 3.0611 | 3.0611 |
| (−0.491, 0.102, −0.057) | 0.5150 | 0.5150 | 3.0616 | 3.0613 |
| (−0.493, −0.007, 0.261) | 0.5163 | 0.5164 | 3.0615 | 3.0615 |
| (−0.465, 0.039, 0.222) | 0.5160 | 0.5161 | 3.0585 | 3.0585 |
| (0.484, 0.024, 0.321) | 0.5161 | 0.5161 | 3.0607 | 3.0607 |
| (−0.491, 0.102, 0.193) | 0.5151 | 0.5151 | 3.0605 | 3.0604 |
| (−0.493, −0.007, −0.489) | 0.5160 | 0.5161 | 3.0612 | 3.0612 |
| (−0.465, 0.039, 0.472) | 0.5156 | 0.5156 | 3.0585 | 3.0584 |
| (0.484, 0.024, −0.429) | 0.5159 | 0.5159 | 3.0608 | 3.0607 |
| (−0.491, 0.102, 0.443) | 0.5145 | 0.5145 | 3.0608 | 3.0607 |

Over all the bands, weighted by how near each level is to its edge, the root mean square miss is 0.4 meV. The series doesn't overshoot the calculated edges.

#### Valleys and band edges

A valley is a minimum of a band's distance from the gap. Minima with a barrier of under 15 meV between them count as one valley, which is placed at a point of symmetry if it holds one, and its depth is that of its lowest point. These lie within 0.3 eV of their edge. Copies are those that symmetry makes, less any that are joined in that way, and more copies or bands hold more carriers at the same energy. Each band here holds one electron to a cell, since the two spins are counted apart.

| Carriers | k | Depth (eV) | Copies | Bands |
| --- | --- | --- | --- | --- |
| holes | (0.5, 0, 0) | 0.000 | 1 | 1 |
| holes | (0, 0, 0) | 0.126 | 1 | 1 |
| holes | (0, 0.5, 0.5) | 0.262 | 1 | 1 |
| electrons | (0, 0, 0.5) | 0.000 | 1 | 1 |
| electrons | (0, 0, 0.5) | 0.070 | 1 | 1 |

The highest valence band is 0.04 eV wide among the calculated points, and the lowest conduction band 0.25 eV.

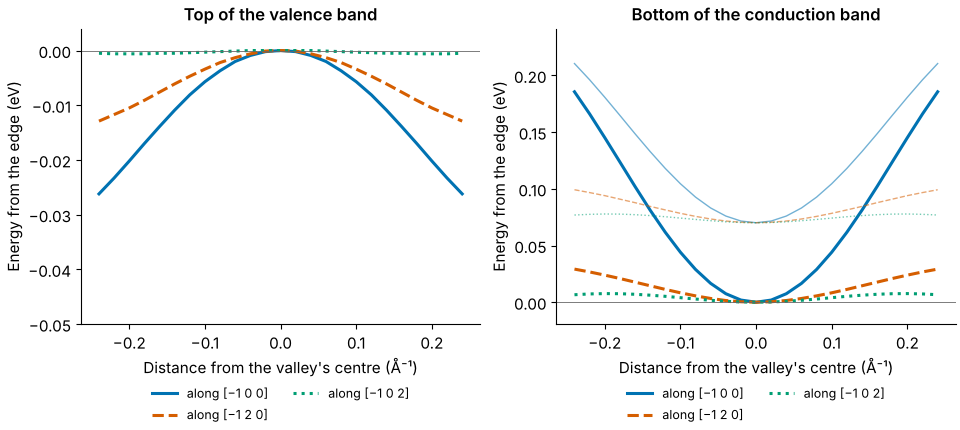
The interpolated bands of ordering F3-105 of Cs8Sr2Mn2HgPb3Br24 (F3) near each edge, in r²SCAN+U, along the three principal axes of that side's conductivity. Thick lines are the band at the edge, and thin ones any of the next three that come into view. The two panels have their own scales.

The band at the holes' edge, in eV from that edge, through k = (0.5, 0, 0):

| Distance (Å⁻¹) | Along [−1 0 0] | Along [−1 2 0] | Along [−1 0 2] |
| --- | --- | --- | --- |
| −0.24 | −0.0262 | −0.0129 | −0.0005 |
| −0.22 | −0.0233 | −0.0117 | −0.0006 |
| −0.20 | −0.0202 | −0.0105 | −0.0006 |
| −0.18 | −0.0170 | −0.0091 | −0.0006 |
| −0.16 | −0.0139 | −0.0076 | −0.0005 |
| −0.14 | −0.0109 | −0.0061 | −0.0005 |
| −0.12 | −0.0081 | −0.0047 | −0.0004 |
| −0.10 | −0.0057 | −0.0034 | −0.0003 |
| −0.08 | −0.0037 | −0.0022 | −0.0002 |
| −0.06 | −0.0020 | −0.0013 | −0.0001 |
| −0.04 | −0.0009 | −0.0006 | 0.0000 |
| −0.02 | −0.0002 | −0.0001 | 0.0000 |
| 0.00 | 0.0000 | 0.0000 | 0.0000 |
| 0.02 | −0.0002 | −0.0001 | 0.0000 |
| 0.04 | −0.0009 | −0.0006 | 0.0000 |
| 0.06 | −0.0020 | −0.0013 | −0.0001 |
| 0.08 | −0.0037 | −0.0022 | −0.0002 |
| 0.10 | −0.0057 | −0.0034 | −0.0003 |
| 0.12 | −0.0081 | −0.0047 | −0.0004 |
| 0.14 | −0.0109 | −0.0061 | −0.0005 |
| 0.16 | −0.0139 | −0.0076 | −0.0005 |
| 0.18 | −0.0170 | −0.0091 | −0.0006 |
| 0.20 | −0.0202 | −0.0105 | −0.0006 |
| 0.22 | −0.0233 | −0.0117 | −0.0006 |
| 0.24 | −0.0262 | −0.0129 | −0.0005 |

Its rise is its mean move away from the gap at ±0.04 Å⁻¹, and a parabola has m/mₑ = 3.81 eV Å² × k² over that rise. These masses are the fitted series' at this one point, and the next section's average over all the warm carriers.

| Along | Rise (meV) | Mass (mₑ) |
| --- | --- | --- |
| [−1 0 0] | 0.90 | 6.8 |
| [−1 2 0] | 0.60 | 10 |
| [−1 0 2] | 0.00 | flat |

The band at the electrons' edge, in eV from that edge, through k = (0, 0, 0.5):

| Distance (Å⁻¹) | Along [−1 0 0] | Along [−1 2 0] | Along [−1 0 2] |
| --- | --- | --- | --- |
| −0.24 | 0.1856 | 0.0292 | 0.0066 |
| −0.22 | 0.1661 | 0.0267 | 0.0073 |
| −0.20 | 0.1452 | 0.0239 | 0.0076 |
| −0.18 | 0.1237 | 0.0209 | 0.0075 |
| −0.16 | 0.1021 | 0.0177 | 0.0070 |
| −0.14 | 0.0812 | 0.0145 | 0.0062 |
| −0.12 | 0.0617 | 0.0113 | 0.0052 |
| −0.10 | 0.0441 | 0.0083 | 0.0040 |
| −0.08 | 0.0289 | 0.0056 | 0.0028 |
| −0.06 | 0.0166 | 0.0033 | 0.0017 |
| −0.04 | 0.0075 | 0.0015 | 0.0008 |
| −0.02 | 0.0019 | 0.0004 | 0.0002 |
| 0.00 | 0.0000 | 0.0000 | 0.0000 |
| 0.02 | 0.0019 | 0.0004 | 0.0002 |
| 0.04 | 0.0075 | 0.0015 | 0.0008 |
| 0.06 | 0.0166 | 0.0033 | 0.0017 |
| 0.08 | 0.0289 | 0.0056 | 0.0028 |
| 0.10 | 0.0441 | 0.0083 | 0.0040 |
| 0.12 | 0.0617 | 0.0113 | 0.0052 |
| 0.14 | 0.0812 | 0.0145 | 0.0062 |
| 0.16 | 0.1021 | 0.0177 | 0.0070 |
| 0.18 | 0.1237 | 0.0209 | 0.0075 |
| 0.20 | 0.1452 | 0.0239 | 0.0076 |
| 0.22 | 0.1661 | 0.0267 | 0.0073 |
| 0.24 | 0.1856 | 0.0292 | 0.0066 |

Its rises and masses are found in the same way.

| Along | Rise (meV) | Mass (mₑ) |
| --- | --- | --- |
| [−1 0 0] | 7.50 | 0.81 |
| [−1 2 0] | 1.50 | 4.1 |
| [−1 0 2] | 0.80 | 7.6 |

#### Effective masses

The mass that counts for conduction averages over every valley and band that the carriers occupy. With one time τ between collisions, σ = ne²τ/m, so the calculated σ/τ and n give the tensor 1/m without any knowledge of τ.

For holes at 300 K, BoltzTraP2 returned these densities and conductivities, with σ/τ in 10¹⁶ S/(m s):

| Fermi level into the band (eV) | Holes per cm³ | xx | xy | xz | yy | yz | zz |
| --- | --- | --- | --- | --- | --- | --- | --- |
| −0.260 | 1.42×10¹⁶ | 0.0017 | 0.0000 | 0.0000 | 0.0003 | 0.0000 | 0.0000 |
| −0.240 | 3.07×10¹⁶ | 0.0037 | 0.0000 | 0.0000 | 0.0007 | 0.0000 | 0.0000 |
| −0.220 | 6.66×10¹⁶ | 0.0080 | 0.0001 | 0.0000 | 0.0016 | 0.0000 | 0.0001 |
| −0.200 | 1.44×10¹⁷ | 0.0174 | 0.0002 | 0.0000 | 0.0034 | 0.0000 | 0.0001 |
| −0.180 | 3.13×10¹⁷ | 0.0376 | 0.0004 | 0.0000 | 0.0073 | 0.0000 | 0.0003 |
| −0.160 | 6.78×10¹⁷ | 0.0815 | 0.0009 | 0.0000 | 0.0158 | −0.0001 | 0.0006 |
| −0.140 | 1.47×10¹⁸ | 0.1762 | 0.0020 | −0.0001 | 0.0343 | −0.0002 | 0.0013 |
| −0.120 | 3.17×10¹⁸ | 0.3799 | 0.0042 | −0.0001 | 0.0738 | −0.0004 | 0.0029 |
| −0.100 | 6.83×10¹⁸ | 0.8143 | 0.0089 | −0.0003 | 0.1578 | −0.0009 | 0.0062 |
| −0.080 | 1.46×10¹⁹ | 1.7234 | 0.0179 | −0.0006 | 0.3322 | −0.0019 | 0.0132 |
| −0.060 | 3.08×10¹⁹ | 3.5513 | 0.0332 | −0.0012 | 0.6776 | −0.0040 | 0.0274 |
| −0.040 | 6.31×10¹⁹ | 6.9355 | 0.0502 | −0.0021 | 1.2979 | −0.0079 | 0.0545 |

Between those rows, the 1.0×10¹⁷ holes per cm³ of a net doping of 10¹⁷ have this σ/τ, in the same unit:

```
    0.012030     0.000137    -0.000004
    0.000137     0.002341    -0.000013
   -0.000004    -0.000013     0.000092
```

Dividing by ne²/mₑ = 0.2818, also in that unit, gives 1/m in 1/mₑ:

```
    0.04269     0.00049    -0.00002
    0.00049     0.00831    -0.00005
   -0.00002    -0.00005     0.00032
```

Its principal masses are 23 along [1 0 0], over 30 along [−1 2 0] and over 30 along [−1 0 2]. The conductivity mass of grains side by side is their harmonic mean, 58.5 mₑ, which says only that the band is flat and its carriers are localised. The Fermi level lies 0.209 eV from the edge, inside the gap, where one parabolic band of free electrons would hold 7.59×10¹⁵ per cm³. The density-of-states mass is therefore (1.00×10¹⁷/7.59×10¹⁵)^(2/3) = 5.58 mₑ.

With four different tenths of the k-points left out of the fit, though never the two at the edges, the conductivity mass is 58.43, 58.60, 58.62 and 58.52. Its largest change, 0.16 mₑ, is taken as the error from the sampling.

For electrons at 300 K, BoltzTraP2 returned these densities and conductivities, with σ/τ in 10¹⁶ S/(m s):

| Fermi level into the band (eV) | Electrons per cm³ | xx | xy | xz | yy | yz | zz |
| --- | --- | --- | --- | --- | --- | --- | --- |
| −0.230 | 1.08×10¹⁶ | 0.0298 | −0.0001 | 0.0000 | 0.0014 | 0.0001 | 0.0002 |
| −0.210 | 2.33×10¹⁶ | 0.0646 | −0.0002 | 0.0000 | 0.0030 | 0.0001 | 0.0003 |
| −0.190 | 5.05×10¹⁶ | 0.1399 | −0.0003 | 0.0000 | 0.0065 | 0.0003 | 0.0007 |
| −0.170 | 1.10×10¹⁷ | 0.3032 | −0.0007 | 0.0000 | 0.0141 | 0.0006 | 0.0016 |
| −0.150 | 2.37×10¹⁷ | 0.6567 | −0.0016 | −0.0001 | 0.0306 | 0.0012 | 0.0035 |
| −0.130 | 5.13×10¹⁷ | 1.4213 | −0.0034 | −0.0002 | 0.0661 | 0.0026 | 0.0075 |
| −0.110 | 1.11×10¹⁸ | 3.0709 | −0.0072 | −0.0003 | 0.1424 | 0.0056 | 0.0162 |
| −0.090 | 2.39×10¹⁸ | 6.6101 | −0.0155 | −0.0007 | 0.3047 | 0.0119 | 0.0347 |
| −0.070 | 5.11×10¹⁸ | 14.1161 | −0.0329 | −0.0015 | 0.6429 | 0.0249 | 0.0727 |
| −0.050 | 1.08×10¹⁹ | 29.6595 | −0.0681 | −0.0028 | 1.3174 | 0.0504 | 0.1471 |
| −0.030 | 2.21×10¹⁹ | 60.3844 | −0.1345 | −0.0044 | 2.5511 | 0.0955 | 0.2784 |
| −0.010 | 4.30×10¹⁹ | 116.3190 | −0.2453 | −0.0049 | 4.4790 | 0.1620 | 0.4715 |
| +0.010 | 7.79×10¹⁹ | 206.1850 | −0.3996 | −0.0004 | 6.8241 | 0.2366 | 0.6882 |

Between those rows, the 1.0×10¹⁷ electrons per cm³ of a net doping of 10¹⁷ have this σ/τ, in the same unit:

```
    0.2769    -0.0007     0.0000
   -0.0007     0.0129     0.0005
    0.0000     0.0005     0.0015
```

Dividing by ne²/mₑ = 0.2818, also in that unit, gives 1/m in 1/mₑ:

```
    0.983    -0.002     0.000
   -0.002     0.046     0.002
    0.000     0.002     0.005
```

Its principal masses are 1.0 along [1 0 0], 22 along [−1 2 0] and over 30 along [−1 0 2]. The conductivity mass of grains side by side is their harmonic mean, 2.90 mₑ. The Fermi level lies 0.173 eV from the edge, inside the gap, where one parabolic band of free electrons would hold 3.16×10¹⁶ per cm³. The density-of-states mass is therefore (1.00×10¹⁷/3.16×10¹⁶)^(2/3) = 2.15 mₑ.

With four different tenths of the k-points left out of the fit, though never the two at the edges, the conductivity mass is 2.900, 2.901, 2.900 and 2.903. Its largest change, 0.0030 mₑ, is taken as the error from the sampling. BoltzTraP2's four fits and sums, for both carriers, took 11 s on 4 CPUs (AMD EPYC).

Hotter carriers reach further from the edge, where a band is no longer a parabola and other valleys begin:

| Carriers | T (K) | Lightest | Middle | Heaviest | Conductivity mass | Density-of-states mass |
| --- | --- | --- | --- | --- | --- | --- |
| holes | 300 | 23.4 | over 30 | over 30 | over 30 | 5.58 |
| holes | 600 | over 30 | over 30 | over 30 | over 30 | 3.69 |
| holes | 900 | over 30 | over 30 | over 30 | over 30 | 2.90 |
| electrons | 300 | 1.02 | 21.8 | over 30 | 2.90 | 2.15 |
| electrons | 600 | 1.32 | over 30 | over 30 | 3.84 | 1.96 |
| electrons | 900 | 1.72 | over 30 | over 30 | 5.04 | 1.80 |

#### The undoped crystal

A band holds carriers as N = 2(m kT/2πħ²)^(3/2) levels at its edge would, with m the density-of-states mass above. Heat then excites nᵢ = √(N_c N_v) exp(−E_g/2kT) of each kind. The gap is 2.300 eV, as these bands have it, and is kept at its value for atoms at rest.

| T (K) | N_c (per cm³) | N_v (per cm³) | E_g/2kT | nᵢ (per cm³) | Fermi level above the valence top (eV) |
| --- | --- | --- | --- | --- | --- |
| 300 | 7.93×10¹⁹ | 3.31×10²⁰ | 44.49 | 7.73 | 1.169 |
| 600 | 1.94×10²⁰ | 5.02×10²⁰ | 22.24 | 6.82×10¹⁰ | 1.175 |
| 900 | 3.14×10²⁰ | 6.42×10²⁰ | 14.83 | 1.63×10¹⁴ | 1.178 |

### Ordering F1-1

#### The bands

The cell, in Å, is the one relaxed in r²SCAN+rVV10, with 40 atoms. Tensors below are in its Cartesian frame, directions in square brackets are the nearest short multiples of its vectors, within 8°, and k-points are fractions of its reciprocal vectors.

```
    8.9514    -0.0033    -0.0013
    4.4656     9.6656    -0.0002
    0.0235     0.2823    16.4241
```

The density was found in r²SCAN+U without spin–orbit coupling, in VASP, with plane waves to 500 eV on a 3×3×2 mesh. rVV10, which serves the forces, is left out. U − J is 1.7 eV on Mn d, as fixed by matching HSE06's moment in this compound. The moments were started parallel, as in the lowest of the calculated orders that fit this cell, and the cell ended with 10.0 μB. That state is kept at every temperature. That parts the two spins' edges by 380 meV for holes and 68 meV for electrons. Once heat disorders the moments both spins would count alike, which can double a band's effective density of states and add up to (k/e) ln 2 to the size of its Seebeck coefficient.

VASP printed these iterations, with the energy, its change and the residuals:

```
       N       E                     dE             d eps       ncg     rms          rms(c)
DAV:   1     0.484309791541E+04    0.48431E+04   -0.14109E+05  9600   0.150E+03
DAV:   2     0.110283794320E+03   -0.47328E+04   -0.45465E+04 14250   0.623E+02
DAV:   3    -0.885693683139E+03   -0.99598E+03   -0.96545E+03 17160   0.326E+02
DAV:   4    -0.981413947520E+03   -0.95720E+02   -0.94254E+02 16665   0.978E+01
DAV:   5    -0.988830212920E+03   -0.74163E+01   -0.73470E+01 16290   0.315E+01
DAV:   6    -0.989518068229E+03   -0.68786E+00   -0.68210E+00 14400   0.938E+00    0.385E+01
DAV:   7    -0.889939819412E+03    0.99578E+02   -0.75231E+01 15195   0.533E+01    0.215E+01
DAV:   8    -0.889194907810E+03    0.74491E+00   -0.63254E+00 17505   0.143E+01    0.177E+01
DAV:   9    -0.887321203030E+03    0.18737E+01   -0.84811E+00 15555   0.157E+01    0.109E+01
DAV:  10    -0.887832702463E+03   -0.51150E+00   -0.48915E+00 15435   0.666E+00    0.677E+00
DAV:  11    -0.887852427948E+03   -0.19725E-01   -0.62499E-01 16305   0.440E+00    0.458E+00
DAV:  12    -0.887759875597E+03    0.92552E-01   -0.47249E-01 16050   0.379E+00    0.146E+00
DAV:  13    -0.887758902965E+03    0.97263E-03   -0.86144E-02 15285   0.960E-01    0.629E-01
DAV:  14    -0.887759732359E+03   -0.82939E-03   -0.10188E-02 17535   0.738E-01    0.295E-01
DAV:  15    -0.887759193083E+03    0.53928E-03   -0.33514E-03 15120   0.359E-01    0.194E-01
DAV:  16    -0.887758930402E+03    0.26268E-03   -0.28426E-03 14880   0.187E-01    0.125E-01
DAV:  17    -0.887758524699E+03    0.40570E-03   -0.61252E-04 12390   0.232E-01    0.690E-02
DAV:  18    -0.887758143274E+03    0.38143E-03   -0.10483E-03 13965   0.197E-01    0.416E-02
DAV:  19    -0.887758090766E+03    0.52508E-04   -0.60940E-04 11775   0.119E-01    0.350E-02
DAV:  20    -0.887758045713E+03    0.45053E-04   -0.80278E-05  7350   0.861E-02    0.236E-02
DAV:  21    -0.887758006836E+03    0.38877E-04   -0.94514E-05  7545   0.729E-02    0.172E-02
DAV:  22    -0.887758002344E+03    0.44918E-05   -0.87092E-05  6825   0.862E-02    0.119E-02
DAV:  23    -0.887758005829E+03   -0.34847E-05   -0.78476E-05  6660   0.828E-02
   1 F= -.88775801E+03 E0= -.88775801E+03  d E =-.154612E-51  mag=     9.9999
```

Transport needs the bands' slopes within a few kT of each edge, which a uniform mesh smooths over where a valley is narrow. So the levels were found on a 6×4×4 mesh. No band bends sharply enough near an edge to need a finer spacing there. The mesh has 52 distinct k-points. 40 valence and 4 conduction levels come within 1.2 eV of the edges, and BoltzTraP2 fitted each by a Fourier series that reaches 121 Å in real space. The density, the levels and the fit took 7733 s on 60 CPUs (AMD EPYC).

These are the levels in eV that VASP returned at those k-points, beginning with the nearest to either edge. V1 is the highest valence level and C1 the lowest conduction level.

| k | V3 | V2 | V1 | C1 | C2 | C3 |
| --- | --- | --- | --- | --- | --- | --- |
| (0.5, 0, 0) | 0.2432 | 0.3289 | 0.5232 | 3.0629 | 3.0717 | 4.4699 |
| (0, 0, 0.5) | 0.2353 | 0.3983 | 0.4925 | 2.8145 | 2.8828 | 3.7992 |
| (0.5, 0, 0.25) | 0.2415 | 0.3255 | 0.5223 | 3.0615 | 3.0706 | 4.4742 |
| (0.5, 0, 0.5) | 0.2398 | 0.3219 | 0.5214 | 3.0602 | 3.0694 | 4.4788 |
| (0, 0, 0.25) | 0.2333 | 0.3958 | 0.4896 | 2.8175 | 2.8866 | 3.7953 |
| (0.333, 0, −0.25) | 0.2552 | 0.3395 | 0.5174 | 2.9997 | 3.0263 | 4.2523 |
| (0, 0, 0) | 0.2314 | 0.3932 | 0.4867 | 2.8206 | 2.8904 | 3.7916 |
| (0.333, 0, 0.5) | 0.2509 | 0.3399 | 0.5166 | 2.9985 | 3.0254 | 4.2553 |
| (0.333, 0, 0) | 0.2552 | 0.3443 | 0.5159 | 3.0012 | 3.0277 | 4.2518 |
| (0.333, 0, 0.25) | 0.2511 | 0.3447 | 0.5150 | 3.0000 | 3.0269 | 4.2549 |
| (0.5, 0.25, 0) | 0.2483 | 0.3442 | 0.5147 | 3.0610 | 3.0706 | 4.4815 |
| (0.5, 0.25, 0.25) | 0.2473 | 0.3434 | 0.5146 | 3.0595 | 3.0692 | 4.4850 |
| (0.5, 0.25, −0.25) | 0.2482 | 0.3422 | 0.5140 | 3.0597 | 3.0694 | 4.4825 |
| (0.5, 0.25, 0.5) | 0.2471 | 0.3414 | 0.5139 | 3.0582 | 3.0679 | 4.4860 |
| (0.333, −0.25, −0.25) | 0.2374 | 0.3294 | 0.5108 | 3.0038 | 3.0305 | 4.2391 |
| (0.333, 0.25, 0) | 0.2500 | 0.3647 | 0.5107 | 2.9981 | 3.0250 | 4.2518 |
| (0.333, −0.25, 0) | 0.2357 | 0.3371 | 0.5107 | 3.0048 | 3.0316 | 4.2409 |
| (0.333, 0.25, 0.25) | 0.2487 | 0.3671 | 0.5105 | 2.9963 | 3.0234 | 4.2535 |
| (0.333, −0.25, 0.5) | 0.2368 | 0.3268 | 0.5094 | 3.0029 | 3.0298 | 4.2412 |
| (0.333, −0.25, 0.25) | 0.2353 | 0.3345 | 0.5093 | 3.0039 | 3.0309 | 4.2430 |
| (0.5, 0.5, 0) | 0.2465 | 0.3545 | 0.5090 | 3.0594 | 3.0697 | 4.4828 |
| (0.333, 0.25, −0.25) | 0.2502 | 0.3667 | 0.5081 | 2.9964 | 3.0235 | 4.2532 |
| (0.333, 0.25, 0.5) | 0.2491 | 0.3692 | 0.5079 | 2.9947 | 3.0219 | 4.2549 |
| (0.5, 0.5, 0.25) | 0.2443 | 0.3557 | 0.5074 | 3.0576 | 3.0679 | 4.4859 |
| (0.5, 0.5, 0.5) | 0.2421 | 0.3569 | 0.5059 | 3.0559 | 3.0661 | 4.4892 |
| (0, 0.25, 0.5) | 0.2463 | 0.3664 | 0.4924 | 2.8322 | 2.9005 | 3.7587 |
| (0.333, 0.5, 0.25) | 0.2324 | 0.3545 | 0.5053 | 3.0005 | 3.0276 | 4.2423 |
| (0, 0.25, −0.25) | 0.2478 | 0.3733 | 0.4908 | 2.8326 | 2.9005 | 3.7607 |
| (0.333, 0.5, 0.5) | 0.2332 | 0.3524 | 0.5047 | 2.9994 | 3.0265 | 4.2414 |
| (0.333, 0.5, 0) | 0.2365 | 0.3588 | 0.5046 | 3.0018 | 3.0289 | 4.2418 |
| (0.333, 0.5, −0.25) | 0.2375 | 0.3565 | 0.5040 | 3.0007 | 3.0278 | 4.2408 |
| (0, 0.25, 0.25) | 0.2450 | 0.3644 | 0.4930 | 2.8338 | 2.9023 | 3.7550 |
| (0, 0.25, 0) | 0.2468 | 0.3713 | 0.4914 | 2.8341 | 2.9023 | 3.7570 |
| (0.167, 0, 0.5) | 0.2518 | 0.3776 | 0.5010 | 2.8759 | 2.9321 | 3.9253 |
| (0.167, 0.25, 0.25) | 0.2277 | 0.3793 | 0.5008 | 2.8814 | 2.9378 | 3.9092 |
| (0.167, −0.25, −0.25) | 0.2552 | 0.3391 | 0.5003 | 2.8934 | 2.9494 | 3.8810 |
| (0.167, 0, −0.25) | 0.2523 | 0.3733 | 0.5002 | 2.8781 | 2.9346 | 3.9211 |
| (0.167, −0.25, 0) | 0.2544 | 0.3487 | 0.4994 | 2.8934 | 2.9491 | 3.8837 |
| (0.167, −0.25, 0.5) | 0.2527 | 0.3385 | 0.4993 | 2.8929 | 2.9491 | 3.8833 |
| (0.167, 0.25, 0) | 0.2296 | 0.3812 | 0.4991 | 2.8828 | 2.9392 | 3.9093 |
| (0.167, 0.25, 0.5) | 0.2314 | 0.3836 | 0.4985 | 2.8795 | 2.9356 | 3.9123 |
| (0.167, −0.25, 0.25) | 0.2523 | 0.3480 | 0.4985 | 2.8929 | 2.9488 | 3.8860 |
| (0.167, 0, 0.25) | 0.2519 | 0.3799 | 0.4980 | 2.8783 | 2.9347 | 3.9236 |
| (0.167, 0, 0) | 0.2524 | 0.3756 | 0.4973 | 2.8805 | 2.9373 | 3.9194 |
| (0.167, 0.5, 0.5) | 0.2348 | 0.3417 | 0.4971 | 2.8958 | 2.9517 | 3.8707 |
| (0.167, 0.25, −0.25) | 0.2331 | 0.3855 | 0.4968 | 2.8808 | 2.9370 | 3.9123 |
| (0.167, 0.5, −0.25) | 0.2377 | 0.3504 | 0.4966 | 2.8956 | 2.9510 | 3.8724 |
| (0.167, 0.5, 0.25) | 0.2338 | 0.3510 | 0.4959 | 2.8957 | 2.9513 | 3.8718 |
| (0.167, 0.5, 0) | 0.2363 | 0.3597 | 0.4951 | 2.8955 | 2.9506 | 3.8735 |
| (0, 0.5, 0.5) | 0.2592 | 0.3357 | 0.4929 | 2.8483 | 2.9164 | 3.7170 |
| (0, 0.5, 0) | 0.2621 | 0.3568 | 0.4901 | 2.8459 | 2.9126 | 3.7214 |
| (0, 0.5, 0.25) | 0.2609 | 0.3463 | 0.4916 | 2.8471 | 2.9145 | 3.7192 |

BoltzTraP2 returned 0.5232 eV for the valence band's top and 2.8145 eV for the conduction band's bottom. Their difference is a gap of 2.291 eV, against 2.009 eV in the run that relaxed the cell, which had rVV10 and other settings, and no Hubbard term. The gap is left as it is, with no hybrid's correction.

A series can swing between its points, so 40 further k-points beside the edges were calculated and kept out of the fit:

| k | V1 calculated | V1 fitted | C1 calculated | C1 fitted |
| --- | --- | --- | --- | --- |
| (0.007, −0.007, 0.011) | 0.4868 | 0.4867 | 2.8208 | 2.8207 |
| (0.035, 0.039, −0.028) | 0.4877 | 0.4875 | 2.8234 | 2.8234 |
| (−0.016, 0.024, 0.071) | 0.4872 | 0.4874 | 2.8212 | 2.8212 |
| (0.009, 0.102, −0.057) | 0.4885 | 0.4882 | 2.8231 | 2.8231 |
| (0.007, −0.007, 0.261) | 0.4898 | 0.4897 | 2.8175 | 2.8174 |
| (0.035, 0.039, 0.222) | 0.4893 | 0.4899 | 2.8211 | 2.8211 |
| (−0.016, 0.024, 0.321) | 0.4909 | 0.4913 | 2.8172 | 2.8173 |
| (0.009, 0.102, 0.193) | 0.4894 | 0.4906 | 2.8219 | 2.8219 |
| (0.007, −0.007, −0.489) | 0.4925 | 0.4925 | 2.8146 | 2.8147 |
| (0.035, 0.039, 0.472) | 0.4926 | 0.4928 | 2.8175 | 2.8176 |
| (−0.016, 0.024, −0.429) | 0.4923 | 0.4921 | 2.8157 | 2.8158 |
| (0.009, 0.102, 0.443) | 0.4922 | 0.4927 | 2.8183 | 2.8185 |
| (0.007, 0.243, −0.489) | 0.4924 | 0.4923 | 2.8311 | 2.8311 |
| (0.035, 0.289, 0.472) | 0.4931 | 0.4928 | 2.8370 | 2.8369 |
| (−0.016, 0.274, −0.429) | 0.4919 | 0.4921 | 2.8359 | 2.8359 |
| (0.009, 0.352, 0.443) | 0.4932 | 0.4927 | 2.8420 | 2.8417 |
| (0.007, 0.243, −0.239) | 0.4908 | 0.4907 | 2.8317 | 2.8318 |
| (0.035, 0.289, −0.278) | 0.4909 | 0.4913 | 2.8368 | 2.8368 |
| (−0.016, 0.274, −0.179) | 0.4907 | 0.4910 | 2.8364 | 2.8364 |
| (0.009, 0.352, −0.307) | 0.4906 | 0.4916 | 2.8411 | 2.8411 |
| (0.34, −0.007, 0.011) | 0.5164 | 0.5165 | 3.0059 | 3.0059 |
| (0.368, 0.039, −0.028) | 0.5184 | 0.5182 | 3.0220 | 3.0220 |
| (0.318, 0.024, 0.071) | 0.5138 | 0.5137 | 2.9898 | 2.9899 |
| (0.343, 0.102, −0.057) | 0.5155 | 0.5149 | 3.0052 | 3.0051 |
| (0.34, −0.007, −0.239) | 0.5179 | 0.5180 | 3.0045 | 3.0046 |
| (0.368, 0.039, −0.278) | 0.5190 | 0.5191 | 3.0204 | 3.0203 |
| (0.318, 0.024, −0.179) | 0.5157 | 0.5154 | 2.9890 | 2.9890 |
| (0.343, 0.102, −0.307) | 0.5154 | 0.5152 | 3.0032 | 3.0031 |
| (−0.493, −0.007, 0.011) | 0.5232 | 0.5232 | 3.0627 | 3.0628 |
| (−0.465, 0.039, −0.028) | 0.5225 | 0.5226 | 3.0600 | 3.0600 |
| (0.484, 0.024, 0.071) | 0.5229 | 0.5228 | 3.0621 | 3.0620 |
| (−0.491, 0.102, −0.057) | 0.5211 | 0.5212 | 3.0623 | 3.0621 |
| (−0.493, −0.007, 0.261) | 0.5222 | 0.5223 | 3.0613 | 3.0613 |
| (−0.465, 0.039, 0.222) | 0.5224 | 0.5222 | 3.0588 | 3.0588 |
| (0.484, 0.024, 0.321) | 0.5218 | 0.5217 | 3.0603 | 3.0602 |
| (−0.491, 0.102, 0.193) | 0.5213 | 0.5209 | 3.0615 | 3.0613 |
| (−0.493, −0.007, −0.489) | 0.5214 | 0.5214 | 3.0600 | 3.0601 |
| (−0.465, 0.039, 0.472) | 0.5211 | 0.5210 | 3.0573 | 3.0573 |
| (0.484, 0.024, −0.429) | 0.5214 | 0.5215 | 3.0596 | 3.0596 |
| (−0.491, 0.102, 0.443) | 0.5202 | 0.5200 | 3.0597 | 3.0596 |

Over all the bands, weighted by how near each level is to its edge, the root mean square miss is 0.6 meV. The series doesn't overshoot the calculated edges.

#### Valleys and band edges

A valley is a minimum of a band's distance from the gap. Minima with a barrier of under 15 meV between them count as one valley, which is placed at a point of symmetry if it holds one, and its depth is that of its lowest point. These lie within 0.3 eV of their edge. Copies are those that symmetry makes, less any that are joined in that way, and more copies or bands hold more carriers at the same energy. Each band here holds one electron to a cell, since the two spins are counted apart.

| Carriers | k | Depth (eV) | Copies | Bands |
| --- | --- | --- | --- | --- |
| holes | (0.5, 0, 0) | 0.000 | 1 | 1 |
| holes | (0, 0, 0.5) | 0.125 | 1 | 1 |
| holes | (0, 0.5, 0) | 0.261 | 1 | 1 |
| electrons | (0, 0, 0.5) | 0.000 | 1 | 1 |
| electrons | (0, 0, 0.5) | 0.068 | 1 | 1 |

The highest valence band is 0.04 eV wide among the calculated points, and the lowest conduction band 0.25 eV.

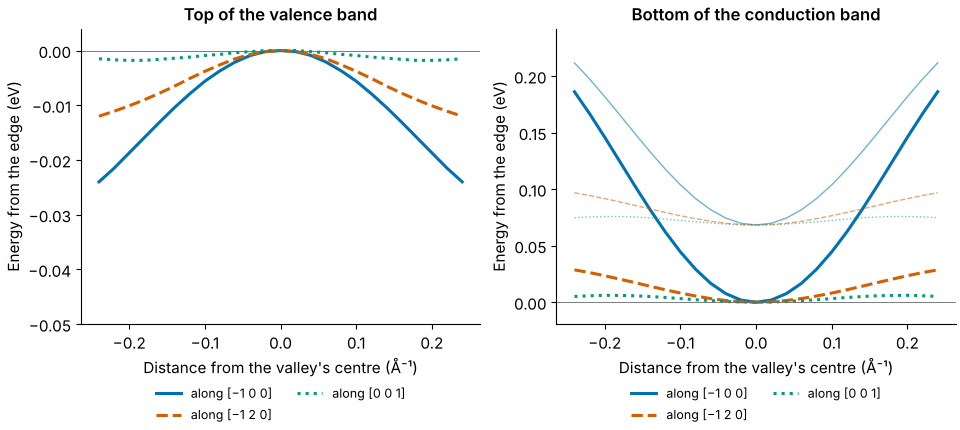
The interpolated bands of ordering F1-1 of Cs8Sr2Mn2HgPb3Br24 (F3) near each edge, in r²SCAN+U, along the three principal axes of that side's conductivity. Thick lines are the band at the edge, and thin ones any of the next three that come into view. The two panels have their own scales.

The band at the holes' edge, in eV from that edge, through k = (0.5, 0, 0):

| Distance (Å⁻¹) | Along [−1 0 0] | Along [−1 2 0] | Along [0 0 1] |
| --- | --- | --- | --- |
| −0.24 | −0.0240 | −0.0120 | −0.0015 |
| −0.22 | −0.0215 | −0.0111 | −0.0017 |
| −0.20 | −0.0187 | −0.0101 | −0.0018 |
| −0.18 | −0.0159 | −0.0090 | −0.0018 |
| −0.16 | −0.0131 | −0.0078 | −0.0016 |
| −0.14 | −0.0104 | −0.0065 | −0.0014 |
| −0.12 | −0.0079 | −0.0051 | −0.0012 |
| −0.10 | −0.0056 | −0.0038 | −0.0009 |
| −0.08 | −0.0037 | −0.0026 | −0.0007 |
| −0.06 | −0.0021 | −0.0015 | −0.0004 |
| −0.04 | −0.0009 | −0.0007 | −0.0002 |
| −0.02 | −0.0002 | −0.0002 | 0.0000 |
| 0.00 | 0.0000 | 0.0000 | 0.0000 |
| 0.02 | −0.0002 | −0.0002 | 0.0000 |
| 0.04 | −0.0009 | −0.0007 | −0.0002 |
| 0.06 | −0.0021 | −0.0015 | −0.0004 |
| 0.08 | −0.0037 | −0.0026 | −0.0007 |
| 0.10 | −0.0056 | −0.0038 | −0.0009 |
| 0.12 | −0.0079 | −0.0051 | −0.0012 |
| 0.14 | −0.0104 | −0.0065 | −0.0014 |
| 0.16 | −0.0131 | −0.0078 | −0.0016 |
| 0.18 | −0.0159 | −0.0090 | −0.0018 |
| 0.20 | −0.0187 | −0.0101 | −0.0018 |
| 0.22 | −0.0215 | −0.0111 | −0.0017 |
| 0.24 | −0.0240 | −0.0120 | −0.0015 |

Its rise is its mean move away from the gap at ±0.04 Å⁻¹, and a parabola has m/mₑ = 3.81 eV Å² × k² over that rise. These masses are the fitted series' at this one point, and the next section's average over all the warm carriers.

| Along | Rise (meV) | Mass (mₑ) |
| --- | --- | --- |
| [−1 0 0] | 0.90 | 6.8 |
| [−1 2 0] | 0.70 | 8.7 |
| [0 0 1] | 0.20 | flat |

The band at the electrons' edge, in eV from that edge, through k = (0, 0, 0.5):

| Distance (Å⁻¹) | Along [−1 0 0] | Along [−1 2 0] | Along [0 0 1] |
| --- | --- | --- | --- |
| −0.24 | 0.1861 | 0.0286 | 0.0051 |
| −0.22 | 0.1667 | 0.0262 | 0.0057 |
| −0.20 | 0.1459 | 0.0234 | 0.0061 |
| −0.18 | 0.1243 | 0.0204 | 0.0060 |
| −0.16 | 0.1027 | 0.0173 | 0.0057 |
| −0.14 | 0.0818 | 0.0141 | 0.0050 |
| −0.12 | 0.0622 | 0.0110 | 0.0042 |
| −0.10 | 0.0445 | 0.0081 | 0.0032 |
| −0.08 | 0.0292 | 0.0055 | 0.0022 |
| −0.06 | 0.0167 | 0.0032 | 0.0014 |
| −0.04 | 0.0076 | 0.0015 | 0.0006 |
| −0.02 | 0.0019 | 0.0004 | 0.0002 |
| 0.00 | 0.0000 | 0.0000 | 0.0000 |
| 0.02 | 0.0019 | 0.0004 | 0.0002 |
| 0.04 | 0.0076 | 0.0015 | 0.0006 |
| 0.06 | 0.0167 | 0.0032 | 0.0014 |
| 0.08 | 0.0292 | 0.0055 | 0.0022 |
| 0.10 | 0.0445 | 0.0081 | 0.0032 |
| 0.12 | 0.0622 | 0.0110 | 0.0042 |
| 0.14 | 0.0818 | 0.0141 | 0.0050 |
| 0.16 | 0.1027 | 0.0173 | 0.0057 |
| 0.18 | 0.1243 | 0.0204 | 0.0060 |
| 0.20 | 0.1459 | 0.0234 | 0.0061 |
| 0.22 | 0.1667 | 0.0262 | 0.0057 |
| 0.24 | 0.1861 | 0.0286 | 0.0051 |

Its rises and masses are found in the same way.

| Along | Rise (meV) | Mass (mₑ) |
| --- | --- | --- |
| [−1 0 0] | 7.60 | 0.80 |
| [−1 2 0] | 1.50 | 4.1 |
| [0 0 1] | 0.60 | 10 |

#### Effective masses

The mass that counts for conduction averages over every valley and band that the carriers occupy. With one time τ between collisions, σ = ne²τ/m, so the calculated σ/τ and n give the tensor 1/m without any knowledge of τ.

For holes at 300 K, BoltzTraP2 returned these densities and conductivities, with σ/τ in 10¹⁶ S/(m s):

| Fermi level into the band (eV) | Holes per cm³ | xx | xy | xz | yy | yz | zz |
| --- | --- | --- | --- | --- | --- | --- | --- |
| −0.270 | 1.03×10¹⁶ | 0.0009 | 0.0001 | 0.0000 | 0.0002 | 0.0000 | 0.0000 |
| −0.250 | 2.24×10¹⁶ | 0.0019 | 0.0001 | 0.0000 | 0.0005 | 0.0000 | 0.0001 |
| −0.230 | 4.85×10¹⁶ | 0.0042 | 0.0003 | 0.0000 | 0.0011 | 0.0000 | 0.0001 |
| −0.210 | 1.05×10¹⁷ | 0.0090 | 0.0007 | 0.0000 | 0.0023 | 0.0000 | 0.0003 |
| −0.190 | 2.28×10¹⁷ | 0.0196 | 0.0015 | 0.0000 | 0.0050 | 0.0001 | 0.0007 |
| −0.170 | 4.93×10¹⁷ | 0.0424 | 0.0032 | 0.0000 | 0.0108 | 0.0001 | 0.0014 |
| −0.150 | 1.07×10¹⁸ | 0.0918 | 0.0070 | 0.0000 | 0.0233 | 0.0003 | 0.0031 |
| −0.130 | 2.31×10¹⁸ | 0.1983 | 0.0150 | 0.0001 | 0.0503 | 0.0007 | 0.0068 |
| −0.110 | 4.99×10¹⁸ | 0.4265 | 0.0321 | 0.0002 | 0.1079 | 0.0014 | 0.0146 |
| −0.090 | 1.07×10¹⁹ | 0.9088 | 0.0680 | 0.0004 | 0.2293 | 0.0030 | 0.0311 |
| −0.070 | 2.28×10¹⁹ | 1.8990 | 0.1401 | 0.0010 | 0.4760 | 0.0062 | 0.0652 |
| −0.050 | 4.74×10¹⁹ | 3.8128 | 0.2731 | 0.0025 | 0.9435 | 0.0125 | 0.1322 |
| −0.030 | 9.46×10¹⁹ | 7.0808 | 0.4767 | 0.0060 | 1.7134 | 0.0231 | 0.2502 |

Between those rows, the 1.0×10¹⁷ holes per cm³ of a net doping of 10¹⁷ have this σ/τ, in the same unit:

```
    0.008605     0.000653     0.000004
    0.000653     0.002183     0.000028
    0.000004     0.000028     0.000293
```

Dividing by ne²/mₑ = 0.2818, also in that unit, gives 1/m in 1/mₑ:

```
    0.03054     0.00232     0.00001
    0.00232     0.00775     0.00010
    0.00001     0.00010     0.00104
```

Its principal masses are over 30 along [1 0 0], over 30 along [−1 2 0] and over 30 along [0 0 1]. The conductivity mass of grains side by side is their harmonic mean, 76.3 mₑ, which says only that the band is flat and its carriers are localised. The Fermi level lies 0.211 eV from the edge, inside the gap, where one parabolic band of free electrons would hold 7.08×10¹⁵ per cm³. The density-of-states mass is therefore (1.00×10¹⁷/7.08×10¹⁵)^(2/3) = 5.84 mₑ.

With four different tenths of the k-points left out of the fit, though never the two at the edges, the conductivity mass is 76.27, 76.86, 77.13 and 76.53. Its largest change, 0.84 mₑ, is taken as the error from the sampling.

For electrons at 300 K, BoltzTraP2 returned these densities and conductivities, with σ/τ in 10¹⁶ S/(m s):

| Fermi level into the band (eV) | Electrons per cm³ | xx | xy | xz | yy | yz | zz |
| --- | --- | --- | --- | --- | --- | --- | --- |
| −0.231 | 1.06×10¹⁶ | 0.0299 | −0.0001 | 0.0000 | 0.0013 | 0.0000 | 0.0001 |
| −0.211 | 2.29×10¹⁶ | 0.0648 | −0.0002 | 0.0000 | 0.0029 | 0.0000 | 0.0002 |
| −0.191 | 4.97×10¹⁶ | 0.1404 | −0.0005 | 0.0000 | 0.0062 | −0.0001 | 0.0004 |
| −0.171 | 1.08×10¹⁷ | 0.3042 | −0.0010 | −0.0001 | 0.0135 | −0.0001 | 0.0008 |
| −0.151 | 2.33×10¹⁷ | 0.6590 | −0.0021 | −0.0002 | 0.0292 | −0.0002 | 0.0017 |
| −0.131 | 5.05×10¹⁷ | 1.4264 | −0.0046 | −0.0004 | 0.0632 | −0.0005 | 0.0037 |
| −0.111 | 1.09×10¹⁸ | 3.0820 | −0.0099 | −0.0008 | 0.1361 | −0.0011 | 0.0079 |
| −0.091 | 2.35×10¹⁸ | 6.6350 | −0.0212 | −0.0017 | 0.2914 | −0.0024 | 0.0169 |
| −0.071 | 5.03×10¹⁸ | 14.1737 | −0.0449 | −0.0035 | 0.6151 | −0.0050 | 0.0354 |
| −0.051 | 1.06×10¹⁹ | 29.7997 | −0.0930 | −0.0073 | 1.2614 | −0.0102 | 0.0716 |
| −0.031 | 2.18×10¹⁹ | 60.7423 | −0.1834 | −0.0143 | 2.4463 | −0.0197 | 0.1355 |
| −0.011 | 4.25×10¹⁹ | 117.2400 | −0.3335 | −0.0261 | 4.3038 | −0.0342 | 0.2303 |
| +0.009 | 7.70×10¹⁹ | 208.4000 | −0.5389 | −0.0431 | 6.5700 | −0.0523 | 0.3408 |

Between those rows, the 1.0×10¹⁷ electrons per cm³ of a net doping of 10¹⁷ have this σ/τ, in the same unit:

```
    0.2825    -0.0009    -0.0001
   -0.0009     0.0125    -0.0001
   -0.0001    -0.0001     0.0007
```

Dividing by ne²/mₑ = 0.2818, also in that unit, gives 1/m in 1/mₑ:

```
    1.002    -0.003     0.000
   -0.003     0.044     0.000
    0.000     0.000     0.003
```

Its principal masses are 1.0 along [1 0 0], 22 along [−1 2 0] and over 30 along [0 0 1]. The conductivity mass of grains side by side is their harmonic mean, 2.86 mₑ. The Fermi level lies 0.173 eV from the edge, inside the gap, where one parabolic band of free electrons would hold 3.08×10¹⁶ per cm³. The density-of-states mass is therefore (1.00×10¹⁷/3.08×10¹⁶)^(2/3) = 2.19 mₑ.

With four different tenths of the k-points left out of the fit, though never the two at the edges, the conductivity mass is 2.857, 2.854, 2.856 and 2.859. Its largest change, 0.0045 mₑ, is taken as the error from the sampling. BoltzTraP2's four fits and sums, for both carriers, took 13 s on 4 CPUs (AMD EPYC).

Hotter carriers reach further from the edge, where a band is no longer a parabola and other valleys begin:

| Carriers | T (K) | Lightest | Middle | Heaviest | Conductivity mass | Density-of-states mass |
| --- | --- | --- | --- | --- | --- | --- |
| holes | 300 | over 30 | over 30 | over 30 | over 30 | 5.84 |
| holes | 600 | over 30 | over 30 | over 30 | over 30 | 3.79 |
| holes | 900 | over 30 | over 30 | over 30 | over 30 | 2.96 |
| electrons | 300 | 0.998 | 22.5 | over 30 | 2.86 | 2.19 |
| electrons | 600 | 1.28 | over 30 | over 30 | 3.75 | 1.97 |
| electrons | 900 | 1.66 | over 30 | over 30 | 4.90 | 1.80 |

#### The undoped crystal

A band holds carriers as N = 2(m kT/2πħ²)^(3/2) levels at its edge would, with m the density-of-states mass above. Heat then excites nᵢ = √(N_c N_v) exp(−E_g/2kT) of each kind. The gap is 2.291 eV, as these bands have it, and is kept at its value for atoms at rest.

| T (K) | N_c (per cm³) | N_v (per cm³) | E_g/2kT | nᵢ (per cm³) | Fermi level above the valence top (eV) |
| --- | --- | --- | --- | --- | --- |
| 300 | 8.14×10¹⁹ | 3.54×10²⁰ | 44.32 | 9.63 | 1.165 |
| 600 | 1.96×10²⁰ | 5.24×10²⁰ | 22.16 | 7.64×10¹⁰ | 1.171 |
| 900 | 3.16×10²⁰ | 6.63×10²⁰ | 14.77 | 1.76×10¹⁴ | 1.174 |

### The polymorph's means

Each ordering counts by the share that it stands for at 300 K, among those that have the value.

| Ordering | Share | Holes' mass | Electrons' mass |
| --- | --- | --- | --- |
| F3-199 | 0.584 | 45.4 | 4.09 |
| F3-105 | 0.226 | 58.5 | 2.90 |
| F1-1 | 0.000 | 76.3 | 2.86 |
| Mean | 0.810 | none | 3.76 |

#### Limits

A mass's error bar is its largest change when a tenth of the k-points is left out of the fit. That covers the sampling alone, and not the functional or the model. Spin–orbit coupling is left out of F3-199, F3-105 and F1-1, though heavy elements make up much of a band edge in the run that relaxed the cell, so that side's mass is uncertain. U − J is 1.7 eV on Mn d, as fixed by matching HSE06's moment in this compound. For F3-199: The moments were started parallel, as in the lowest of the calculated orders that fit this cell, though those were compared in another arrangement of the atoms, and the cell ended with 10.0 μB. That state is kept at every temperature. That parts the two spins' edges by 174 meV for holes and 19 meV for electrons. For F3-105: The moments were started parallel, as in the lowest of the calculated orders that fit this cell, though those were compared in another arrangement of the atoms, and the cell ended with 10.0 μB. That state is kept at every temperature. That parts the two spins' edges by 403 meV for holes and 70 meV for electrons. For F1-1: The moments were started parallel, as in the lowest of the calculated orders that fit this cell, and the cell ended with 10.0 μB. That state is kept at every temperature. That parts the two spins' edges by 380 meV for holes and 68 meV for electrons. Once heat disorders the moments both spins would count alike, which can double a band's effective density of states and add up to (k/e) ln 2 to the size of its Seebeck coefficient. Any open shell's filling is the one in which the run settled, and wasn't compared with others. No Boltzmann mobility is given. Moments that heat has disordered would scatter the carriers and change their bands, which this calculation leaves out. Whether the crystal can be doped is a question for its defects.

## Thermoelectric transport

The bands are VASP's, in r²SCAN, with a Hubbard U where the polymorph has one.

### Thermoelectric transport in Cs8Sr2Mn2HgPb3Br24 (F3)

The values are means over the orderings F3-199 (58%), F3-105 (23%) and F1-1 (0%), by the shares that they stand for at 300 K. The other 19% of the polymorph is left out, and may differ. Each is treated as a perfect crystal, so the scattering by disorder among them is left out. The bands, and any rates of scattering, are those of the calculation of the carriers.

### Ordering F3-199

#### From the bands alone

The Seebeck coefficient S is the mean entropy that a carrier takes with it, over its charge. It depends on how the time between collisions changes with energy, and not on its size, so with few carriers, all of one kind, the bands nearly settle it. Rigid bands are filled to each doping. Two simple models show how much it hangs on the scattering: one time for all carriers, and a rate in proportion to the density of states, as sound waves give. σ/τ is the conductivity for each second of that one time. A mean S is tr(σS)/tr σ, in which each direction counts by its conductivity, so off-diagonal terms can put it outside the three entries shown. The second model's rate can turn the sign of S, which is that model's doing and no prediction. Where heat excites about as many carriers as the doping gives, electrons and holes cancel in S, which then hangs on the gap and on the ratio of their times.

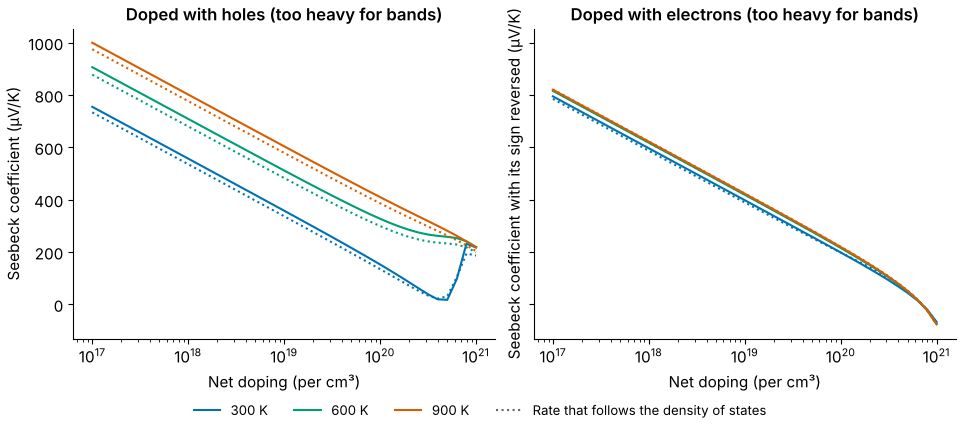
The Seebeck coefficient of ordering F3-199 of Cs8Sr2Mn2HgPb3Br24 (F3) from its bands alone, for grains side by side. Solid lines give every carrier the same time between collisions, and dotted ones a rate of scattering in proportion to the density of states. Where the carriers are too heavy for bands, the values are only formal.

With holes, which are too heavy for band transport, so that these are formal values, BoltzTraP2's sums give the following, with S in μV/K:

| T (K) | Net doping per cm³ | Fermi level into the band (eV) | S xx | S yy | S zz | Mean S | Mean S in the second model | σ/τ (S/(m s)) |
| --- | --- | --- | --- | --- | --- | --- | --- | --- |
| 300 | 10¹⁷ | −0.203 | +770 | +749 | +752 | +755 | +734 | 6.21×10¹³ |
| 300 | 3×10¹⁷ | −0.175 | +677 | +654 | +657 | +661 | +639 | 1.86×10¹⁴ |
| 300 | 10¹⁸ | −0.144 | +573 | +550 | +553 | +557 | +536 | 6.20×10¹⁴ |
| 300 | 3×10¹⁸ | −0.115 | +479 | +456 | +458 | +462 | +441 | 1.85×10¹⁵ |
| 300 | 10¹⁹ | −0.084 | +375 | +351 | +354 | +358 | +337 | 6.09×10¹⁵ |
| 300 | 3×10¹⁹ | −0.055 | +280 | +255 | +258 | +262 | +241 | 1.76×10¹⁶ |
| 300 | 10²⁰ | −0.020 | +175 | +145 | +147 | +152 | +135 | 5.07×10¹⁶ |
| 300 | 3×10²⁰ | +0.019 | +91 | +32 | +30 | +44 | +37 | 9.56×10¹⁶ |
| 300 | 10²¹ | +0.136 | +257 | +181 | +142 | +218 | +186 | 3.14×10¹⁷ |
| 600 | 10¹⁷ | −0.438 | +1024 | +858 | +824 | +907 | +878 | 4.04×10¹³ |
| 600 | 3×10¹⁷ | −0.382 | +930 | +764 | +729 | +812 | +784 | 1.21×10¹⁴ |
| 600 | 10¹⁸ | −0.319 | +826 | +660 | +626 | +709 | +680 | 4.04×10¹⁴ |
| 600 | 3×10¹⁸ | −0.262 | +732 | +566 | +531 | +614 | +586 | 1.21×10¹⁵ |
| 600 | 10¹⁹ | −0.200 | +629 | +463 | +427 | +512 | +483 | 4.02×10¹⁵ |
| 600 | 3×10¹⁹ | −0.142 | +537 | +370 | +333 | +420 | +392 | 1.19×10¹⁶ |
| 600 | 10²⁰ | −0.075 | +442 | +274 | +233 | +327 | +299 | 3.83×10¹⁶ |
| 600 | 3×10²⁰ | −0.005 | +367 | +210 | +155 | +268 | +242 | 1.09×10¹⁷ |
| 600 | 10²¹ | +0.113 | +245 | +185 | +155 | +220 | +199 | 5.45×10¹⁷ |
| 900 | 10¹⁷ | −0.688 | +1055 | +954 | +902 | +1000 | +975 | 4.97×10¹³ |
| 900 | 3×10¹⁷ | −0.603 | +961 | +860 | +808 | +906 | +880 | 1.49×10¹⁴ |
| 900 | 10¹⁸ | −0.510 | +857 | +756 | +704 | +802 | +777 | 4.97×10¹⁴ |
| 900 | 3×10¹⁸ | −0.424 | +762 | +662 | +610 | +707 | +682 | 1.49×10¹⁵ |
| 900 | 10¹⁹ | −0.331 | +659 | +558 | +506 | +604 | +579 | 4.97×10¹⁵ |
| 900 | 3×10¹⁹ | −0.244 | +564 | +465 | +413 | +510 | +486 | 1.50×10¹⁶ |
| 900 | 10²⁰ | −0.147 | +459 | +366 | +314 | +410 | +386 | 5.03×10¹⁶ |
| 900 | 3×10²⁰ | −0.050 | +360 | +284 | +233 | +322 | +302 | 1.58×10¹⁷ |
| 900 | 10²¹ | +0.086 | +232 | +198 | +165 | +217 | +204 | 6.62×10¹⁷ |

With four different tenths of the k-points left out of the fit, the mean S at 300 K and 10¹⁹ holes per cm³ is +358.0, +357.9, +357.8 and +358.0.

With electrons, which are too heavy for band transport, so that these are formal values, BoltzTraP2's sums give the following, with S in μV/K:

| T (K) | Net doping per cm³ | Fermi level into the band (eV) | S xx | S yy | S zz | Mean S | Mean S in the second model | σ/τ (S/(m s)) |
| --- | --- | --- | --- | --- | --- | --- | --- | --- |
| 300 | 10¹⁷ | −0.189 | −800 | −725 | −746 | −795 | −785 | 6.89×10¹⁴ |
| 300 | 3×10¹⁷ | −0.160 | −705 | −630 | −651 | −700 | −691 | 2.07×10¹⁵ |
| 300 | 10¹⁸ | −0.129 | −601 | −526 | −547 | −597 | −587 | 6.88×10¹⁵ |
| 300 | 3×10¹⁸ | −0.101 | −506 | −432 | −452 | −502 | −493 | 2.06×10¹⁶ |
| 300 | 10¹⁹ | −0.069 | −403 | −327 | −348 | −398 | −390 | 6.85×10¹⁶ |
| 300 | 3×10¹⁹ | −0.039 | −308 | −231 | −253 | −303 | −297 | 2.03×10¹⁷ |
| 300 | 10²⁰ | −0.003 | −202 | −122 | −148 | −198 | −198 | 6.54×10¹⁷ |
| 300 | 3×10²⁰ | +0.041 | −100 | −8 | −55 | −97 | −106 | 1.75×10¹⁸ |
| 300 | 10²¹ | +0.150 | +67 | +162 | −7 | +67 | +75 | 2.20×10¹⁸ |
| 600 | 10¹⁷ | −0.418 | −818 | −759 | −797 | −816 | −817 | 4.95×10¹⁴ |
| 600 | 3×10¹⁷ | −0.361 | −724 | −664 | −703 | −722 | −723 | 1.49×10¹⁵ |
| 600 | 10¹⁸ | −0.299 | −620 | −560 | −599 | −618 | −619 | 4.95×10¹⁵ |
| 600 | 3×10¹⁸ | −0.242 | −525 | −465 | −504 | −523 | −524 | 1.48×10¹⁶ |
| 600 | 10¹⁹ | −0.179 | −421 | −361 | −400 | −419 | −420 | 4.92×10¹⁶ |
| 600 | 3×10¹⁹ | −0.121 | −325 | −265 | −305 | −323 | −325 | 1.46×10¹⁷ |
| 600 | 10²⁰ | −0.054 | −218 | −156 | −201 | −216 | −218 | 4.67×10¹⁷ |
| 600 | 3×10²⁰ | +0.019 | −110 | −44 | −106 | −109 | −111 | 1.22×10¹⁸ |
| 600 | 10²¹ | +0.163 | +74 | +151 | +33 | +75 | +77 | 1.51×10¹⁸ |
| 900 | 10¹⁷ | −0.657 | −822 | −776 | −816 | −820 | −821 | 3.69×10¹⁴ |
| 900 | 3×10¹⁷ | −0.572 | −727 | −681 | −721 | −726 | −727 | 1.11×10¹⁵ |
| 900 | 10¹⁸ | −0.478 | −623 | −577 | −618 | −622 | −623 | 3.69×10¹⁵ |
| 900 | 3×10¹⁸ | −0.393 | −528 | −482 | −523 | −527 | −528 | 1.11×10¹⁶ |
| 900 | 10¹⁹ | −0.299 | −424 | −378 | −419 | −423 | −424 | 3.67×10¹⁶ |
| 900 | 3×10¹⁹ | −0.212 | −328 | −282 | −324 | −327 | −328 | 1.09×10¹⁷ |
| 900 | 10²⁰ | −0.113 | −220 | −173 | −218 | −219 | −220 | 3.46×10¹⁷ |
| 900 | 3×10²⁰ | −0.009 | −112 | −63 | −117 | −111 | −112 | 8.94×10¹⁷ |
| 900 | 10²¹ | +0.182 | +76 | +130 | +49 | +76 | +76 | 1.10×10¹⁸ |

With four different tenths of the k-points left out of the fit, the mean S at 300 K and 10¹⁹ electrons per cm³ is −398.0, −398.0, −398.0 and −398.2.

### Ordering F3-105

#### From the bands alone

The Seebeck coefficient S is the mean entropy that a carrier takes with it, over its charge. It depends on how the time between collisions changes with energy, and not on its size, so with few carriers, all of one kind, the bands nearly settle it. Rigid bands are filled to each doping. Two simple models show how much it hangs on the scattering: one time for all carriers, and a rate in proportion to the density of states, as sound waves give. σ/τ is the conductivity for each second of that one time. A mean S is tr(σS)/tr σ, in which each direction counts by its conductivity, so off-diagonal terms can put it outside the three entries shown. The second model's rate can turn the sign of S, which is that model's doing and no prediction. Where heat excites about as many carriers as the doping gives, electrons and holes cancel in S, which then hangs on the gap and on the ratio of their times.

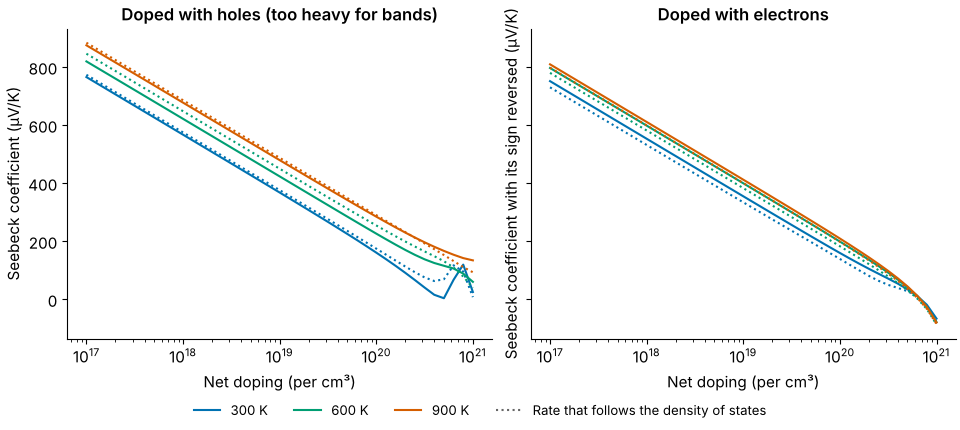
The Seebeck coefficient of ordering F3-105 of Cs8Sr2Mn2HgPb3Br24 (F3) from its bands alone, for grains side by side. Solid lines give every carrier the same time between collisions, and dotted ones a rate of scattering in proportion to the density of states. Where the carriers are too heavy for bands, the values are only formal.

With holes, which are too heavy for band transport, so that these are formal values, BoltzTraP2's sums give the following, with S in μV/K:

| T (K) | Net doping per cm³ | Fermi level into the band (eV) | S xx | S yy | S zz | Mean S | Mean S in the second model | σ/τ (S/(m s)) |
| --- | --- | --- | --- | --- | --- | --- | --- | --- |
| 300 | 10¹⁷ | −0.209 | +765 | +770 | +829 | +766 | +773 | 4.82×10¹³ |
| 300 | 3×10¹⁷ | −0.181 | +670 | +675 | +735 | +671 | +679 | 1.45×10¹⁴ |
| 300 | 10¹⁸ | −0.150 | +566 | +572 | +631 | +567 | +575 | 4.81×10¹⁴ |
| 300 | 3×10¹⁸ | −0.121 | +471 | +477 | +537 | +472 | +480 | 1.44×10¹⁵ |
| 300 | 10¹⁹ | −0.090 | +367 | +373 | +433 | +368 | +376 | 4.75×10¹⁵ |
| 300 | 3×10¹⁹ | −0.061 | +270 | +279 | +340 | +271 | +281 | 1.38×10¹⁶ |
| 300 | 10²⁰ | −0.026 | +157 | +177 | +243 | +161 | +175 | 4.11×10¹⁶ |
| 300 | 3×10²⁰ | +0.014 | +33 | +111 | +184 | +47 | +79 | 8.33×10¹⁶ |
| 300 | 10²¹ | +0.160 | +16 | +15 | +29 | +25 | +8 | 3.08×10¹⁷ |
| 600 | 10¹⁷ | −0.441 | +787 | +897 | +951 | +820 | +846 | 2.83×10¹³ |
| 600 | 3×10¹⁷ | −0.384 | +692 | +803 | +858 | +725 | +752 | 8.49×10¹³ |
| 600 | 10¹⁸ | −0.322 | +589 | +700 | +755 | +622 | +648 | 2.83×10¹⁴ |
| 600 | 3×10¹⁸ | −0.265 | +494 | +605 | +661 | +527 | +553 | 8.47×10¹⁴ |
| 600 | 10¹⁹ | −0.202 | +390 | +502 | +557 | +423 | +450 | 2.80×10¹⁵ |
| 600 | 3×10¹⁹ | −0.144 | +294 | +409 | +463 | +329 | +356 | 8.26×10¹⁵ |
| 600 | 10²⁰ | −0.076 | +185 | +310 | +360 | +226 | +255 | 2.58×10¹⁶ |
| 600 | 3×10²⁰ | −0.002 | +79 | +225 | +263 | +141 | +169 | 6.53×10¹⁶ |
| 600 | 10²¹ | +0.151 | +85 | +40 | +87 | +60 | +40 | 2.04×10¹⁷ |
| 900 | 10¹⁷ | −0.680 | +834 | +926 | +978 | +875 | +884 | 2.37×10¹³ |
| 900 | 3×10¹⁷ | −0.595 | +740 | +833 | +884 | +781 | +789 | 7.13×10¹³ |
| 900 | 10¹⁸ | −0.501 | +637 | +729 | +780 | +678 | +686 | 2.38×10¹⁴ |
| 900 | 3×10¹⁸ | −0.416 | +542 | +635 | +686 | +583 | +591 | 7.12×10¹⁴ |
| 900 | 10¹⁹ | −0.322 | +438 | +531 | +582 | +479 | +488 | 2.37×10¹⁵ |
| 900 | 3×10¹⁹ | −0.235 | +344 | +436 | +487 | +386 | +393 | 7.03×10¹⁵ |
| 900 | 10²⁰ | −0.136 | +242 | +332 | +381 | +285 | +290 | 2.28×10¹⁶ |
| 900 | 3×10²⁰ | −0.032 | +159 | +234 | +280 | +200 | +197 | 6.39×10¹⁶ |
| 900 | 10²¹ | +0.140 | +179 | +116 | +160 | +134 | +93 | 2.02×10¹⁷ |

With four different tenths of the k-points left out of the fit, the mean S at 300 K and 10¹⁹ holes per cm³ is +367.9, +368.0, +368.0 and +368.0.

With electrons, BoltzTraP2's sums give the following, with S in μV/K:

| T (K) | Net doping per cm³ | Fermi level into the band (eV) | S xx | S yy | S zz | Mean S | Mean S in the second model | σ/τ (S/(m s)) |
| --- | --- | --- | --- | --- | --- | --- | --- | --- |
| 300 | 10¹⁷ | −0.173 | −755 | −679 | −661 | −752 | −730 | 9.71×10¹⁴ |
| 300 | 3×10¹⁷ | −0.144 | −661 | −584 | −566 | −657 | −636 | 2.91×10¹⁵ |
| 300 | 10¹⁸ | −0.113 | −557 | −480 | −463 | −553 | −532 | 9.70×10¹⁵ |
| 300 | 3×10¹⁸ | −0.084 | −462 | −386 | −368 | −459 | −437 | 2.91×10¹⁶ |
| 300 | 10¹⁹ | −0.052 | −359 | −282 | −265 | −355 | −334 | 9.63×10¹⁶ |
| 300 | 3×10¹⁹ | −0.021 | −264 | −186 | −171 | −261 | −241 | 2.85×10¹⁷ |
| 300 | 10²⁰ | +0.019 | −162 | −84 | −77 | −160 | −139 | 8.99×10¹⁷ |
| 300 | 3×10²⁰ | +0.076 | −76 | −11 | −12 | −75 | −53 | 2.30×10¹⁸ |
| 300 | 10²¹ | +0.207 | +66 | +161 | +44 | +66 | +79 | 2.77×10¹⁸ |
| 600 | 10¹⁷ | −0.391 | −799 | −733 | −728 | −797 | −780 | 7.34×10¹⁴ |
| 600 | 3×10¹⁷ | −0.335 | −704 | −639 | −634 | −702 | −685 | 2.20×10¹⁵ |
| 600 | 10¹⁸ | −0.272 | −600 | −535 | −530 | −598 | −582 | 7.33×10¹⁵ |
| 600 | 3×10¹⁸ | −0.215 | −506 | −440 | −435 | −504 | −487 | 2.20×10¹⁶ |
| 600 | 10¹⁹ | −0.152 | −402 | −336 | −332 | −400 | −383 | 7.29×10¹⁶ |
| 600 | 3×10¹⁹ | −0.093 | −306 | −241 | −237 | −305 | −288 | 2.16×10¹⁷ |
| 600 | 10²⁰ | −0.023 | −200 | −135 | −133 | −199 | −183 | 6.84×10¹⁷ |
| 600 | 3×10²⁰ | +0.057 | −98 | −31 | −35 | −97 | −84 | 1.75×10¹⁸ |
| 600 | 10²¹ | +0.217 | +78 | +159 | +100 | +78 | +87 | 2.04×10¹⁸ |
| 900 | 10¹⁷ | −0.624 | −811 | −759 | −759 | −809 | −798 | 5.59×10¹⁴ |
| 900 | 3×10¹⁷ | −0.539 | −716 | −664 | −664 | −715 | −703 | 1.68×10¹⁵ |
| 900 | 10¹⁸ | −0.446 | −612 | −560 | −560 | −611 | −599 | 5.59×10¹⁵ |
| 900 | 3×10¹⁸ | −0.360 | −517 | −466 | −465 | −516 | −505 | 1.67×10¹⁶ |
| 900 | 10¹⁹ | −0.266 | −413 | −361 | −361 | −412 | −401 | 5.55×10¹⁶ |
| 900 | 3×10¹⁹ | −0.179 | −318 | −266 | −266 | −317 | −305 | 1.64×10¹⁷ |
| 900 | 10²⁰ | −0.078 | −210 | −158 | −160 | −209 | −198 | 5.20×10¹⁷ |
| 900 | 3×10²⁰ | +0.030 | −104 | −51 | −56 | −103 | −94 | 1.32×10¹⁸ |
| 900 | 10²¹ | +0.234 | +79 | +135 | +105 | +80 | +85 | 1.54×10¹⁸ |

With four different tenths of the k-points left out of the fit, the mean S at 300 K and 10¹⁹ electrons per cm³ is −354.9, −354.9, −354.8 and −355.0.

### Ordering F1-1

#### From the bands alone

The Seebeck coefficient S is the mean entropy that a carrier takes with it, over its charge. It depends on how the time between collisions changes with energy, and not on its size, so with few carriers, all of one kind, the bands nearly settle it. Rigid bands are filled to each doping. Two simple models show how much it hangs on the scattering: one time for all carriers, and a rate in proportion to the density of states, as sound waves give. σ/τ is the conductivity for each second of that one time. A mean S is tr(σS)/tr σ, in which each direction counts by its conductivity, so off-diagonal terms can put it outside the three entries shown. The second model's rate can turn the sign of S, which is that model's doing and no prediction. Where heat excites about as many carriers as the doping gives, electrons and holes cancel in S, which then hangs on the gap and on the ratio of their times.

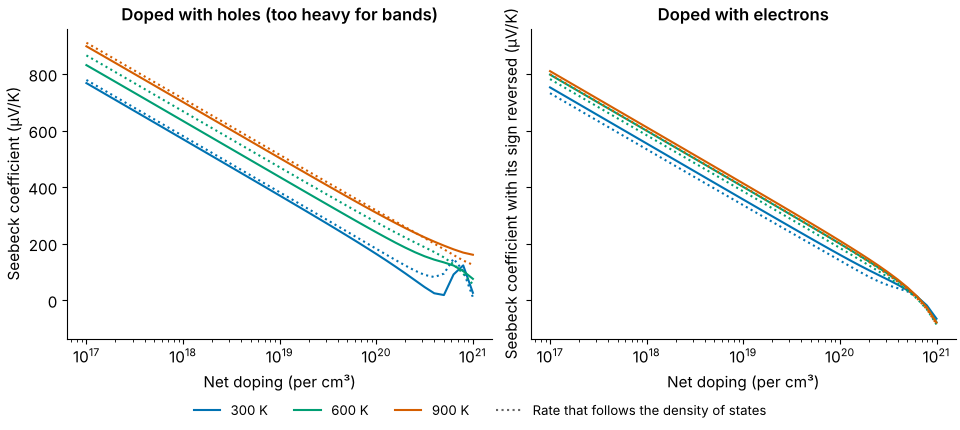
The Seebeck coefficient of ordering F1-1 of Cs8Sr2Mn2HgPb3Br24 (F3) from its bands alone, for grains side by side. Solid lines give every carrier the same time between collisions, and dotted ones a rate of scattering in proportion to the density of states. Where the carriers are too heavy for bands, the values are only formal.

With holes, which are too heavy for band transport, so that these are formal values, BoltzTraP2's sums give the following, with S in μV/K:

| T (K) | Net doping per cm³ | Fermi level into the band (eV) | S xx | S yy | S zz | Mean S | Mean S in the second model | σ/τ (S/(m s)) |
| --- | --- | --- | --- | --- | --- | --- | --- | --- |
| 300 | 10¹⁷ | −0.211 | +768 | +772 | +793 | +768 | +779 | 3.69×10¹³ |
| 300 | 3×10¹⁷ | −0.183 | +673 | +677 | +698 | +673 | +684 | 1.11×10¹⁴ |
| 300 | 10¹⁸ | −0.152 | +569 | +573 | +595 | +569 | +581 | 3.69×10¹⁴ |
| 300 | 3×10¹⁸ | −0.123 | +475 | +479 | +500 | +475 | +486 | 1.10×10¹⁵ |
| 300 | 10¹⁹ | −0.092 | +370 | +375 | +396 | +370 | +382 | 3.64×10¹⁵ |
| 300 | 3×10¹⁹ | −0.063 | +273 | +280 | +300 | +274 | +287 | 1.06×10¹⁶ |
| 300 | 10²⁰ | −0.028 | +162 | +176 | +193 | +164 | +182 | 3.15×10¹⁶ |
| 300 | 3×10²⁰ | +0.011 | +41 | +101 | +94 | +52 | +92 | 6.42×10¹⁶ |
| 300 | 10²¹ | +0.158 | +21 | +18 | +49 | +26 | +10 | 2.89×10¹⁷ |
| 600 | 10¹⁷ | −0.443 | +804 | +890 | +887 | +831 | +866 | 2.26×10¹³ |
| 600 | 3×10¹⁷ | −0.386 | +710 | +796 | +793 | +737 | +772 | 6.78×10¹³ |
| 600 | 10¹⁸ | −0.324 | +606 | +693 | +689 | +634 | +668 | 2.26×10¹⁴ |
| 600 | 3×10¹⁸ | −0.267 | +511 | +599 | +595 | +539 | +573 | 6.76×10¹⁴ |
| 600 | 10¹⁹ | −0.204 | +407 | +495 | +492 | +436 | +470 | 2.24×10¹⁵ |
| 600 | 3×10¹⁹ | −0.146 | +312 | +402 | +398 | +342 | +376 | 6.62×10¹⁵ |
| 600 | 10²⁰ | −0.079 | +206 | +303 | +298 | +240 | +276 | 2.09×10¹⁶ |
| 600 | 3×10²⁰ | −0.005 | +110 | +218 | +213 | +159 | +191 | 5.46×10¹⁶ |
| 600 | 10²¹ | +0.148 | +107 | +61 | +60 | +76 | +56 | 1.96×10¹⁷ |
| 900 | 10¹⁷ | −0.682 | +869 | +936 | +926 | +898 | +911 | 2.05×10¹³ |
| 900 | 3×10¹⁷ | −0.597 | +775 | +842 | +832 | +804 | +816 | 6.14×10¹³ |
| 900 | 10¹⁸ | −0.504 | +672 | +739 | +729 | +701 | +713 | 2.05×10¹⁴ |
| 900 | 3×10¹⁸ | −0.418 | +577 | +644 | +634 | +606 | +618 | 6.14×10¹⁴ |
| 900 | 10¹⁹ | −0.324 | +474 | +541 | +530 | +503 | +514 | 2.04×10¹⁵ |
| 900 | 3×10¹⁹ | −0.238 | +380 | +446 | +436 | +409 | +420 | 6.09×10¹⁵ |
| 900 | 10²⁰ | −0.138 | +281 | +344 | +333 | +309 | +317 | 1.99×10¹⁶ |
| 900 | 3×10²⁰ | −0.035 | +204 | +250 | +237 | +226 | +224 | 5.80×10¹⁶ |
| 900 | 10²¹ | +0.136 | +197 | +153 | +122 | +161 | +125 | 2.08×10¹⁷ |

With four different tenths of the k-points left out of the fit, the mean S at 300 K and 10¹⁹ holes per cm³ is +369.8, +370.3, +370.1 and +370.2.

With electrons, BoltzTraP2's sums give the following, with S in μV/K:

| T (K) | Net doping per cm³ | Fermi level into the band (eV) | S xx | S yy | S zz | Mean S | Mean S in the second model | σ/τ (S/(m s)) |
| --- | --- | --- | --- | --- | --- | --- | --- | --- |
| 300 | 10¹⁷ | −0.173 | −756 | −678 | −664 | −753 | −732 | 9.86×10¹⁴ |
| 300 | 3×10¹⁷ | −0.145 | −661 | −583 | −569 | −658 | −637 | 2.96×10¹⁵ |
| 300 | 10¹⁸ | −0.114 | −558 | −480 | −465 | −554 | −534 | 9.85×10¹⁵ |
| 300 | 3×10¹⁸ | −0.085 | −463 | −385 | −371 | −460 | −439 | 2.95×10¹⁶ |
| 300 | 10¹⁹ | −0.053 | −359 | −281 | −268 | −356 | −336 | 9.78×10¹⁶ |
| 300 | 3×10¹⁹ | −0.022 | −265 | −185 | −177 | −262 | −242 | 2.89×10¹⁷ |
| 300 | 10²⁰ | +0.019 | −163 | −82 | −90 | −161 | −140 | 9.16×10¹⁷ |
| 300 | 3×10²⁰ | +0.075 | −77 | −7 | −26 | −76 | −56 | 2.36×10¹⁸ |
| 300 | 10²¹ | +0.208 | +65 | +160 | +9 | +65 | +78 | 2.87×10¹⁸ |
| 600 | 10¹⁷ | −0.392 | −799 | −732 | −739 | −798 | −782 | 7.51×10¹⁴ |
| 600 | 3×10¹⁷ | −0.335 | −705 | −637 | −645 | −703 | −687 | 2.25×10¹⁵ |
| 600 | 10¹⁸ | −0.273 | −601 | −533 | −541 | −599 | −583 | 7.51×10¹⁵ |
| 600 | 3×10¹⁸ | −0.216 | −506 | −439 | −446 | −505 | −489 | 2.25×10¹⁶ |
| 600 | 10¹⁹ | −0.153 | −402 | −335 | −343 | −401 | −385 | 7.46×10¹⁶ |
| 600 | 3×10¹⁹ | −0.094 | −307 | −239 | −249 | −305 | −290 | 2.21×10¹⁷ |
| 600 | 10²⁰ | −0.024 | −201 | −132 | −147 | −200 | −185 | 7.01×10¹⁷ |
| 600 | 3×10²⁰ | +0.056 | −99 | −28 | −55 | −98 | −86 | 1.80×10¹⁸ |
| 600 | 10²¹ | +0.218 | +77 | +162 | +62 | +78 | +86 | 2.12×10¹⁸ |
| 900 | 10¹⁷ | −0.625 | −811 | −757 | −771 | −810 | −799 | 5.76×10¹⁴ |
| 900 | 3×10¹⁷ | −0.540 | −716 | −662 | −676 | −715 | −705 | 1.73×10¹⁵ |
| 900 | 10¹⁸ | −0.446 | −613 | −559 | −573 | −612 | −601 | 5.75×10¹⁵ |
| 900 | 3×10¹⁸ | −0.361 | −518 | −464 | −478 | −517 | −506 | 1.72×10¹⁶ |
| 900 | 10¹⁹ | −0.267 | −414 | −360 | −374 | −413 | −402 | 5.72×10¹⁶ |
| 900 | 3×10¹⁹ | −0.179 | −318 | −264 | −279 | −317 | −307 | 1.69×10¹⁷ |
| 900 | 10²⁰ | −0.078 | −211 | −156 | −174 | −210 | −200 | 5.36×10¹⁷ |
| 900 | 3×10²⁰ | +0.030 | −105 | −48 | −75 | −104 | −95 | 1.36×10¹⁸ |
| 900 | 10²¹ | +0.234 | +79 | +139 | +76 | +79 | +85 | 1.60×10¹⁸ |

With four different tenths of the k-points left out of the fit, the mean S at 300 K and 10¹⁹ electrons per cm³ is −355.9, −355.8, −355.8 and −356.0.

#### Limits

The error bar on a Seebeck coefficient from the bands alone is its largest change when a tenth of the k-points is left out of the fit. That covers the sampling alone, and not the functional or the model. Spin–orbit coupling is left out of F3-199, F3-105 and F1-1, though heavy elements make up much of a band edge in the run that relaxed the cell, so that side's mass is uncertain. U − J is 1.7 eV on Mn d, as fixed by matching HSE06's moment in this compound. For F3-199: The moments were started parallel, as in the lowest of the calculated orders that fit this cell, though those were compared in another arrangement of the atoms, and the cell ended with 10.0 μB. That state is kept at every temperature. That parts the two spins' edges by 174 meV for holes and 19 meV for electrons. For F3-105: The moments were started parallel, as in the lowest of the calculated orders that fit this cell, though those were compared in another arrangement of the atoms, and the cell ended with 10.0 μB. That state is kept at every temperature. That parts the two spins' edges by 403 meV for holes and 70 meV for electrons. For F1-1: The moments were started parallel, as in the lowest of the calculated orders that fit this cell, and the cell ended with 10.0 μB. That state is kept at every temperature. That parts the two spins' edges by 380 meV for holes and 68 meV for electrons. Once heat disorders the moments both spins would count alike, which can double a band's effective density of states and add up to (k/e) ln 2 to the size of its Seebeck coefficient. Any open shell's filling is the one in which the run settled, and wasn't compared with others. No power factor is given. Moments that heat has disordered would scatter the carriers and change their bands, which this calculation leaves out. The holes are so heavy that they may hop, and the Seebeck coefficient of a band then doesn't apply. The electrons are so heavy that they may hop, and the Seebeck coefficient of a band then doesn't apply. The bands are taken as rigid, and as they are at 0 K. Whether the crystal can be doped so far, or survives these temperatures, isn't decided here.
